# Simulated properties of CaSm5Po4P3, polymorph S192

The nominal charges in CaSm5Po4P3 are Ca +2, Sm +3, Po -2 and P -3. A structure search gave the polymorphs and their orderings their names. “The learned potential” is the interatomic potential of that search. PET-MAD and PET-OMat are open learned potentials, and are named wherever they're used. Our DFT code, like VASP, is a plane-wave DFT code. These logs supplement a report on the compound, whose other calculations supply the inputs that aren't derived here.

S192, an ordered state, as relaxed in r²SCAN+rVV10 with no U, in fractional coordinates:
P1; a 7.463, b 9.828, c 11.424, α 90.6, β 90.3, γ 105.2
Ca 0.780 0.593 0.475
Ca 0.224 0.414 0.529
Sm 0.636 0.659 0.120
Sm 0.383 0.338 0.878
Sm 0.905 0.057 0.354
Sm 0.902 0.533 0.806
Sm 0.374 0.799 0.413
Sm 0.501 0.745 0.730
Sm 0.777 0.131 0.969
Sm 0.053 0.935 0.664
Sm 0.069 0.462 0.194
Sm 0.534 0.283 0.258
Po 0.149 0.172 0.111
Po 0.274 0.617 0.965
Po 0.554 0.964 0.181
Po 0.415 0.030 0.827
Po 0.012 0.765 0.252
Po 0.986 0.244 0.736
Po 0.314 0.114 0.473
Po 0.863 0.831 0.904
P 0.566 0.481 0.688
P 0.715 0.872 0.534
P 0.866 0.331 0.383
P 0.717 0.401 0.034
P 0.144 0.680 0.610
P 0.429 0.537 0.317
Ca has 6 Po/P at 2.97–3.31 Å; Sm has 6 Po/P at 2.76–3.38 Å.
By those neighbours, the Ca polyhedra share edges with one another and form chains; the Sm polyhedra share corners and edges with one another and form a three-dimensional network. All the bonds between cations and anions together form a three-dimensional network.

A calculation below may use another cell or other axes, or relax the structure again.

## Magnetism of CaSm5Po4P3, polymorph S192

The report has this polymorph's magnetic study, which fixed its Hubbard U as follows.

Our DFT code, linear response in r²SCAN+U, polymorph S192, in a first state, with U in = Sm 4.0 eV, cell repeated 1×1×1
Crystal: 26 atoms, lattice volume = 808.662 Å³
The response gave no U.

Our DFT code, linear response in r²SCAN+U, polymorph S192, in the lowest state of that study, with U in = Sm 4.56 eV, cell repeated 1×1×1
Crystal: 26 atoms, lattice volume = 808.662 Å³
The response gave no U.

U by element, polymorph S192. The U used comes from the state before the last search, as the mean over that element's sites, and the last column is how far it moves when recalculated in that search's lowest state
element  U used (eV)  from              change (eV)
Sm       4.56         matched to HSE06  0.03

## Elastic constants of CaSm5Po4P3, polymorph S192

The elastic tensor says how hard the crystal is to deform in each way, and so whether it is mechanically stable, how stiff a polycrystal or a film of it would be, and how fast sound travels in it. It is found here by straining the cell a little, relaxing the atoms and reading the stress.

### The set-up

The calculations are in VASP, with the projector augmented-wave method, plane waves up to 600 eV and r²SCAN+rVV10. The cell has 26 atoms, and its k-mesh is 3×2×2, centred on Γ. There is no spin polarisation or spin–orbit coupling. The 4f electrons of Sm are frozen in the core, as in the trivalent ion, so any moment of theirs, its coupling to strain and any change of valence are left out. Every distorted cell keeps that mesh and the same Fourier grids, of which the finer is 108×144×180, so that the errors of the grids cancel between cells. VASP calculates one fixed geometry at a time, which is called a point, and a quasi-Newton optimiser outside it moves the atoms between points, with a first guess at the curvatures that it corrects as it goes. The first point of a run starts from rough orbitals in PBE.

These settings move the minimum a little, so the cell was relaxed again, from where an earlier relaxation had ended, and then the atoms alone. The points' volumes were 808.66, 792.59, 808.75, 807.03, 811.19, 807.41, 808.67, 808.45, 807.38, 810.61, 806.24, 808.07, 809.18, 808.41, 809.10, 807.91, 809.52, 808.51, 808.44, 808.67, 808.32, 808.47, 808.47, 808.47, 808.47, 808.47, 808.47, 808.47, 808.47, 808.47, 808.47, 808.47, 808.47, 808.47, 808.47, 808.47, 808.47, 808.47, 808.47 and 808.47 Å³. The second is a deliberate change, which tests the stress against the energy. A soft crystal's stress depends strongly on where its atoms sit, so the limit on forces is 3 meV/Å, or 6 after eight points. A relaxation that never meets its limits ends by calculating its best geometry again. VASP's input for the last of these points was:

```
ENCUT = 600
PREC = Normal
LASPH = True
GGA_COMPAT = False
LMAXMIX = 6
LREAL = False
ISIF = 2
ALGO = Normal
EDIFF = 1.3e-06
NELM = 100
NELMIN = 14
NBANDS = 176
ISMEAR = 0
SIGMA = 0.03
NGXF = 108
NGYF = 144
NGZF = 180
NGX = 48
NGY = 64
NGZ = 72
AMIX = 0.4
AMIX_MAG = 0.6
BMIX_MAG = 0.3
AMIN = 0.1
METAGGA = R2SCAN
LUSE_VDW = True
IVDW_NL = 2
BPARAM = 11.95
CPARAM = 0.0093
```

At the first point the electrons settled in these cycles, whose columns are the step, the energy in eV, its change, the change of the band energy, the number of evaluations, and the residuals of the orbitals and of the density:

```
DAV:   1    -0.881003534881E+03   -0.88100E+03   -0.79034E+00  3592   0.131E+01    0.231E+00
DAV:   2    -0.881006012905E+03   -0.24780E-02   -0.10681E+00  4584   0.452E+00    0.226E+00
DAV:   3    -0.880971910931E+03    0.34102E-01   -0.20454E-01  4816   0.205E+00    0.178E+00
DAV:   4    -0.880974544977E+03   -0.26340E-02   -0.38140E-02  4456   0.949E-01    0.854E-01
DAV:   5    -0.880970587127E+03    0.39578E-02   -0.27285E-02  4416   0.599E-01    0.279E-01
DAV:   6    -0.880971498904E+03   -0.91178E-03   -0.99329E-03  4376   0.359E-01    0.129E-01
DAV:   7    -0.880971548604E+03   -0.49700E-04   -0.10679E-03  4816   0.992E-02    0.135E-01
DAV:   8    -0.880971550325E+03   -0.17206E-05   -0.32104E-05  3416   0.225E-02    0.132E-01
DAV:   9    -0.880971523200E+03    0.27125E-04   -0.11089E-03  4304   0.148E-01    0.718E-02
DAV:  10    -0.880971415605E+03    0.10759E-03   -0.42990E-04  4120   0.662E-02    0.451E-02
DAV:  11    -0.880971409665E+03    0.59400E-05   -0.50394E-05  3736   0.265E-02    0.337E-02
DAV:  12    -0.880971403488E+03    0.61770E-05   -0.13884E-05  3208   0.162E-02    0.280E-02
DAV:  13    -0.880971400217E+03    0.32709E-05   -0.67947E-06  2752   0.137E-02    0.194E-02
DAV:  14    -0.880971398021E+03    0.21961E-05   -0.23610E-05  3384   0.194E-02    0.114E-02
DAV:  15    -0.880971398502E+03   -0.48106E-06   -0.10263E-05  2760   0.115E-02
```

For each point the next listing has VASP's last cycle, its energy in eV and its stress, and then the largest force. The stress is in kbar, in the order xx, yy, zz, xy, yz, zx, and is positive in compression. Below, stresses are multiplied by −0.1, to be in GPa and positive in tension, and are put in the order xx, yy, zz, yz, xz, xy.

```
point 1
DAV:  15    -0.880971398502E+03   -0.48106E-06   -0.10263E-05  2760   0.115E-02
   1 F= -.88097140E+03 E0= -.88097140E+03  d E =-.866675E-08
  in kB      -1.86815    -1.30407     0.85524     0.09061     0.43592    -0.64543
  largest force 55.2 meV/Å
point 2
DAV:  12    -0.880893041966E+03   -0.18373E-06   -0.52801E-07  1968   0.654E-03
   1 F= -.88089304E+03 E0= -.88089304E+03  d E =-.784046E-05
  in kB      11.50357     9.37385    12.26625    -0.34499     0.07660    -1.14335
  largest force 314.9 meV/Å
point 3
DAV:  11    -0.880919484758E+03    0.15499E-06   -0.13291E-06  1984   0.113E-02
   1 F= -.88091948E+03 E0= -.88091948E+03  d E =-.755789E-07
  in kB      -0.53944     1.38459    -1.88835     0.76814    -1.31577     1.36029
  largest force 333.6 meV/Å
point 4
DAV:  10    -0.880914101664E+03    0.77082E-06   -0.15346E-06  2024   0.111E-02
   1 F= -.88091410E+03 E0= -.88091410E+03  d E =-.649662E-05
  in kB       5.12316     0.66802    -3.83830    -0.91104    -0.12829     1.96797
  largest force 252.5 meV/Å
point 5
DAV:  10    -0.880930644811E+03    0.63068E-07   -0.15029E-06  2008   0.109E-02
   1 F= -.88093064E+03 E0= -.88093064E+03  d E =-.373520E-06
  in kB      -1.77563    -2.49282    -3.37806     0.63791    -0.40556     0.58627
  largest force 409.2 meV/Å
point 6
DAV:  10    -0.880958276277E+03    0.10062E-05   -0.11474E-06  2048   0.946E-03
   1 F= -.88095828E+03 E0= -.88095828E+03  d E =-.399152E-06
  in kB       0.75418     1.40403    -1.75406    -0.06751    -0.28687     0.99900
  largest force 173.5 meV/Å
point 7
DAV:   9    -0.880957342652E+03    0.66015E-06   -0.28028E-06  2200   0.100E-02
   1 F= -.88095734E+03 E0= -.88095734E+03  d E =-.419742E-06
  in kB       0.48132    -0.83626    -1.65935    -0.58362    -1.01998    -0.24821
  largest force 212.3 meV/Å
point 8
DAV:   9    -0.880949989150E+03   -0.36258E-06   -0.11013E-05  3096   0.157E-02
   1 F= -.88094999E+03 E0= -.88094999E+03  d E =-.146809E-05
  in kB       1.45366    -0.26456    -2.63019    -0.30245    -0.17175     0.42566
  largest force 257.3 meV/Å
point 9
DAV:  10    -0.880959320789E+03    0.64530E-07   -0.98921E-07  1968   0.101E-02
   1 F= -.88095932E+03 E0= -.88095932E+03  d E =-.137505E-06
  in kB      -0.10695     1.28050    -1.30254     0.99528    -0.19451     1.42356
  largest force 188.7 meV/Å
point 10
DAV:   9    -0.880957201663E+03    0.99367E-06   -0.33400E-06  2560   0.146E-02
   1 F= -.88095720E+03 E0= -.88095720E+03  d E =-.157067E-06
  in kB      -0.77065    -1.65541    -3.07760    -0.76775    -0.01930     0.21436
  largest force 198.6 meV/Å
point 11
DAV:  10    -0.880903132610E+03    0.10713E-06   -0.86937E-07  1984   0.997E-03
   1 F= -.88090313E+03 E0= -.88090312E+03  d E =-.177862E-04
  in kB       3.94455     1.21613    -2.22594    -0.89942    -1.75106     1.03270
  largest force 424.0 meV/Å
point 12
DAV:   9    -0.880974573398E+03   -0.44172E-06   -0.35255E-06  2384   0.133E-02
   1 F= -.88097457E+03 E0= -.88097457E+03  d E =-.191020E-06
  in kB      -0.12097    -0.12273    -0.77955     0.30158    -0.02799     0.12619
  largest force 88.6 meV/Å
point 13
DAV:  10    -0.880973114094E+03   -0.47158E-06   -0.10691E-06  1928   0.104E-02
   1 F= -.88097311E+03 E0= -.88097311E+03  d E =-.416918E-07
  in kB      -1.04320    -0.62326    -1.56956    -0.11854    -0.18227     0.26505
  largest force 114.0 meV/Å
point 14
DAV:   9    -0.880973674421E+03   -0.96390E-06   -0.12359E-06  2016   0.924E-03
   1 F= -.88097367E+03 E0= -.88097367E+03  d E =-.105427E-06
  in kB      -0.29487    -1.01592    -0.42594    -0.49309    -0.04134     0.01017
  largest force 89.3 meV/Å
point 15
DAV:   9    -0.880973511298E+03    0.12292E-05   -0.17658E-06  2048   0.952E-03
   1 F= -.88097351E+03 E0= -.88097351E+03  d E =-.315809E-07
  in kB      -1.33251    -1.14187    -0.51740     0.15372     0.21870    -0.25161
  largest force 102.5 meV/Å
point 16
DAV:  10    -0.880972114538E+03    0.42047E-06   -0.61223E-07  1928   0.831E-03
   1 F= -.88097211E+03 E0= -.88097211E+03  d E =-.398547E-07
  in kB      -0.65933    -0.25557     0.24882    -0.19217     0.00548     0.11710
  largest force 142.5 meV/Å
point 17
DAV:  10    -0.880972914398E+03   -0.69066E-06   -0.78037E-07  1984   0.956E-03
   1 F= -.88097291E+03 E0= -.88097291E+03  d E =-.348343E-07
  in kB      -1.15564    -1.18695    -1.33747    -0.36915    -0.24008    -0.26387
  largest force 94.2 meV/Å
point 18
DAV:  10    -0.880975803210E+03    0.15119E-06   -0.10104E-06  1976   0.103E-02
   1 F= -.88097580E+03 E0= -.88097580E+03  d E =-.778040E-07
  in kB      -0.54835    -0.98060    -0.50275    -0.02517     0.17855     0.07695
  largest force 48.9 meV/Å
point 19
DAV:   8    -0.880976050503E+03   -0.47844E-06   -0.10703E-06  1984   0.111E-02
   1 F= -.88097605E+03 E0= -.88097605E+03  d E =-.439478E-07
  in kB      -0.98518    -0.37972    -0.28390    -0.03968    -0.09497    -0.08159
  largest force 38.1 meV/Å
point 20
DAV:   7    -0.880976627738E+03    0.96696E-06   -0.35905E-06  2464   0.156E-02
   1 F= -.88097663E+03 E0= -.88097663E+03  d E =-.846760E-07
  in kB      -0.51690    -0.72008    -0.96696    -0.05062    -0.03267    -0.04597
  largest force 23.2 meV/Å
point 21
DAV:   9    -0.880976650040E+03   -0.29872E-06   -0.61112E-07  1872   0.697E-03
   1 F= -.88097665E+03 E0= -.88097665E+03  d E =-.872903E-07
  in kB      -0.54754    -0.58335    -0.49791     0.09118     0.03566     0.06603
  largest force 23.6 meV/Å
point 22
DAV:   7    -0.880976855327E+03    0.12539E-05   -0.15392E-06  2048   0.947E-03
   1 F= -.88097686E+03 E0= -.88097686E+03  d E =-.703095E-07
  in kB      -0.66843    -0.61028    -0.56818    -0.02863     0.01325     0.01722
  largest force 7.7 meV/Å
point 23
DAV:   5    -0.880976855015E+03   -0.10288E-07   -0.18529E-07  1712   0.267E-03
   1 F= -.88097686E+03 E0= -.88097685E+03  d E =-.704088E-07
  in kB      -0.66301    -0.60035    -0.56113    -0.03005     0.01414     0.01368
  largest force 7.0 meV/Å
point 24
DAV:   6    -0.880976682304E+03   -0.47570E-06   -0.25245E-06  2232   0.117E-02
   1 F= -.88097668E+03 E0= -.88097668E+03  d E =-.761519E-07
  in kB      -0.67697    -0.65333    -0.56979     0.00157     0.02366     0.02899
  largest force 18.1 meV/Å
point 25
DAV:   6    -0.880976815034E+03    0.10993E-06   -0.19657E-06  2048   0.121E-02
   1 F= -.88097682E+03 E0= -.88097681E+03  d E =-.738950E-07
  in kB      -0.64150    -0.63757    -0.57314    -0.00209     0.02709     0.01378
  largest force 16.5 meV/Å
point 26
DAV:   6    -0.880976765464E+03   -0.11543E-06   -0.18972E-06  2200   0.946E-03
   1 F= -.88097677E+03 E0= -.88097677E+03  d E =-.703930E-07
  in kB      -0.66258    -0.64348    -0.52240     0.02278    -0.00801     0.01428
  largest force 16.1 meV/Å
point 27
DAV:  14    -0.880976842774E+03    0.32742E-09   -0.47450E-08  1616   0.173E-03
   1 F= -.88097684E+03 E0= -.88097684E+03  d E =-.741848E-07
  in kB      -0.66690    -0.61332    -0.58469    -0.02666     0.02022     0.01832
  largest force 13.8 meV/Å
point 28
DAV:  14    -0.880976755034E+03    0.92405E-09   -0.52168E-08  1624   0.179E-03
   1 F= -.88097676E+03 E0= -.88097675E+03  d E =-.773654E-07
  in kB      -0.68388    -0.64706    -0.53151    -0.00756     0.01303     0.01630
  largest force 19.5 meV/Å
point 29
DAV:  14    -0.880976842489E+03   -0.49258E-08   -0.52044E-08  1656   0.203E-03
   1 F= -.88097684E+03 E0= -.88097684E+03  d E =-.666556E-07
  in kB      -0.64051    -0.62754    -0.54250     0.00401     0.00276     0.02366
  largest force 10.0 meV/Å
point 30
DAV:  14    -0.880976844251E+03   -0.31432E-08   -0.31019E-08  1600   0.155E-03
   1 F= -.88097684E+03 E0= -.88097684E+03  d E =-.752868E-07
  in kB      -0.66775    -0.62816    -0.56025    -0.00615     0.02668     0.01246
  largest force 11.9 meV/Å
point 31
DAV:  14    -0.880976620388E+03   -0.82437E-08   -0.58050E-08  1704   0.221E-03
   1 F= -.88097662E+03 E0= -.88097662E+03  d E =-.765493E-07
  in kB      -0.67105    -0.66338    -0.61221    -0.04587     0.00875     0.02807
  largest force 22.0 meV/Å
point 32
DAV:  14    -0.880976851379E+03   -0.40091E-08   -0.60346E-08  1712   0.209E-03
   1 F= -.88097685E+03 E0= -.88097685E+03  d E =-.721344E-07
  in kB      -0.67875    -0.61235    -0.56504    -0.01292     0.01004     0.00336
  largest force 10.9 meV/Å
point 33
DAV:  14    -0.880976848036E+03   -0.12951E-08   -0.28951E-08  1600   0.148E-03
   1 F= -.88097685E+03 E0= -.88097685E+03  d E =-.696481E-07
  in kB      -0.65194    -0.62886    -0.57268    -0.01504     0.01618     0.02623
  largest force 10.8 meV/Å
point 34
DAV:  14    -0.880976564435E+03   -0.33106E-07   -0.15009E-07  1688   0.305E-03
   1 F= -.88097656E+03 E0= -.88097656E+03  d E =-.749350E-07
  in kB      -0.66457    -0.63657    -0.56421    -0.00872    -0.01229     0.02686
  largest force 35.5 meV/Å
point 35
DAV:  14    -0.880976826697E+03   -0.66357E-08   -0.50052E-08  1720   0.191E-03
   1 F= -.88097683E+03 E0= -.88097683E+03  d E =-.742408E-07
  in kB      -0.64624    -0.63248    -0.56263    -0.01911     0.03187     0.01818
  largest force 16.3 meV/Å
point 36
DAV:  14    -0.880976860889E+03    0.26193E-09   -0.25239E-08  1600   0.136E-03
   1 F= -.88097686E+03 E0= -.88097686E+03  d E =-.735262E-07
  in kB      -0.68824    -0.61220    -0.56188    -0.01224     0.01452    -0.00339
  largest force 11.2 meV/Å
point 37
DAV:  14    -0.880976767529E+03    0.11467E-07   -0.47973E-08  1664   0.235E-03
   1 F= -.88097677E+03 E0= -.88097677E+03  d E =-.700988E-07
  in kB      -0.66758    -0.63097    -0.56739    -0.01615    -0.00755     0.02780
  largest force 15.6 meV/Å
point 38
DAV:  14    -0.880976859563E+03    0.20082E-08   -0.43308E-08  1648   0.195E-03
   1 F= -.88097686E+03 E0= -.88097686E+03  d E =-.720458E-07
  in kB      -0.63058    -0.63226    -0.57345    -0.00555     0.01924     0.02855
  largest force 9.7 meV/Å
point 39
DAV:  14    -0.880976870914E+03   -0.16953E-08   -0.21669E-08  1600   0.137E-03
   1 F= -.88097687E+03 E0= -.88097687E+03  d E =-.701164E-07
  in kB      -0.66172    -0.62216    -0.56300    -0.01610     0.02084     0.02577
  largest force 4.9 meV/Å
point 40
DAV:  14    -0.880976870912E+03    0.26193E-09   -0.11798E-09  1560   0.305E-04
   1 F= -.88097687E+03 E0= -.88097687E+03  d E =-.700903E-07
  in kB      -0.66182    -0.62248    -0.56305    -0.01565     0.02064     0.02609
  largest force 4.8 meV/Å
```

The last point's cell, and its atoms' positions in Å and forces in eV/Å, follow. The atoms are in the order 6 P, 2 Ca, 10 Sm and 8 Po.

```
  volume of cell :      808.47
      direct lattice vectors                 reciprocal lattice vectors
     7.449381915  0.002818878 -0.004552029     0.134226317  0.036302553  0.001193083
     2.561635802 -9.471000930 -0.014607397     0.000039299 -0.105573190 -0.001064698
     0.070584846  0.115577290-11.457794171    -0.000053376  0.000120171 -0.087275951

 POSITION                                       TOTAL-FORCE (eV/Angst)
 -----------------------------------------------------------------------------------
      5.57409     -4.87351     -3.58909        -0.000963      0.001124     -0.001958
      5.68780     -1.14989     -5.34516         0.001374      0.000554     -0.000046
      8.21181     -6.26733     -7.08918         0.001816      0.000922     -0.000512
      6.94159     -5.56479    -11.06907         0.001065      0.000514     -0.000679
      1.91994     -2.99205     -4.47102        -0.000750      0.000871     -0.000520
      4.42837     -4.30452     -7.83155         0.001340     -0.001090     -0.000877
      6.88888     -3.79646     -6.02833        -0.000458      0.000009      0.000385
      3.20521     -5.49670     -5.40119         0.000385     -0.000432      0.000029
      5.66703     -3.12653    -10.09212        -0.001886      0.002367      0.001769
      4.55229     -6.24928     -1.40626        -0.000996      0.000746      0.000820
      9.21303     -8.86062     -7.42969        -0.000186     -0.000597     -0.002239
      7.93460     -4.39229     -2.24371        -0.003240      0.002501      0.000886
      3.33621     -1.83730     -6.73535         0.003076      0.002679      0.001439
      4.39716     -2.38327     -3.09651        -0.000297     -0.002854     -0.000328
      8.01679     -8.21823     -0.37399         0.002183     -0.002908      0.000691
      0.57432     -0.57492     -3.85196         0.002095     -0.003290      0.001079
      1.95153     -5.01319     -9.24091        -0.001933     -0.004234     -0.001183
      5.86770     -6.70440     -8.51869        -0.004455      0.000795     -0.001329
      3.30335     -7.74601    -10.20454         0.002243      0.001114      0.000820
      3.02563     -3.60383     -0.40397         0.000542     -0.000345     -0.000351
      4.27546     -0.25169     -9.38988         0.000375     -0.000588      0.000932
      5.59073     -9.14893     -2.01511        -0.000844      0.002104      0.000785
      0.74142     -2.13611     -8.57951        -0.000536      0.000660      0.000250
      9.30301     -7.12742     -3.03216         0.000723     -0.000494     -0.000351
      4.64362     -8.34015     -6.04420        -0.000388     -0.000028      0.000254
      6.87319     -1.59190     -1.10416        -0.000284     -0.000100      0.000235
 -----------------------------------------------------------------------------------
    total drift:                                0.000318     -0.000905      0.000180
```

This is the unstrained structure of polymorph S192. Reduced by its symmetry, with the conventional cell in Å and degrees and one atom of each site, it is:

```
P1; a 7.449, b 9.811, c 11.459, α 90.4, β 90.4, γ 105.1
Ca 0.780 0.593 0.475
Ca 0.224 0.414 0.529
Sm 0.635 0.659 0.120
Sm 0.382 0.339 0.878
Sm 0.906 0.056 0.353
Sm 0.903 0.534 0.805
Sm 0.373 0.799 0.413
Sm 0.500 0.745 0.730
Sm 0.777 0.132 0.969
Sm 0.052 0.935 0.664
Sm 0.069 0.461 0.194
Sm 0.534 0.283 0.258
Po 0.150 0.171 0.110
Po 0.275 0.619 0.965
Po 0.554 0.963 0.181
Po 0.416 0.032 0.826
Po 0.012 0.765 0.252
Po 0.986 0.244 0.737
Po 0.313 0.113 0.474
Po 0.863 0.830 0.904
P 0.567 0.481 0.688
P 0.715 0.873 0.534
P 0.866 0.330 0.382
P 0.717 0.400 0.035
P 0.144 0.679 0.610
P 0.429 0.537 0.317
Ca has 6 Po/P at 2.96–3.32 Å; Sm has 6 Po/P at 2.76–3.38 Å.
```

Tensors and directions refer to the frame that has x along a and y in the plane of a and b. In it the conventional cell's vectors, in Å, are:

```
a = 7.4494 0.0028 -0.0046
b = -2.5616 9.4710 0.0146
c = -0.0706 -0.1156 11.4578
```

### The strained cells

Hooke's law in Voigt's notation is σ = C ε, where the indices 1 to 6 stand for xx, yy, zz, yz, xz and xy, and a shear is the engineering strain, twice the tensor's entry. The symmetry of this cell leaves 21 independent constants. Each strain gives six stresses, and 6 strains fix them all. Each is taken with both signs, and half the difference of the two stresses is used, which cancels the stress at rest and the term of second order. In each run the first point has the atoms carried along by the strain, and the later ones relax them at a fixed cell. The last geometry is calculated again, from its own orbitals, since the stress settles later than the energy. The forces' change between such repeats is their noise, and can take them a little over the limit.

Strain 1 is ε₁ = 1%.

```
point 1
DAV:  15    -0.880949178979E+03   -0.28114E-06   -0.47655E-07  1984   0.628E-03
   1 F= -.88094918E+03 E0= -.88094918E+03  d E =-.303930E-09
  in kB     -11.55447    -3.85080    -4.43784    -0.68622    -0.30742    -1.44491
  largest force 73.1 meV/Å
point 2
DAV:   9    -0.880935830330E+03    0.11292E-05   -0.54034E-06  2512   0.108E-02
   1 F= -.88093583E+03 E0= -.88093583E+03  d E =-.299561E-10
  in kB      -8.71613    -3.28803    -3.68818    -0.36472    -0.00679    -0.43055
  largest force 326.6 meV/Å
point 3
DAV:   8    -0.880952129420E+03    0.95887E-06   -0.87661E-06  3312   0.148E-02
   1 F= -.88095213E+03 E0= -.88095213E+03  d E =-.107312E-09
  in kB     -10.50428    -3.42363    -3.89468    -0.49534    -0.23541    -1.00659
  largest force 40.4 meV/Å
point 4
DAV:   9    -0.880948475178E+03    0.51926E-06   -0.24819E-06  2368   0.843E-03
   1 F= -.88094848E+03 E0= -.88094848E+03  d E =-.867283E-10
  in kB      -9.59563    -2.91852    -3.71062    -0.53343     0.03013    -0.66835
  largest force 108.6 meV/Å
point 5
DAV:  14    -0.880952779376E+03   -0.24469E-07   -0.14458E-07  1784   0.283E-03
   1 F= -.88095278E+03 E0= -.88095278E+03  d E =-.904726E-10
  in kB     -10.26298    -3.29130    -3.83247    -0.51773    -0.16007    -0.92238
  largest force 16.4 meV/Å
point 6
DAV:  14    -0.880952739193E+03   -0.69485E-08   -0.51829E-08  1792   0.175E-03
   1 F= -.88095274E+03 E0= -.88095274E+03  d E =-.729294E-10
  in kB     -10.02829    -3.26103    -3.76903    -0.45520    -0.17655    -0.83845
  largest force 34.7 meV/Å
point 7
DAV:  14    -0.880951664017E+03   -0.31214E-08   -0.63269E-08  1792   0.202E-03
   1 F= -.88095166E+03 E0= -.88095166E+03  d E =-.700538E-10
  in kB      -9.84566    -3.15237    -3.62583    -0.43196    -0.07832    -0.73294
  largest force 58.7 meV/Å
point 8
DAV:  14    -0.880953008111E+03   -0.13577E-07   -0.61215E-08  1792   0.183E-03
   1 F= -.88095301E+03 E0= -.88095301E+03  d E =-.751341E-10
  in kB     -10.02663    -3.24093    -3.77215    -0.47299    -0.14469    -0.80493
  largest force 9.6 meV/Å
point 9
DAV:  14    -0.880952890442E+03   -0.60973E-08   -0.56251E-08  1760   0.196E-03
   1 F= -.88095289E+03 E0= -.88095289E+03  d E =-.714093E-10
  in kB     -10.01739    -3.22890    -3.72037    -0.49525    -0.12242    -0.80557
  largest force 24.2 meV/Å
point 10
DAV:  14    -0.880953039291E+03   -0.10768E-08   -0.51776E-08  1680   0.180E-03
   1 F= -.88095304E+03 E0= -.88095304E+03  d E =-.748276E-10
  in kB     -10.02825    -3.21067    -3.74989    -0.47194    -0.14709    -0.81345
  largest force 10.1 meV/Å
point 11
DAV:  14    -0.880952990925E+03   -0.86657E-08   -0.46742E-08  1616   0.191E-03
   1 F= -.88095299E+03 E0= -.88095299E+03  d E =-.831927E-10
  in kB     -10.01918    -3.25106    -3.74311    -0.46354    -0.13240    -0.81147
  largest force 14.9 meV/Å
point 12
DAV:  14    -0.880953000516E+03   -0.10768E-08   -0.39875E-08  1608   0.165E-03
   1 F= -.88095300E+03 E0= -.88095300E+03  d E =-.796591E-10
  in kB     -10.03044    -3.22898    -3.73900    -0.47672    -0.14492    -0.81347
  largest force 19.9 meV/Å
point 13
DAV:  14    -0.880952718140E+03   -0.10717E-07   -0.43641E-08  1744   0.184E-03
   1 F= -.88095272E+03 E0= -.88095272E+03  d E =-.633382E-10
  in kB     -10.04037    -3.16698    -3.79863    -0.51359    -0.11033    -0.79337
  largest force 42.3 meV/Å
point 14
DAV:  14    -0.880953040688E+03   -0.13621E-07   -0.10292E-07  1680   0.267E-03
   1 F= -.88095304E+03 E0= -.88095304E+03  d E =-.837332E-10
  in kB     -10.03561    -3.23831    -3.74951    -0.46201    -0.15725    -0.81981
  largest force 7.1 meV/Å
point 15
DAV:  14    -0.880953001559E+03    0.18190E-09   -0.40933E-08  1600   0.186E-03
   1 F= -.88095300E+03 E0= -.88095300E+03  d E =-.699507E-10
  in kB     -10.01361    -3.21230    -3.74858    -0.48400    -0.12803    -0.79418
  largest force 12.0 meV/Å
point 16
DAV:  14    -0.880952907078E+03   -0.55734E-08   -0.56161E-08  1680   0.203E-03
   1 F= -.88095291E+03 E0= -.88095291E+03  d E =-.765074E-10
  in kB     -10.03783    -3.20229    -3.76115    -0.47238    -0.09699    -0.82210
  largest force 19.8 meV/Å
point 17
DAV:  14    -0.880953054455E+03   -0.44383E-08   -0.49947E-08  1624   0.194E-03
   1 F= -.88095305E+03 E0= -.88095305E+03  d E =-.800767E-10
  in kB     -10.03137    -3.22160    -3.75309    -0.48170    -0.14548    -0.81105
  largest force 8.3 meV/Å
point 18
DAV:  14    -0.880953052063E+03   -0.11205E-08   -0.22477E-08  1600   0.137E-03
   1 F= -.88095305E+03 E0= -.88095305E+03  d E =-.787552E-10
  in kB     -10.03328    -3.22496    -3.74151    -0.46074    -0.14916    -0.82301
  largest force 5.3 meV/Å
point 19
DAV:  14    -0.880953052053E+03   -0.66211E-09   -0.11929E-09  1584   0.310E-04
   1 F= -.88095305E+03 E0= -.88095305E+03  d E =-.788237E-10
  in kB     -10.03272    -3.22491    -3.74102    -0.46096    -0.14912    -0.82332
  largest force 5.3 meV/Å
```

The last point's cell, positions and forces are:

```
  volume of cell :      816.56
      direct lattice vectors                 reciprocal lattice vectors
     7.523875700  0.002818900 -0.004552000     0.132897344  0.036302554  0.001193082
     2.587252200 -9.471000900 -0.014607400     0.000038910 -0.105573190 -0.001064698
     0.071290600  0.115577300-11.457794200    -0.000052848  0.000120172 -0.087275950

 POSITION                                       TOTAL-FORCE (eV/Angst)
 -----------------------------------------------------------------------------------
      5.63960     -4.86763     -3.58263         0.000605     -0.000105     -0.000550
      5.74567     -1.15202     -5.34544        -0.000288      0.000720     -0.001382
      8.28400     -6.26939     -7.09785         0.000852     -0.002553      0.001630
      7.01084     -5.56515    -11.06907        -0.002061      0.003159      0.002459
      1.94541     -2.98999     -4.46867         0.000407      0.001976     -0.001046
      4.46720     -4.30630     -7.83404        -0.000325      0.000138      0.001784
      6.95703     -3.79764     -6.02680        -0.000372     -0.000246      0.000993
      3.23723     -5.49519     -5.40140        -0.000154      0.000786      0.001902
      5.72349     -3.12619    -10.08679         0.002645     -0.001049     -0.004045
      4.60925     -6.24748     -1.40285        -0.000560     -0.002485     -0.000846
      9.29681     -8.86191     -7.43370         0.000577      0.000970      0.000093
      8.01309     -4.39213     -2.24074        -0.003933     -0.002656      0.001156
      3.37504     -1.83484     -6.73346        -0.002651     -0.002883     -0.000832
      4.44342     -2.38244     -3.09635         0.002552     -0.000384      0.001293
      8.09571     -8.21793     -0.37693        -0.000596      0.001834     -0.002327
      0.58059     -0.58020     -3.85370        -0.000241      0.000271      0.001823
      1.96726     -5.01283     -9.24098         0.004960      0.001784     -0.000036
      5.92584     -6.70497     -8.51972        -0.002451      0.001732     -0.002719
      3.32823     -7.74170    -10.20527        -0.000153     -0.000363     -0.000802
      3.06399     -3.60795     -0.40388         0.001079      0.000047      0.001808
      4.32170     -0.25125     -9.38859         0.000158     -0.001230      0.000711
      5.65209     -9.14621     -2.01814        -0.000843     -0.000761     -0.001105
      0.74578     -2.13986     -8.57604         0.000063      0.000371     -0.000327
      9.41795     -7.12192     -3.02002         0.001231     -0.000662      0.000299
      4.66559     -8.34532     -6.05648        -0.000956      0.000566      0.000007
      6.93316     -1.59285     -1.10775         0.000452      0.001023      0.000060
 -----------------------------------------------------------------------------------
    total drift:                               -0.001824     -0.001448      0.000968
```

Strain 1 reversed is ε₁ = −1%.

```
point 1
DAV:  15    -0.880948106730E+03   -0.36457E-06   -0.56670E-07  1984   0.637E-03
   1 F= -.88094811E+03 E0= -.88094810E+03  d E =-.143181E-04
  in kB      10.80974     2.77881     3.58711     0.79514     0.39719     1.83356
  largest force 77.5 meV/Å
point 2
DAV:   9    -0.880927763688E+03   -0.21020E-06   -0.22899E-06  2312   0.133E-02
   1 F= -.88092776E+03 E0= -.88092775E+03  d E =-.207952E-04
  in kB       7.96785     2.36697     3.29653     0.50909    -0.15924     0.51878
  largest force 332.5 meV/Å
point 3
DAV:   9    -0.880950949435E+03    0.77796E-06   -0.17695E-06  2024   0.851E-03
   1 F= -.88095095E+03 E0= -.88095094E+03  d E =-.214588E-04
  in kB       9.52934     2.32726     2.87219     0.53991     0.31297     1.26501
  largest force 42.7 meV/Å
point 4
DAV:   9    -0.880946406746E+03    0.17425E-06   -0.10135E-06  1952   0.601E-03
   1 F= -.88094641E+03 E0= -.88094639E+03  d E =-.248265E-04
  in kB       8.68704     1.71007     2.68843     0.57488     0.00062     0.88688
  largest force 118.2 meV/Å
point 5
DAV:  14    -0.880951795687E+03   -0.80618E-08   -0.14150E-07  1792   0.307E-03
   1 F= -.88095180E+03 E0= -.88095178E+03  d E =-.216971E-04
  in kB       9.39689     2.19132     2.93986     0.62648     0.19913     1.19959
  largest force 20.6 meV/Å
point 6
DAV:  14    -0.880951830894E+03   -0.12609E-07   -0.46511E-08  1728   0.151E-03
   1 F= -.88095183E+03 E0= -.88095182E+03  d E =-.233597E-04
  in kB       9.29043     2.21524     2.87923     0.55695     0.23450     1.15562
  largest force 30.5 meV/Å
point 7
DAV:  14    -0.880951577693E+03   -0.13228E-07   -0.90091E-08  1776   0.222E-03
   1 F= -.88095158E+03 E0= -.88095156E+03  d E =-.256987E-04
  in kB       9.15267     2.10645     2.79858     0.51151     0.21628     1.04720
  largest force 38.4 meV/Å
point 8
DAV:  14    -0.880952043516E+03   -0.47585E-08   -0.63326E-08  1768   0.175E-03
   1 F= -.88095204E+03 E0= -.88095203E+03  d E =-.229938E-04
  in kB       9.24290     2.17473     2.87063     0.57240     0.20098     1.11836
  largest force 9.5 meV/Å
point 9
DAV:  14    -0.880952050354E+03   -0.13752E-08   -0.29158E-08  1600   0.143E-03
   1 F= -.88095205E+03 E0= -.88095204E+03  d E =-.236513E-04
  in kB       9.21370     2.15276     2.83664     0.57004     0.19633     1.09696
  largest force 12.0 meV/Å
point 10
DAV:  14    -0.880951869559E+03   -0.22948E-07   -0.89032E-08  1696   0.215E-03
   1 F= -.88095187E+03 E0= -.88095186E+03  d E =-.247754E-04
  in kB       9.19205     2.08294     2.82376     0.55657     0.21741     1.09953
  largest force 30.4 meV/Å
point 11
DAV:  14    -0.880952052407E+03   -0.24447E-08   -0.52738E-08  1680   0.199E-03
   1 F= -.88095205E+03 E0= -.88095204E+03  d E =-.225256E-04
  in kB       9.21183     2.16498     2.86969     0.55699     0.18583     1.10240
  largest force 8.7 meV/Å
point 12
DAV:  14    -0.880952016445E+03   -0.32451E-08   -0.30742E-08  1600   0.162E-03
   1 F= -.88095202E+03 E0= -.88095201E+03  d E =-.226930E-04
  in kB       9.21896     2.16107     2.85823     0.57424     0.20509     1.09521
  largest force 18.6 meV/Å
point 13
DAV:  14    -0.880951889440E+03   -0.15643E-07   -0.57520E-08  1664   0.252E-03
   1 F= -.88095189E+03 E0= -.88095188E+03  d E =-.254346E-04
  in kB       9.21709     2.09474     2.81942     0.58266     0.18675     1.11731
  largest force 26.1 meV/Å
point 14
DAV:  14    -0.880952076826E+03   -0.45402E-08   -0.54361E-08  1640   0.191E-03
   1 F= -.88095208E+03 E0= -.88095207E+03  d E =-.229574E-04
  in kB       9.20631     2.16575     2.84882     0.55555     0.20027     1.09176
  largest force 4.3 meV/Å
point 15
DAV:  14    -0.880952076840E+03    0.37835E-09   -0.39639E-09  1592   0.640E-04
   1 F= -.88095208E+03 E0= -.88095207E+03  d E =-.229543E-04
  in kB       9.20579     2.16521     2.84843     0.55567     0.20019     1.09160
  largest force 4.2 meV/Å
```

The last point's cell, positions and forces are:

```
  volume of cell :      800.39
      direct lattice vectors                 reciprocal lattice vectors
     7.374888100  0.002818900 -0.004552000     0.135582138  0.036302552  0.001193083
     2.536019400 -9.471000900 -0.014607400     0.000039696 -0.105573190 -0.001064698
     0.069879000  0.115577300-11.457794200    -0.000053915  0.000120172 -0.087275950

 POSITION                                       TOTAL-FORCE (eV/Angst)
 -----------------------------------------------------------------------------------
      5.50798     -4.87809     -3.59585         0.001593     -0.002115     -0.000229
      5.63133     -1.14756     -5.34426        -0.000457     -0.000386      0.000053
      8.13895     -6.26541     -7.08136         0.000661      0.001414     -0.001053
      6.87276     -5.56443    -11.06985         0.000922     -0.003153     -0.000676
      1.89484     -2.99475     -4.47409         0.001571      0.001872      0.001055
      4.38881     -4.30319     -7.82997         0.000075     -0.000710      0.000469
      6.82046     -3.79556     -6.03037        -0.000795      0.000209     -0.000753
      3.17316     -5.49883     -5.40180         0.000071      0.000468     -0.000320
      5.60920     -3.12613    -10.09572        -0.002140      0.001793      0.002544
      4.49552     -6.24945     -1.40918         0.000280     -0.001013     -0.001062
      9.12896     -8.85971     -7.42577         0.000578     -0.001214     -0.001245
      7.85561     -4.39173     -2.24706        -0.000805     -0.001933      0.000724
      3.29927     -1.83890     -6.73636         0.003294      0.000293      0.000813
      4.35120     -2.38402     -3.09660        -0.002307     -0.000357      0.000502
      7.93943     -8.21965     -0.37079        -0.001229     -0.000926     -0.000638
      0.57012     -0.57100     -3.84946        -0.000835      0.001883     -0.000999
      1.93215     -5.01509     -9.24288         0.003009      0.002106      0.000639
      5.80863     -6.70403     -8.51712        -0.003695      0.001871     -0.000639
      3.27912     -7.74986    -10.20340         0.001333     -0.000999      0.000116
      2.98714     -3.59903     -0.40419        -0.000613     -0.000065      0.000217
      4.22913     -0.25224     -9.39111         0.001042      0.000347     -0.000688
      5.52975     -9.15015     -2.01081        -0.000094      0.000300      0.000773
      0.73672     -2.13205     -8.58233        -0.000645     -0.001491     -0.001196
      9.18840     -7.13293     -3.04445         0.000276     -0.000105     -0.000018
      4.62173     -8.33570     -6.03219        -0.001304      0.000207      0.001392
      6.81314     -1.59181     -1.10033         0.000213      0.001704      0.000218
 -----------------------------------------------------------------------------------
    total drift:                               -0.000204     -0.001297      0.000401
```

Strain 2 is ε₂ = 1%.

```
point 1
DAV:  15    -0.880949186362E+03   -0.36547E-07   -0.46932E-06  2608   0.930E-03
   1 F= -.88094919E+03 E0= -.88094919E+03  d E =-.399748E-07
  in kB      -3.93240   -11.65013    -3.77204     1.26280    -0.53003     0.78139
  largest force 87.8 meV/Å
point 2
DAV:   8    -0.880913162363E+03    0.11250E-05   -0.11677E-05  3528   0.223E-02
   1 F= -.88091316E+03 E0= -.88091316E+03  d E =-.132942E-08
  in kB      -3.39162    -7.58777    -2.98424     0.55418    -0.20954     0.24256
  largest force 276.4 meV/Å
point 3
DAV:   9    -0.880951769956E+03    0.20108E-06   -0.64840E-06  2904   0.142E-02
   1 F= -.88095177E+03 E0= -.88095177E+03  d E =-.132296E-07
  in kB      -3.25823    -9.82932    -3.50585     0.75523    -0.21759     0.67617
  largest force 53.6 meV/Å
point 4
DAV:   8    -0.880945058809E+03   -0.28203E-06   -0.69200E-06  3152   0.152E-02
   1 F= -.88094506E+03 E0= -.88094506E+03  d E =-.409644E-08
  in kB      -2.85423    -9.40103    -2.94112     0.96330    -0.19380     0.83003
  largest force 136.8 meV/Å
point 5
DAV:  14    -0.880953030093E+03   -0.16356E-07   -0.11405E-07  1816   0.267E-03
   1 F= -.88095303E+03 E0= -.88095303E+03  d E =-.118703E-07
  in kB      -3.28959   -10.03248    -3.44645     0.90891    -0.30232     0.73405
  largest force 21.2 meV/Å
point 6
DAV:  14    -0.880951981324E+03   -0.37326E-08   -0.80608E-08  1792   0.217E-03
   1 F= -.88095198E+03 E0= -.88095198E+03  d E =-.116316E-07
  in kB      -3.34656   -10.19907    -3.54941     0.91957    -0.26333     0.75534
  largest force 69.8 meV/Å
point 7
DAV:  14    -0.880953154447E+03   -0.31941E-08   -0.39755E-08  1792   0.160E-03
   1 F= -.88095315E+03 E0= -.88095315E+03  d E =-.116155E-07
  in kB      -3.31885   -10.06725    -3.43418     0.91100    -0.29262     0.74320
  largest force 16.2 meV/Å
point 8
DAV:  14    -0.880953098373E+03    0.21173E-08   -0.52254E-08  1624   0.173E-03
   1 F= -.88095310E+03 E0= -.88095310E+03  d E =-.106916E-07
  in kB      -3.25618   -10.00021    -3.44864     0.88839    -0.26345     0.75704
  largest force 21.8 meV/Å
point 9
DAV:  14    -0.880953052472E+03   -0.60973E-08   -0.65427E-08  1688   0.206E-03
   1 F= -.88095305E+03 E0= -.88095305E+03  d E =-.935180E-08
  in kB      -3.27296   -10.00137    -3.42723     0.91392    -0.29675     0.74978
  largest force 22.5 meV/Å
point 10
DAV:  14    -0.880953214016E+03   -0.38417E-08   -0.63378E-08  1696   0.253E-03
   1 F= -.88095321E+03 E0= -.88095321E+03  d E =-.108644E-07
  in kB      -3.28839   -10.01592    -3.43277     0.89906    -0.27846     0.74689
  largest force 9.8 meV/Å
point 11
DAV:  14    -0.880953087636E+03   -0.52023E-08   -0.47361E-08  1624   0.200E-03
   1 F= -.88095309E+03 E0= -.88095309E+03  d E =-.106273E-07
  in kB      -3.25873   -10.03230    -3.45643     0.89166    -0.27532     0.77890
  largest force 24.6 meV/Å
point 12
DAV:  14    -0.880953191471E+03    0.25611E-08   -0.43441E-08  1632   0.185E-03
   1 F= -.88095319E+03 E0= -.88095319E+03  d E =-.103928E-07
  in kB      -3.27515   -10.01311    -3.42936     0.92592    -0.28962     0.74758
  largest force 13.2 meV/Å
point 13
DAV:  14    -0.880953158177E+03   -0.23429E-08   -0.33043E-08  1608   0.155E-03
   1 F= -.88095316E+03 E0= -.88095316E+03  d E =-.108362E-07
  in kB      -3.27716   -10.02226    -3.42404     0.90840    -0.30553     0.75837
  largest force 17.3 meV/Å
point 14
DAV:  14    -0.880953128203E+03   -0.65338E-08   -0.61845E-08  1608   0.208E-03
   1 F= -.88095313E+03 E0= -.88095313E+03  d E =-.117556E-07
  in kB      -3.26820   -10.01592    -3.46804     0.87678    -0.24063     0.76870
  largest force 15.5 meV/Å
point 15
DAV:  14    -0.880953219794E+03   -0.20882E-08   -0.55166E-08  1600   0.195E-03
   1 F= -.88095322E+03 E0= -.88095322E+03  d E =-.103394E-07
  in kB      -3.28104   -10.01612    -3.42832     0.90748    -0.29260     0.74889
  largest force 7.3 meV/Å
point 16
DAV:  14    -0.880953177661E+03   -0.54861E-08   -0.35416E-08  1608   0.176E-03
   1 F= -.88095318E+03 E0= -.88095318E+03  d E =-.118508E-07
  in kB      -3.29848   -10.02358    -3.43670     0.90841    -0.25728     0.74992
  largest force 10.0 meV/Å
point 17
DAV:  14    -0.880953221562E+03   -0.31796E-08   -0.26519E-08  1600   0.146E-03
   1 F= -.88095322E+03 E0= -.88095322E+03  d E =-.108863E-07
  in kB      -3.25448   -10.01267    -3.44147     0.91366    -0.28382     0.75912
  largest force 6.8 meV/Å
point 18
DAV:  14    -0.880953172352E+03   -0.32087E-08   -0.34306E-08  1616   0.167E-03
   1 F= -.88095317E+03 E0= -.88095317E+03  d E =-.101792E-07
  in kB      -3.30122   -10.01333    -3.43574     0.87842    -0.28141     0.76011
  largest force 10.5 meV/Å
point 19
DAV:  14    -0.880953221549E+03   -0.27649E-08   -0.35743E-08  1608   0.167E-03
   1 F= -.88095322E+03 E0= -.88095322E+03  d E =-.108814E-07
  in kB      -3.25407   -10.01228    -3.44125     0.91360    -0.28401     0.75909
  largest force 6.6 meV/Å
point 20
DAV:  14    -0.880953221558E+03   -0.32742E-09   -0.19294E-09  1576   0.362E-04
   1 F= -.88095322E+03 E0= -.88095322E+03  d E =-.108839E-07
  in kB      -3.25363   -10.01198    -3.44094     0.91363    -0.28405     0.75906
  largest force 6.5 meV/Å
```

The last point's cell, positions and forces are:

```
  volume of cell :      816.56
      direct lattice vectors                 reciprocal lattice vectors
     7.449381900  0.002847100 -0.004552000     0.134226317  0.035943122  0.001193082
     2.561635800 -9.565710900 -0.014607400     0.000039299 -0.104527911 -0.001064698
     0.070584800  0.116733100-11.457794200    -0.000053376  0.000118982 -0.087275950

 POSITION                                       TOTAL-FORCE (eV/Angst)
 -----------------------------------------------------------------------------------
      5.57069     -4.90516     -3.58685         0.000414     -0.001122      0.001441
      5.68990     -1.16849     -5.34692         0.001396      0.000501      0.001198
      8.21234     -6.33221     -7.09058         0.002087      0.000792      0.001305
      6.94156     -5.62347    -11.06762         0.000055      0.000845     -0.001447
      1.91956     -3.01667     -4.47007        -0.000170     -0.002797      0.002017
      4.42934     -4.34960     -7.83120         0.001404     -0.001203      0.000018
      6.89005     -3.83208     -6.02854        -0.000516      0.000531     -0.001587
      3.20732     -5.54790     -5.39916         0.000009      0.000174     -0.001994
      5.66911     -3.16487    -10.09159         0.001069     -0.001953      0.000445
      4.55962     -6.31281     -1.41238        -0.001363     -0.002316      0.000654
      9.20370     -8.94165     -7.42687         0.001334      0.000068      0.001844
      7.93652     -4.43254     -2.24475         0.004449     -0.000578     -0.000684
      3.34129     -1.86177     -6.73952        -0.005496     -0.000935      0.000586
      4.39678     -2.40689     -3.09261        -0.003497      0.004066     -0.003664
      8.01591     -8.29843     -0.37353        -0.001057      0.001831      0.001105
      0.57522     -0.58754     -3.85241         0.000700      0.001754     -0.001674
      1.94604     -5.06402     -9.24000         0.003059      0.001586      0.002890
      5.86406     -6.76591     -8.51584        -0.004817     -0.000922      0.000266
      3.29900     -7.80780    -10.20091         0.000284      0.000038     -0.000362
      3.03218     -3.65681     -0.40620        -0.001485      0.000172     -0.002363
      4.27796     -0.25428     -9.38962        -0.000398     -0.000015     -0.000794
      5.59303     -9.23330     -2.02094         0.000211     -0.001471     -0.000543
      0.74066     -2.16663     -8.57730         0.001438     -0.000377     -0.000007
      9.30507     -7.19357     -3.02898        -0.000210      0.001742      0.000794
      4.63623     -8.43399     -6.05023        -0.000234     -0.000781     -0.000357
      6.87159     -1.61042     -1.10267         0.001332      0.000372      0.000915
 -----------------------------------------------------------------------------------
    total drift:                                0.000276      0.000967     -0.000011
```

Strain 2 reversed is ε₂ = −1%.

```
point 1
DAV:  14    -0.880947147655E+03   -0.51953E-06   -0.12150E-05  3080   0.109E-02
   1 F= -.88094715E+03 E0= -.88094715E+03  d E =-.185832E-06
  in kB       2.74611    11.17533     2.77302    -1.63888     0.72019    -0.85590
  largest force 95.4 meV/Å
point 2
DAV:   9    -0.880934897005E+03    0.50495E-07   -0.14422E-06  2024   0.745E-03
   1 F= -.88093490E+03 E0= -.88093490E+03  d E =-.136384E-05
  in kB       2.21962     8.23997     2.42581    -0.93502     0.39480    -0.64368
  largest force 193.7 meV/Å
point 3
DAV:   8    -0.880950427467E+03    0.17610E-06   -0.34183E-06  2560   0.144E-02
   1 F= -.88095043E+03 E0= -.88095043E+03  d E =-.395803E-06
  in kB       2.22367     9.78964     2.52352    -1.21951     0.48549    -0.77640
  largest force 39.6 meV/Å
point 4
DAV:   8    -0.880947925168E+03   -0.37580E-07   -0.41150E-06  2816   0.106E-02
   1 F= -.88094793E+03 E0= -.88094792E+03  d E =-.936303E-06
  in kB       1.86742     9.17583     2.18640    -1.18821     0.33908    -0.84334
  largest force 98.9 meV/Å
point 5
DAV:  14    -0.880951067208E+03   -0.55297E-09   -0.91448E-08  1792   0.257E-03
   1 F= -.88095107E+03 E0= -.88095107E+03  d E =-.520622E-06
  in kB       2.17606     9.63155     2.50386    -1.22256     0.47035    -0.78688
  largest force 23.1 meV/Å
point 6
DAV:  14    -0.880950847393E+03   -0.10441E-07   -0.96876E-08  1792   0.376E-03
   1 F= -.88095085E+03 E0= -.88095085E+03  d E =-.702171E-06
  in kB       2.12562     9.51603     2.42749    -1.22332     0.45002    -0.81017
  largest force 34.7 meV/Å
point 7
DAV:  14    -0.880951256156E+03   -0.10172E-07   -0.63299E-08  1760   0.210E-03
   1 F= -.88095126E+03 E0= -.88095126E+03  d E =-.577802E-06
  in kB       2.13542     9.57795     2.49083    -1.20479     0.44045    -0.80753
  largest force 8.2 meV/Å
point 8
DAV:  14    -0.880951107767E+03   -0.41546E-08   -0.50478E-08  1648   0.188E-03
   1 F= -.88095111E+03 E0= -.88095111E+03  d E =-.651270E-06
  in kB       2.12448     9.48985     2.45853    -1.20063     0.43906    -0.81093
  largest force 28.4 meV/Å
point 9
DAV:  14    -0.880951274974E+03   -0.87311E-09   -0.39139E-08  1632   0.138E-03
   1 F= -.88095127E+03 E0= -.88095127E+03  d E =-.616076E-06
  in kB       2.10747     9.51767     2.48733    -1.19208     0.42764    -0.80712
  largest force 9.0 meV/Å
point 10
DAV:  14    -0.880951169153E+03    0.22083E-07   -0.43933E-08  1632   0.235E-03
   1 F= -.88095117E+03 E0= -.88095117E+03  d E =-.628654E-06
  in kB       2.11865     9.46675     2.43588    -1.20154     0.46246    -0.80690
  largest force 21.9 meV/Å
point 11
DAV:  14    -0.880951260420E+03    0.13068E-07   -0.54208E-08  1648   0.258E-03
   1 F= -.88095126E+03 E0= -.88095126E+03  d E =-.620314E-06
  in kB       2.10413     9.50321     2.49101    -1.20472     0.42710    -0.82026
  largest force 11.4 meV/Å
point 12
DAV:  14    -0.880951254156E+03   -0.58862E-08   -0.25656E-08  1608   0.139E-03
   1 F= -.88095125E+03 E0= -.88095125E+03  d E =-.607386E-06
  in kB       2.11349     9.52402     2.47272    -1.19145     0.42949    -0.83243
  largest force 15.6 meV/Å
point 13
DAV:  14    -0.880951041639E+03    0.30850E-08   -0.66932E-08  1720   0.228E-03
   1 F= -.88095104E+03 E0= -.88095104E+03  d E =-.587425E-06
  in kB       2.11579     9.50844     2.43876    -1.22120     0.43007    -0.78388
  largest force 32.5 meV/Å
point 14
DAV:  14    -0.880951286985E+03   -0.36380E-08   -0.59392E-08  1656   0.205E-03
   1 F= -.88095129E+03 E0= -.88095129E+03  d E =-.616304E-06
  in kB       2.09307     9.50923     2.47867    -1.20002     0.43893    -0.81784
  largest force 8.9 meV/Å
point 15
DAV:  14    -0.880951222196E+03   -0.12587E-08   -0.30362E-08  1600   0.150E-03
   1 F= -.88095122E+03 E0= -.88095122E+03  d E =-.584084E-06
  in kB       2.13717     9.51196     2.48283    -1.19994     0.41227    -0.80457
  largest force 14.4 meV/Å
point 16
DAV:  14    -0.880951286164E+03    0.13388E-08   -0.32648E-08  1600   0.156E-03
   1 F= -.88095129E+03 E0= -.88095129E+03  d E =-.620498E-06
  in kB       2.10631     9.51091     2.47348    -1.20295     0.43187    -0.81173
  largest force 7.4 meV/Å
point 17
DAV:  14    -0.880951253558E+03   -0.29613E-08   -0.34011E-08  1600   0.159E-03
   1 F= -.88095125E+03 E0= -.88095125E+03  d E =-.593408E-06
  in kB       2.08997     9.51500     2.48124    -1.19707     0.43512    -0.83470
  largest force 13.5 meV/Å
point 18
DAV:  14    -0.880951299477E+03   -0.28231E-08   -0.22972E-08  1600   0.135E-03
   1 F= -.88095130E+03 E0= -.88095130E+03  d E =-.612008E-06
  in kB       2.10943     9.51247     2.47524    -1.20069     0.43796    -0.81501
  largest force 3.7 meV/Å
point 19
DAV:  14    -0.880951299481E+03   -0.26484E-08   -0.14069E-09  1600   0.379E-04
   1 F= -.88095130E+03 E0= -.88095130E+03  d E =-.612120E-06
  in kB       2.10946     9.51245     2.47595    -1.20056     0.43783    -0.81500
  largest force 3.6 meV/Å
```

The last point's cell, positions and forces are:

```
  volume of cell :      800.39
      direct lattice vectors                 reciprocal lattice vectors
     7.449381900  0.002790700 -0.004552000     0.134226317  0.036669245  0.001193082
     2.561635800 -9.376290900 -0.014607400     0.000039299 -0.106639586 -0.001064698
     0.070584800  0.114421500-11.457794200    -0.000053376  0.000121385 -0.087275950

 POSITION                                       TOTAL-FORCE (eV/Angst)
 -----------------------------------------------------------------------------------
      5.57669     -4.84236     -3.59259        -0.001259      0.000095      0.000521
      5.68710     -1.13085     -5.34270        -0.000796     -0.000851      0.000491
      8.21097     -6.20278     -7.08885         0.000178      0.001050     -0.000975
      6.94178     -5.50559    -11.07121         0.000002     -0.000115      0.001363
      1.92092     -2.96694     -4.47288        -0.000558     -0.000519      0.001238
      4.42672     -4.25912     -7.83241        -0.000228     -0.000733     -0.000787
      6.88767     -3.76090     -6.02777         0.000100      0.000319      0.000528
      3.20152     -5.44530     -5.40387         0.000229     -0.000341      0.000530
      5.66410     -3.08721    -10.09138         0.001326     -0.000379      0.000506
      4.54387     -6.18422     -1.39966         0.001238      0.000485     -0.001173
      9.22258     -8.77898     -7.43279        -0.000351     -0.000680      0.000695
      7.92979     -4.35209     -2.24157         0.002416     -0.001301      0.000291
      3.33412     -1.81173     -6.73098        -0.000095      0.000352      0.001031
      4.39771     -2.36095     -3.10041        -0.000133     -0.000320      0.000200
      8.01898     -8.13951     -0.37437        -0.001431      0.001908     -0.000857
      0.57588     -0.56512     -3.85058        -0.000358      0.002910     -0.002126
      1.95524     -4.96455     -9.24423        -0.000827      0.000941      0.001172
      5.86993     -6.64087     -8.52173         0.000111     -0.001174      0.001624
      3.30936     -7.68463    -10.20843         0.000937     -0.000210     -0.000017
      3.01853     -3.55054     -0.40130        -0.000201      0.000269     -0.000229
      4.27329     -0.24861     -9.38963         0.000236      0.001302     -0.000264
      5.58878     -9.06274     -2.00863        -0.000472     -0.001330     -0.000903
      0.74297     -2.10759     -8.58076        -0.001303     -0.000662     -0.000969
      9.30123     -7.06051     -3.03497         0.000495     -0.001506     -0.001203
      4.65084     -8.24608     -6.03801         0.000436      0.001005     -0.000532
      6.87416     -1.57403     -1.10559         0.000308     -0.000514     -0.000156
 -----------------------------------------------------------------------------------
    total drift:                               -0.000866     -0.001311      0.001042
```

Strain 3 is ε₃ = 1%.

```
point 1
DAV:  16    -0.880951744395E+03    0.10197E-05   -0.13365E-06  1992   0.912E-03
   1 F= -.88095174E+03 E0= -.88095174E+03  d E =-.231322E-07
  in kB      -4.58689    -3.85229   -10.70129    -0.81968     1.07543     0.29211
  largest force 87.5 meV/Å
point 2
DAV:  10    -0.880893622448E+03   -0.47083E-07   -0.18711E-06  2184   0.967E-03
   1 F= -.88089362E+03 E0= -.88089362E+03  d E =-.252067E-07
  in kB      -3.98384    -3.03253    -7.43653    -0.01035     0.32361     0.03383
  largest force 372.9 meV/Å
point 3
DAV:  10    -0.880952555413E+03   -0.49266E-07   -0.19400E-06  2184   0.981E-03
   1 F= -.88095256E+03 E0= -.88095256E+03  d E =-.133495E-07
  in kB      -3.49968    -3.44227    -8.91331    -0.37775     0.75279     0.40297
  largest force 107.4 meV/Å
point 4
DAV:   8    -0.880951972595E+03   -0.16438E-06   -0.16368E-06  2112   0.102E-02
   1 F= -.88095197E+03 E0= -.88095197E+03  d E =-.185972E-07
  in kB      -3.68664    -3.33443    -9.10962    -0.61731     1.13833     0.57286
  largest force 123.6 meV/Å
point 5
DAV:  14    -0.880954596769E+03   -0.80181E-08   -0.78655E-08  1792   0.256E-03
   1 F= -.88095460E+03 E0= -.88095460E+03  d E =-.147230E-07
  in kB      -3.78538    -3.46839    -9.33413    -0.58584     0.92829     0.43809
  largest force 29.6 meV/Å
point 6
DAV:  14    -0.880952816500E+03   -0.61045E-08   -0.63114E-08  1776   0.245E-03
   1 F= -.88095282E+03 E0= -.88095282E+03  d E =-.183463E-07
  in kB      -3.93685    -3.54923    -9.56392    -0.62812     1.04085     0.41176
  largest force 80.6 meV/Å
point 7
DAV:  14    -0.880954806891E+03   -0.87894E-08   -0.57669E-08  1792   0.246E-03
   1 F= -.88095481E+03 E0= -.88095481E+03  d E =-.151104E-07
  in kB      -3.82293    -3.46855    -9.39515    -0.61061     0.96075     0.45492
  largest force 13.9 meV/Å
point 8
DAV:  14    -0.880954626613E+03    0.85129E-09   -0.59017E-08  1736   0.202E-03
   1 F= -.88095463E+03 E0= -.88095463E+03  d E =-.189399E-07
  in kB      -3.89061    -3.51843    -9.43029    -0.62613     0.99511     0.45442
  largest force 28.5 meV/Å
point 9
DAV:  14    -0.880954821862E+03    0.18823E-07   -0.60748E-08  1648   0.280E-03
   1 F= -.88095482E+03 E0= -.88095482E+03  d E =-.159813E-07
  in kB      -3.83828    -3.50067    -9.41463    -0.60735     0.97695     0.45158
  largest force 11.9 meV/Å
point 10
DAV:  14    -0.880954777715E+03   -0.44165E-08   -0.37109E-08  1584   0.164E-03
   1 F= -.88095478E+03 E0= -.88095478E+03  d E =-.167285E-07
  in kB      -3.87742    -3.47366    -9.40431    -0.60422     0.97151     0.43694
  largest force 19.7 meV/Å
point 11
DAV:  14    -0.880954631834E+03   -0.52532E-08   -0.87588E-08  1656   0.233E-03
   1 F= -.88095463E+03 E0= -.88095463E+03  d E =-.184597E-07
  in kB      -3.84209    -3.51896    -9.38594    -0.61521     0.96812     0.46096
  largest force 28.3 meV/Å
point 12
DAV:  14    -0.880954852143E+03    0.11205E-08   -0.58147E-08  1632   0.188E-03
   1 F= -.88095485E+03 E0= -.88095485E+03  d E =-.158327E-07
  in kB      -3.83017    -3.48669    -9.39528    -0.59956     0.97786     0.46243
  largest force 5.2 meV/Å
point 13
DAV:  14    -0.880954852164E+03   -0.58208E-09   -0.22917E-09  1600   0.329E-04
   1 F= -.88095485E+03 E0= -.88095485E+03  d E =-.158348E-07
  in kB      -3.82943    -3.48606    -9.39457    -0.59947     0.97783     0.46251
  largest force 5.0 meV/Å
```

The last point's cell, positions and forces are:

```
  volume of cell :      816.56
      direct lattice vectors                 reciprocal lattice vectors
     7.449381900  0.002818900 -0.004597500     0.134226317  0.036302553  0.001181269
     2.561635800 -9.471000900 -0.014753500     0.000039299 -0.105573190 -0.001054156
     0.070584800  0.115577300-11.572372100    -0.000053376  0.000120172 -0.086411832

 POSITION                                       TOTAL-FORCE (eV/Angst)
 -----------------------------------------------------------------------------------
      5.57469     -4.87169     -3.61632        -0.000268     -0.000449     -0.001857
      5.68819     -1.15118     -5.39946         0.000334      0.000200     -0.001530
      8.21371     -6.26776     -7.17520         0.002725      0.000412      0.000207
      6.94061     -5.56573    -11.17474        -0.000736     -0.000096      0.001137
      1.92013     -2.99070     -4.51844         0.000334      0.000365     -0.000811
      4.42937     -4.30351     -7.91458         0.000059     -0.001062      0.000283
      6.88807     -3.80381     -6.08408        -0.000314     -0.000003     -0.000110
      3.19971     -5.50136     -5.45522         0.000414      0.000730      0.000569
      5.66842     -3.12605    -10.19362        -0.002757     -0.001964     -0.000497
      4.55732     -6.24169     -1.41669         0.000366      0.000499     -0.000346
      9.21295     -8.86700     -7.50494         0.002548      0.000409      0.001963
      7.93720     -4.38472     -2.27079         0.000630     -0.001324      0.000881
      3.33901     -1.84055     -6.80108        -0.002495     -0.001007      0.004182
      4.39386     -2.38059     -3.13575         0.000929     -0.000920      0.001057
      8.01441     -8.21974     -0.37200        -0.001522      0.002013     -0.001723
      0.57304     -0.57034     -3.89336        -0.000788      0.001857     -0.000392
      1.95337     -5.01452     -9.33454         0.003764      0.001068      0.000177
      5.86501     -6.70508     -8.60749        -0.000189      0.000712     -0.002799
      3.30193     -7.74544    -10.30689        -0.001864     -0.000105      0.002265
      3.02801     -3.60178     -0.40872         0.000790     -0.000365     -0.000330
      4.27955     -0.25270     -9.47709        -0.001115     -0.000434     -0.000781
      5.59138     -9.14437     -2.03791         0.000093     -0.000616     -0.001114
      0.73834     -2.14242     -8.65431         0.000261      0.000201     -0.000258
      9.31067     -7.12405     -3.04231        -0.000040     -0.000762     -0.000823
      4.63892     -8.34216     -6.11076        -0.000993      0.000121     -0.000135
      6.86687     -1.59237     -1.12686        -0.000166      0.000520      0.000787
 -----------------------------------------------------------------------------------
    total drift:                                0.001134     -0.000256     -0.001827
```

Strain 3 reversed is ε₃ = −1%.

```
point 1
DAV:  14    -0.880949871861E+03    0.33899E-06   -0.83056E-07  1984   0.791E-03
   1 F= -.88094987E+03 E0= -.88094987E+03  d E =-.616204E-06
  in kB       3.60819     2.83630    10.18193     0.91294    -1.28754    -0.37019
  largest force 89.6 meV/Å
point 2
DAV:   9    -0.880905447712E+03    0.10709E-05   -0.69598E-06  2784   0.114E-02
   1 F= -.88090545E+03 E0= -.88090545E+03  d E =-.274217E-05
  in kB       2.98418     2.56729     7.57113     0.22362    -0.73193    -0.54693
  largest force 356.0 meV/Å
point 3
DAV:   9    -0.880951648317E+03    0.47885E-06   -0.58223E-06  2824   0.106E-02
   1 F= -.88095165E+03 E0= -.88095165E+03  d E =-.113798E-05
  in kB       2.65168     2.44660     8.62348     0.52184    -1.00787    -0.45088
  largest force 78.5 meV/Å
point 4
DAV:   8    -0.880951016308E+03    0.57422E-06   -0.37169E-06  2552   0.101E-02
   1 F= -.88095102E+03 E0= -.88095102E+03  d E =-.100256E-05
  in kB       2.60067     2.17228     8.52528     0.66595    -1.23161    -0.57594
  largest force 79.0 meV/Å
point 5
DAV:  14    -0.880952681027E+03   -0.52387E-09   -0.72806E-08  1768   0.204E-03
   1 F= -.88095268E+03 E0= -.88095268E+03  d E =-.110339E-05
  in kB       2.73408     2.43167     8.77440     0.62529    -1.11132    -0.48984
  largest force 25.2 meV/Å
point 6
DAV:  14    -0.880952575131E+03   -0.29882E-07   -0.59288E-08  1776   0.312E-03
   1 F= -.88095258E+03 E0= -.88095257E+03  d E =-.100209E-05
  in kB       2.80576     2.38356     8.85767     0.70903    -1.16463    -0.50842
  largest force 34.5 meV/Å
point 7
DAV:  14    -0.880952919449E+03   -0.22992E-08   -0.68611E-08  1752   0.217E-03
   1 F= -.88095292E+03 E0= -.88095292E+03  d E =-.108507E-05
  in kB       2.76642     2.42175     8.84162     0.67402    -1.16087    -0.51033
  largest force 10.4 meV/Å
point 8
DAV:  14    -0.880952917017E+03   -0.59881E-08   -0.50338E-08  1600   0.168E-03
   1 F= -.88095292E+03 E0= -.88095292E+03  d E =-.928757E-06
  in kB       2.79447     2.40852     8.83637     0.70256    -1.18604    -0.52372
  largest force 19.2 meV/Å
point 9
DAV:  14    -0.880952943812E+03   -0.16225E-07   -0.53702E-08  1608   0.177E-03
   1 F= -.88095294E+03 E0= -.88095294E+03  d E =-.101797E-05
  in kB       2.74587     2.43739     8.78555     0.66575    -1.18277    -0.52641
  largest force 12.4 meV/Å
point 10
DAV:  14    -0.880952898221E+03   -0.41618E-08   -0.48225E-08  1640   0.169E-03
   1 F= -.88095290E+03 E0= -.88095290E+03  d E =-.103452E-05
  in kB       2.78153     2.41603     8.79063     0.65970    -1.14449    -0.53042
  largest force 18.5 meV/Å
point 11
DAV:  14    -0.880952488114E+03   -0.13555E-07   -0.49275E-08  1728   0.178E-03
   1 F= -.88095249E+03 E0= -.88095249E+03  d E =-.918656E-06
  in kB       2.71435     2.40898     8.79299     0.69347    -1.21427    -0.53664
  largest force 41.6 meV/Å
point 12
DAV:  14    -0.880952991200E+03   -0.38635E-08   -0.62453E-08  1720   0.198E-03
   1 F= -.88095299E+03 E0= -.88095299E+03  d E =-.100128E-05
  in kB       2.76839     2.41611     8.80799     0.67709    -1.17272    -0.52929
  largest force 5.3 meV/Å
point 13
DAV:  14    -0.880952991226E+03   -0.32742E-09   -0.17914E-09  1592   0.306E-04
   1 F= -.88095299E+03 E0= -.88095299E+03  d E =-.100124E-05
  in kB       2.76836     2.41621     8.80778     0.67720    -1.17294    -0.52906
  largest force 4.9 meV/Å
```

The last point's cell, positions and forces are:

```
  volume of cell :      800.39
      direct lattice vectors                 reciprocal lattice vectors
     7.449381900  0.002818900 -0.004506500     0.134226317  0.036302553  0.001205133
     2.561635800 -9.471000900 -0.014461300     0.000039299 -0.105573190 -0.001075453
     0.070584800  0.115577300-11.343216300    -0.000053376  0.000120171 -0.088157525

 POSITION                                       TOTAL-FORCE (eV/Angst)
 -----------------------------------------------------------------------------------
      5.57280     -4.87414     -3.56221         0.000820     -0.001336      0.000033
      5.68856     -1.14861     -5.29061        -0.000082      0.000026     -0.000452
      8.20897     -6.26711     -7.00365        -0.000172     -0.001454      0.001016
      6.94321     -5.56405    -10.96283        -0.001976      0.001125      0.000004
      1.91984     -2.99422     -4.42439        -0.000575      0.001478      0.000015
      4.42649     -4.30584     -7.74950         0.001908      0.000598      0.000177
      6.88914     -3.78918     -5.97302         0.001467      0.000421      0.000713
      3.20944     -5.49349     -5.34757        -0.000302      0.002160      0.000883
      5.66534     -3.12601     -9.98980        -0.000795      0.000100      0.000209
      4.54741     -6.25519     -1.39529         0.000503     -0.002241      0.000567
      9.21297     -8.85462     -7.35439        -0.002234      0.002062     -0.002243
      7.93119     -4.39922     -2.21753         0.001296      0.001081     -0.001189
      3.33560     -1.83412     -6.67027         0.000303      0.002546      0.001989
      4.40023     -2.38571     -3.05805        -0.001291      0.000001      0.000861
      8.02100     -8.21809     -0.37532        -0.000618      0.000599      0.000961
      0.57775     -0.58105     -3.81053         0.001099     -0.000921     -0.000164
      1.94676     -5.01271     -9.14798         0.000608     -0.004393     -0.002002
      5.86878     -6.70328     -8.42998        -0.002574      0.000210      0.001234
      3.30593     -7.74623    -10.10196         0.001669      0.000432     -0.001362
      3.02293     -3.60525     -0.39902        -0.000694     -0.000725     -0.000372
      4.27133     -0.25066     -9.30223         0.000974      0.000430      0.000768
      5.59059     -9.15196     -1.99117        -0.001114     -0.001426     -0.000807
      0.74447     -2.12945     -8.50375         0.000994     -0.000061      0.000671
      9.29645     -7.13122     -3.02089        -0.000944      0.001193     -0.001239
      4.64837     -8.33846     -5.97739         0.000394     -0.000442      0.000311
      6.87917     -1.59145     -1.08207         0.001339     -0.001462     -0.000584
 -----------------------------------------------------------------------------------
    total drift:                               -0.000782     -0.001024     -0.000220
```

Strain 4 is ε₄ = 1.5%.

```
point 1
DAV:  15    -0.880954581671E+03    0.19746E-06   -0.19801E-06  2152   0.871E-03
   1 F= -.88095458E+03 E0= -.88095458E+03  d E =-.680002E-07
  in kB      -1.16372    -1.46289     1.28265     1.15450    -5.92892    -1.40993
  largest force 81.1 meV/Å
point 2
DAV:  10    -0.880924547234E+03   -0.87675E-07   -0.13719E-06  1992   0.973E-03
   1 F= -.88092455E+03 E0= -.88092455E+03  d E =-.897008E-07
  in kB      -0.34921    -0.78392     0.69806     0.37919    -3.97293    -0.90449
  largest force 305.3 meV/Å
point 3
DAV:   9    -0.880955553934E+03    0.81380E-06   -0.35710E-06  2648   0.904E-03
   1 F= -.88095555E+03 E0= -.88095555E+03  d E =-.448259E-07
  in kB      -0.90406    -0.89416     1.02237     0.76687    -5.09734    -1.04721
  largest force 65.3 meV/Å
point 4
DAV:   8    -0.880953141688E+03    0.86166E-06   -0.99832E-06  3464   0.119E-02
   1 F= -.88095314E+03 E0= -.88095314E+03  d E =-.413606E-07
  in kB      -0.62208    -0.91090     0.90490     0.77514    -4.96254    -0.95837
  largest force 123.9 meV/Å
point 5
DAV:  14    -0.880957065170E+03   -0.19914E-07   -0.11317E-07  1800   0.283E-03
   1 F= -.88095707E+03 E0= -.88095707E+03  d E =-.468479E-07
  in kB      -0.85043    -1.03254     1.17759     0.90885    -5.25337    -1.11471
  largest force 23.9 meV/Å
point 6
DAV:  14    -0.880956180699E+03   -0.49913E-08   -0.60339E-08  1792   0.218E-03
   1 F= -.88095618E+03 E0= -.88095618E+03  d E =-.477390E-07
  in kB      -0.88965    -1.01075     1.10383     0.88972    -5.31438    -1.17704
  largest force 58.9 meV/Å
point 7
DAV:  14    -0.880957203368E+03   -0.67012E-08   -0.53442E-08  1768   0.216E-03
   1 F= -.88095720E+03 E0= -.88095720E+03  d E =-.508270E-07
  in kB      -0.87014    -1.04545     1.14342     0.88672    -5.23612    -1.13719
  largest force 16.5 meV/Å
point 8
DAV:  14    -0.880957201449E+03    0.17462E-09   -0.53331E-08  1600   0.225E-03
   1 F= -.88095720E+03 E0= -.88095720E+03  d E =-.456841E-07
  in kB      -0.83971    -1.01860     1.12786     0.89618    -5.20995    -1.11992
  largest force 14.3 meV/Å
point 9
DAV:  14    -0.880957130089E+03    0.69122E-08   -0.66067E-08  1672   0.189E-03
   1 F= -.88095713E+03 E0= -.88095713E+03  d E =-.526019E-07
  in kB      -0.87050    -1.02750     1.16291     0.91350    -5.22097    -1.12166
  largest force 28.2 meV/Å
point 10
DAV:  14    -0.880956227573E+03   -0.38053E-08   -0.69404E-08  1792   0.234E-03
   1 F= -.88095623E+03 E0= -.88095623E+03  d E =-.611128E-07
  in kB      -0.79694    -1.05078     1.28452     0.89104    -5.20885    -1.07240
  largest force 63.2 meV/Å
point 11
DAV:  14    -0.880957255476E+03   -0.47439E-08   -0.65720E-08  1744   0.220E-03
   1 F= -.88095726E+03 E0= -.88095726E+03  d E =-.497999E-07
  in kB      -0.84749    -1.03225     1.15391     0.90765    -5.21350    -1.11545
  largest force 5.5 meV/Å
point 12
DAV:  14    -0.880957178550E+03    0.42419E-08   -0.48065E-08  1640   0.189E-03
   1 F= -.88095718E+03 E0= -.88095718E+03  d E =-.486998E-07
  in kB      -0.85884    -1.00516     1.15562     0.87609    -5.20116    -1.11030
  largest force 20.7 meV/Å
point 13
DAV:  14    -0.880957213996E+03   -0.44238E-08   -0.38586E-08  1616   0.157E-03
   1 F= -.88095721E+03 E0= -.88095721E+03  d E =-.507434E-07
  in kB      -0.82750    -1.04643     1.14521     0.89227    -5.21330    -1.10836
  largest force 12.6 meV/Å
point 14
DAV:  14    -0.880956314137E+03   -0.55807E-08   -0.74007E-08  1768   0.215E-03
   1 F= -.88095631E+03 E0= -.88095631E+03  d E =-.572660E-07
  in kB      -0.86666    -0.98158     1.25296     0.98923    -5.25681    -1.17466
  largest force 39.9 meV/Å
point 15
DAV:  14    -0.880957250402E+03   -0.88330E-08   -0.67390E-08  1776   0.209E-03
   1 F= -.88095725E+03 E0= -.88095725E+03  d E =-.490941E-07
  in kB      -0.85314    -1.02962     1.14785     0.89506    -5.21554    -1.10648
  largest force 6.2 meV/Å
point 16
DAV:  14    -0.880957241535E+03    0.93132E-09   -0.28052E-08  1600   0.146E-03
   1 F= -.88095724E+03 E0= -.88095724E+03  d E =-.507418E-07
  in kB      -0.83962    -1.01652     1.17111     0.90857    -5.21826    -1.12350
  largest force 9.3 meV/Å
point 17
DAV:  14    -0.880957261439E+03   -0.43292E-08   -0.29182E-08  1600   0.144E-03
   1 F= -.88095726E+03 E0= -.88095726E+03  d E =-.506889E-07
  in kB      -0.85584    -1.01490     1.16060     0.89985    -5.21181    -1.11776
  largest force 6.3 meV/Å
point 18
DAV:  14    -0.880957251172E+03   -0.13635E-07   -0.30337E-08  1600   0.156E-03
   1 F= -.88095725E+03 E0= -.88095725E+03  d E =-.499198E-07
  in kB      -0.82817    -1.04253     1.14993     0.89782    -5.21768    -1.10378
  largest force 7.0 meV/Å
point 19
DAV:  14    -0.880957255532E+03   -0.23792E-08   -0.28417E-08  1600   0.143E-03
   1 F= -.88095726E+03 E0= -.88095726E+03  d E =-.498262E-07
  in kB      -0.84698    -1.03152     1.15432     0.90764    -5.21369    -1.11540
  largest force 5.3 meV/Å
point 20
DAV:  14    -0.880957255533E+03   -0.15425E-08   -0.17767E-09  1576   0.356E-04
   1 F= -.88095726E+03 E0= -.88095726E+03  d E =-.498203E-07
  in kB      -0.84717    -1.03176     1.15426     0.90761    -5.21376    -1.11558
  largest force 5.3 meV/Å
```

The last point's cell, positions and forces are:

```
  volume of cell :      808.43
      direct lattice vectors                 reciprocal lattice vectors
     7.449381900  0.002784800 -0.004530900     0.134226317  0.036295646  0.000920865
     2.561635800 -9.471110500 -0.085639900     0.000039300 -0.105571143 -0.000272914
     0.070584800  0.029643800-11.456927400    -0.000053377  0.000774785 -0.087281761

 POSITION                                       TOTAL-FORCE (eV/Angst)
 -----------------------------------------------------------------------------------
      5.57413     -4.89077     -3.61989         0.000848      0.001009     -0.000732
      5.69150     -1.19462     -5.36288         0.000280      0.000374      0.000333
      8.20877     -6.33307     -7.12843         0.002204      0.001196      0.000951
      6.94125     -5.64496    -11.10992         0.000339     -0.001246      0.000001
      1.91887     -3.02408     -4.49128        -0.000200     -0.000642     -0.000947
      4.42745     -4.36680     -7.86031        -0.002075      0.000018     -0.000931
      6.89155     -3.84696     -6.05484        -0.000795     -0.000453     -0.000559
      3.21131     -5.54052     -5.43703         0.000373     -0.000364     -0.000833
      5.66519     -3.19753    -10.11825         0.001804     -0.004515     -0.002085
      4.54817     -6.26166     -1.44253         0.001364     -0.000082      0.001065
      9.21778     -8.91777     -7.50817         0.002374      0.000152      0.002499
      7.93242     -4.40895     -2.26760        -0.002055      0.002019     -0.000473
      3.33736     -1.89299     -6.75453        -0.004014     -0.002126      0.001053
      4.39363     -2.40183     -3.11726         0.004229      0.000373      0.001919
      8.01390     -8.21889     -0.43432        -0.000645     -0.001063     -0.001081
      0.57425     -0.60697     -3.86106        -0.002253     -0.000072      0.001986
      1.95059     -5.08148     -9.27534         0.000363      0.003333      0.001873
      5.86929     -6.76661     -8.56621         0.001518      0.000155     -0.003403
      3.30158     -7.81703    -10.25830        -0.002276      0.000660      0.002314
      3.02713     -3.60882     -0.43403         0.000595      0.001315      0.000186
      4.27438     -0.31912     -9.39027        -0.001899     -0.001130     -0.000809
      5.59308     -9.15658     -2.09020         0.000116      0.000585     -0.001009
      0.74242     -2.20372     -8.60315         0.001214      0.001537      0.001677
      9.30636     -7.14271     -3.08195        -0.000063     -0.000577     -0.000829
      4.64352     -8.39316     -6.11263        -0.001036     -0.000280     -0.000426
      6.86886     -1.59812     -1.12006        -0.000308     -0.000176     -0.001741
 -----------------------------------------------------------------------------------
    total drift:                                0.000296     -0.000105      0.000530
```

Strain 4 reversed is ε₄ = −1.5%.

```
point 1
DAV:  15    -0.880954484327E+03   -0.15988E-06   -0.46869E-06  2616   0.894E-03
   1 F= -.88095448E+03 E0= -.88095448E+03  d E =-.119185E-06
  in kB      -0.13831     0.37400    -2.29515    -1.11880     5.90859     1.31551
  largest force 80.0 meV/Å
point 2
DAV:   9    -0.880919717475E+03    0.11862E-05   -0.54747E-06  2672   0.962E-03
   1 F= -.88091972E+03 E0= -.88091972E+03  d E =-.784205E-07
  in kB      -0.67925     0.21945    -1.00455    -0.27754     3.83117     0.51832
  largest force 351.6 meV/Å
point 3
DAV:   9    -0.880955524741E+03    0.85649E-06   -0.34223E-06  2400   0.999E-03
   1 F= -.88095552E+03 E0= -.88095552E+03  d E =-.143109E-06
  in kB      -0.24102    -0.09632    -1.90727    -0.69436     4.98727     0.93041
  largest force 69.2 meV/Å
point 4
DAV:   9    -0.880950674636E+03   -0.58091E-07   -0.11743E-06  2112   0.869E-03
   1 F= -.88095067E+03 E0= -.88095067E+03  d E =-.258696E-06
  in kB      -0.65081    -0.25553    -1.80536    -0.67379     4.92366     0.83639
  largest force 147.4 meV/Å
point 5
DAV:  14    -0.880957047665E+03   -0.26346E-07   -0.57093E-08  1800   0.195E-03
   1 F= -.88095705E+03 E0= -.88095705E+03  d E =-.149153E-06
  in kB      -0.34725     0.03546    -2.07880    -0.84627     5.18362     1.00677
  largest force 16.6 meV/Å
point 6
DAV:  14    -0.880956039348E+03   -0.19936E-08   -0.70584E-08  1792   0.199E-03
   1 F= -.88095604E+03 E0= -.88095604E+03  d E =-.129518E-06
  in kB      -0.32508     0.09182    -2.00925    -0.82275     5.27373     1.01835
  largest force 69.5 meV/Å
point 7
DAV:  14    -0.880957172932E+03   -0.60973E-08   -0.60736E-08  1760   0.225E-03
   1 F= -.88095717E+03 E0= -.88095717E+03  d E =-.136348E-06
  in kB      -0.30284     0.04365    -2.03997    -0.83776     5.20504     1.05926
  largest force 18.0 meV/Å
point 8
DAV:  14    -0.880957130197E+03   -0.70067E-08   -0.57465E-08  1632   0.199E-03
   1 F= -.88095713E+03 E0= -.88095713E+03  d E =-.159369E-06
  in kB      -0.35779     0.03922    -2.04077    -0.83586     5.16643     1.01853
  largest force 24.2 meV/Å
point 9
DAV:  14    -0.880957105629E+03    0.16589E-08   -0.60619E-08  1704   0.177E-03
   1 F= -.88095711E+03 E0= -.88095711E+03  d E =-.134089E-06
  in kB      -0.37792     0.05776    -2.06670    -0.86133     5.16212     0.98113
  largest force 24.9 meV/Å
point 10
DAV:  14    -0.880956202660E+03   -0.11736E-07   -0.55889E-08  1792   0.180E-03
   1 F= -.88095620E+03 E0= -.88095620E+03  d E =-.124678E-06
  in kB      -0.34396     0.00910    -2.13199    -0.82332     5.21588     0.99033
  largest force 60.2 meV/Å
point 11
DAV:  14    -0.880957236168E+03   -0.26121E-08   -0.77570E-08  1792   0.253E-03
   1 F= -.88095724E+03 E0= -.88095724E+03  d E =-.137906E-06
  in kB      -0.34167     0.04053    -2.05330    -0.83866     5.16653     1.02141
  largest force 10.4 meV/Å
point 12
DAV:  14    -0.880957052796E+03   -0.62428E-08   -0.64305E-08  1672   0.213E-03
   1 F= -.88095705E+03 E0= -.88095705E+03  d E =-.152765E-06
  in kB      -0.33657    -0.02140    -2.06749    -0.84274     5.18469     1.03684
  largest force 23.3 meV/Å
point 13
DAV:  14    -0.880957238577E+03   -0.47585E-08   -0.51410E-08  1640   0.188E-03
   1 F= -.88095724E+03 E0= -.88095724E+03  d E =-.138447E-06
  in kB      -0.36210     0.05126    -2.06113    -0.84061     5.17643     1.00202
  largest force 12.4 meV/Å
point 14
DAV:  14    -0.880957218421E+03   -0.36744E-08   -0.33847E-08  1600   0.160E-03
   1 F= -.88095722E+03 E0= -.88095722E+03  d E =-.138936E-06
  in kB      -0.36655     0.02575    -2.08322    -0.86889     5.19129     1.00309
  largest force 10.9 meV/Å
point 15
DAV:  14    -0.880957255038E+03   -0.41109E-08   -0.40867E-08  1600   0.154E-03
   1 F= -.88095726E+03 E0= -.88095725E+03  d E =-.138382E-06
  in kB      -0.34419     0.01547    -2.06601    -0.83370     5.17525     1.01965
  largest force 5.5 meV/Å
point 16
DAV:  14    -0.880957255027E+03   -0.12369E-08   -0.16265E-09  1600   0.342E-04
   1 F= -.88095726E+03 E0= -.88095725E+03  d E =-.138359E-06
  in kB      -0.34268     0.01631    -2.06478    -0.83374     5.17519     1.01968
  largest force 5.5 meV/Å
```

The last point's cell, positions and forces are:

```
  volume of cell :      808.43
      direct lattice vectors                 reciprocal lattice vectors
     7.449381900  0.002853000 -0.004573100     0.134226317  0.036313544  0.001465434
     2.561635800 -9.470891300  0.056425100     0.000039299 -0.105587115 -0.001856602
     0.070584800  0.201510800-11.458661000    -0.000053376 -0.000534428 -0.087279959

 POSITION                                       TOTAL-FORCE (eV/Angst)
 -----------------------------------------------------------------------------------
      5.57389     -4.85590     -3.55987        -0.004411      0.000169      0.000742
      5.68593     -1.10571     -5.32680        -0.003058     -0.001538      0.001573
      8.21445     -6.20293     -7.05131         0.003136      0.001045      0.000464
      6.94197     -5.48358    -11.02841        -0.000836     -0.000203     -0.001837
      1.92119     -2.95994     -4.45131         0.000476      0.000351      0.001785
      4.42907     -4.24231     -7.80327         0.000603      0.001190      0.001883
      6.88693     -3.74614     -6.00226         0.000712     -0.000122     -0.001199
      3.19939     -5.45333     -5.36667        -0.000628     -0.000121      0.000285
      5.66631     -3.05273    -10.06379         0.004272     -0.001263      0.001990
      4.55630     -6.23569     -1.37110         0.000094     -0.000621      0.000174
      9.20857     -8.80435     -7.35125        -0.001587      0.001472     -0.001891
      7.93526     -4.37539     -2.22010         0.002667      0.001802      0.003238
      3.33718     -1.78044     -6.71436        -0.001513     -0.000746     -0.004476
      4.39997     -2.36522     -3.07564        -0.002287     -0.000012     -0.001754
      8.02099     -8.21718     -0.31384         0.000133     -0.000153      0.002076
      0.57558     -0.54442     -3.84201         0.003636     -0.001440      0.000611
      1.95082     -4.94673     -9.20860        -0.002527     -0.001993      0.004477
      5.86423     -6.64128     -8.47098         0.000437      0.001084     -0.001973
      3.30670     -7.67613    -10.15037         0.000722      0.001310     -0.004653
      3.02379     -3.59917     -0.37405        -0.002184     -0.000703     -0.003015
      4.27682     -0.18327     -9.38873         0.000247     -0.000082      0.000813
      5.58790     -9.14031     -1.93736        -0.001276     -0.002859     -0.001478
      0.74119     -2.06955     -8.55601         0.000301      0.001420      0.000881
      9.29947     -7.11197     -2.98271         0.000988      0.000887      0.000943
      4.64438     -8.28760     -5.97511         0.000113      0.001038      0.000320
      6.87642     -1.58563     -1.08823         0.001771      0.000089      0.000020
 -----------------------------------------------------------------------------------
    total drift:                               -0.000390     -0.001135     -0.000059
```

Strain 5 is ε₅ = 1.5%.

```
point 1
DAV:  15    -0.880950017776E+03   -0.23848E-06   -0.52203E-07  1968   0.641E-03
   1 F= -.88095002E+03 E0= -.88095002E+03  d E =-.332868E-05
  in kB      -2.90666     0.66092     0.13772    -0.49819    -1.34017    -7.11510
  largest force 97.0 meV/Å
point 2
DAV:   9    -0.880937467275E+03    0.20020E-06   -0.18853E-06  2136   0.738E-03
   1 F= -.88093747E+03 E0= -.88093747E+03  d E =-.289474E-05
  in kB      -0.91189     0.04843     0.16425    -0.26828    -0.69453    -4.91579
  largest force 200.8 meV/Å
point 3
DAV:   9    -0.880953016378E+03    0.35793E-06   -0.15940E-06  2072   0.747E-03
   1 F= -.88095302E+03 E0= -.88095301E+03  d E =-.335006E-05
  in kB      -2.44973     0.55477     0.19779    -0.36333    -1.14753    -6.50888
  largest force 34.3 meV/Å
point 4
DAV:   8    -0.880951034049E+03    0.83035E-06   -0.89089E-06  3424   0.131E-02
   1 F= -.88095103E+03 E0= -.88095103E+03  d E =-.386838E-05
  in kB      -1.70372     0.64972     0.15755    -0.31277    -0.95805    -5.75006
  largest force 93.5 meV/Å
point 5
DAV:  14    -0.880953771190E+03   -0.12697E-07   -0.59741E-08  1784   0.184E-03
   1 F= -.88095377E+03 E0= -.88095377E+03  d E =-.333723E-05
  in kB      -2.19405     0.59249     0.27564    -0.33094    -1.10198    -6.28708
  largest force 19.8 meV/Å
point 6
DAV:  14    -0.880954139045E+03   -0.52023E-08   -0.46048E-08  1688   0.158E-03
   1 F= -.88095414E+03 E0= -.88095414E+03  d E =-.341309E-05
  in kB      -1.99800     0.57565     0.33645    -0.26385    -1.06835    -6.05947
  largest force 17.3 meV/Å
point 7
DAV:  14    -0.880953424162E+03   -0.97425E-08   -0.44257E-08  1792   0.158E-03
   1 F= -.88095342E+03 E0= -.88095342E+03  d E =-.277733E-05
  in kB      -1.83871     0.68868     0.40620    -0.21594    -1.10443    -5.88844
  largest force 55.6 meV/Å
point 8
DAV:  14    -0.880954263528E+03   -0.20373E-08   -0.48426E-08  1792   0.208E-03
   1 F= -.88095426E+03 E0= -.88095426E+03  d E =-.342645E-05
  in kB      -1.92993     0.59512     0.34379    -0.27646    -1.03248    -5.99860
  largest force 6.8 meV/Å
point 9
DAV:  14    -0.880954085823E+03   -0.27139E-08   -0.54124E-08  1704   0.214E-03
   1 F= -.88095409E+03 E0= -.88095408E+03  d E =-.330429E-05
  in kB      -1.90480     0.63302     0.39428    -0.27266    -1.06968    -5.98306
  largest force 27.1 meV/Å
point 10
DAV:  14    -0.880954297607E+03   -0.55297E-08   -0.49606E-08  1640   0.198E-03
   1 F= -.88095430E+03 E0= -.88095430E+03  d E =-.331671E-05
  in kB      -1.91964     0.59441     0.36530    -0.25160    -1.05961    -5.99440
  largest force 5.9 meV/Å
point 11
DAV:  14    -0.880954297618E+03    0.62573E-09   -0.18466E-09  1592   0.407E-04
   1 F= -.88095430E+03 E0= -.88095430E+03  d E =-.331673E-05
  in kB      -1.91924     0.59495     0.36582    -0.25171    -1.05961    -5.99466
  largest force 5.8 meV/Å
```

The last point's cell, positions and forces are:

```
  volume of cell :      808.43
      direct lattice vectors                 reciprocal lattice vectors
     7.449347800  0.002818900  0.051318400     0.134224918  0.036302552  0.000186395
     2.561526200 -9.471000900  0.004604900     0.000047287 -0.105573190 -0.001065053
    -0.015348700  0.115577300-11.457264800     0.000601228  0.000120171 -0.087280460

 POSITION                                       TOTAL-FORCE (eV/Angst)
 -----------------------------------------------------------------------------------
      5.56263     -4.87291     -3.54637        -0.001379      0.001929     -0.002088
      5.64677     -1.15016     -5.30266        -0.000601     -0.000262     -0.000800
      8.13923     -6.27140     -7.02405        -0.001679     -0.002378      0.001756
      6.85875     -5.56406    -11.01983         0.000429     -0.000229      0.001812
      1.88937     -2.99261     -4.45202         0.000259      0.000427     -0.001579
      4.36246     -4.30686     -7.79701        -0.000854      0.001440      0.000302
      6.84642     -3.79537     -5.97664         0.000355     -0.000608     -0.000122
      3.16431     -5.49553     -5.37821        -0.000331      0.000030      0.000936
      5.59736     -3.12463    -10.04854        -0.000650     -0.003056     -0.004837
      4.54535     -6.24989     -1.36747        -0.000612      0.003203      0.002812
      9.15426     -8.85789     -7.36257        -0.002257      0.002130     -0.002795
      7.91777     -4.39057     -2.18192         0.001742      0.001940      0.002643
      3.28969     -1.83837     -6.70648        -0.002789      0.001341      0.003281
      4.36871     -2.38862     -3.06274        -0.000642     -0.003396      0.001906
      8.00880     -8.22108     -0.31688         0.000758      0.001014      0.000795
      0.53879     -0.57439     -3.85241         0.002249     -0.000713      0.001630
      1.88587     -5.01542     -9.22010         0.001438     -0.001301     -0.004164
      5.80157     -6.70221     -8.48070         0.001689     -0.000367     -0.001047
      3.22493     -7.75088    -10.18562        -0.001891     -0.000200      0.000512
      3.02337     -3.60116     -0.37295         0.001351     -0.000796     -0.000514
      4.21178     -0.25079     -9.34839        -0.000516     -0.000733      0.001481
      5.58153     -9.14564     -1.98340         0.000876      0.000795     -0.003426
      0.68106     -2.13637     -8.57692         0.001538      0.000679      0.001011
      9.30105     -7.12200     -2.95292         0.001230      0.000290      0.000586
      4.58419     -8.34044     -6.02061        -0.000188     -0.001511     -0.000307
      6.85428     -1.59206     -1.05893         0.000479      0.000330      0.000216
 -----------------------------------------------------------------------------------
    total drift:                                0.000944     -0.000119      0.000790
```

Strain 5 reversed is ε₅ = −1.5%.

```
point 1
DAV:  14    -0.880949324769E+03   -0.11255E-05   -0.72130E-06  2856   0.972E-03
   1 F= -.88094932E+03 E0= -.88094932E+03  d E =-.105309E-08
  in kB       2.03571    -1.76910    -0.84084     0.61923     1.38638     7.28597
  largest force 102.5 meV/Å
point 2
DAV:   8    -0.880937932275E+03    0.20195E-06   -0.56789E-06  2936   0.155E-02
   1 F= -.88093793E+03 E0= -.88093793E+03  d E =-.633245E-09
  in kB       0.44095    -1.30572    -0.81076     0.47044     0.78639     5.38794
  largest force 228.7 meV/Å
point 3
DAV:   8    -0.880952554319E+03    0.12695E-06   -0.51705E-06  2736   0.138E-02
   1 F= -.88095255E+03 E0= -.88095255E+03  d E =-.831759E-09
  in kB       1.41719    -1.70191    -0.98367     0.44534     1.18948     6.61652
  largest force 32.7 meV/Å
point 4
DAV:   8    -0.880950211142E+03    0.95901E-06   -0.58241E-06  3112   0.125E-02
   1 F= -.88095021E+03 E0= -.88095021E+03  d E =-.674220E-09
  in kB       0.72076    -1.85924    -0.95777     0.38767     1.00329     5.92277
  largest force 110.6 meV/Å
point 5
DAV:  14    -0.880953330837E+03   -0.19238E-07   -0.84669E-08  1792   0.253E-03
   1 F= -.88095333E+03 E0= -.88095333E+03  d E =-.798049E-09
  in kB       1.21780    -1.70597    -1.00906     0.42045     1.12965     6.38355
  largest force 17.2 meV/Å
point 6
DAV:  14    -0.880953583987E+03    0.47366E-08   -0.44600E-08  1720   0.203E-03
   1 F= -.88095358E+03 E0= -.88095358E+03  d E =-.768759E-09
  in kB       1.00763    -1.68808    -1.07749     0.35319     1.10481     6.15603
  largest force 21.5 meV/Å
point 7
DAV:  14    -0.880953271860E+03   -0.68976E-08   -0.57093E-08  1792   0.195E-03
   1 F= -.88095327E+03 E0= -.88095327E+03  d E =-.825665E-09
  in kB       0.87575    -1.78937    -1.19144     0.29270     1.11251     6.04542
  largest force 45.6 meV/Å
point 8
DAV:  14    -0.880953729977E+03    0.48385E-08   -0.55853E-08  1792   0.195E-03
   1 F= -.88095373E+03 E0= -.88095373E+03  d E =-.742348E-09
  in kB       0.98473    -1.71975    -1.07072     0.36797     1.07797     6.13441
  largest force 11.5 meV/Å
point 9
DAV:  14    -0.880953575039E+03   -0.76616E-08   -0.57482E-08  1736   0.184E-03
   1 F= -.88095358E+03 E0= -.88095358E+03  d E =-.788662E-09
  in kB       0.97262    -1.75012    -1.15078     0.36120     1.09728     6.13028
  largest force 28.3 meV/Å
point 10
DAV:  14    -0.880953761719E+03   -0.53988E-08   -0.63798E-08  1664   0.188E-03
   1 F= -.88095376E+03 E0= -.88095376E+03  d E =-.794416E-09
  in kB       0.95951    -1.72856    -1.10512     0.34053     1.10068     6.12760
  largest force 10.8 meV/Å
point 11
DAV:  14    -0.880953742297E+03   -0.25684E-08   -0.33071E-08  1600   0.146E-03
   1 F= -.88095374E+03 E0= -.88095374E+03  d E =-.701062E-09
  in kB       0.95145    -1.74276    -1.12602     0.33463     1.08187     6.10994
  largest force 12.8 meV/Å
point 12
DAV:  14    -0.880953679334E+03   -0.10477E-07   -0.43266E-08  1616   0.181E-03
   1 F= -.88095368E+03 E0= -.88095368E+03  d E =-.722679E-09
  in kB       0.95809    -1.73224    -1.11225     0.35479     1.11313     6.11343
  largest force 27.1 meV/Å
point 13
DAV:  14    -0.880953757827E+03   -0.51732E-08   -0.43467E-08  1632   0.183E-03
   1 F= -.88095376E+03 E0= -.88095376E+03  d E =-.787546E-09
  in kB       0.95239    -1.74800    -1.09628     0.36131     1.06912     6.11687
  largest force 16.5 meV/Å
point 14
DAV:  14    -0.880953754456E+03   -0.20518E-08   -0.25977E-08  1600   0.141E-03
   1 F= -.88095375E+03 E0= -.88095375E+03  d E =-.710026E-09
  in kB       0.97790    -1.73075    -1.10568     0.35097     1.09214     6.11986
  largest force 14.4 meV/Å
point 15
DAV:  14    -0.880953685788E+03   -0.27409E-07   -0.41768E-08  1624   0.192E-03
   1 F= -.88095369E+03 E0= -.88095369E+03  d E =-.705584E-09
  in kB       0.91701    -1.71140    -1.12266     0.32054     1.10946     6.11391
  largest force 22.0 meV/Å
point 16
DAV:  14    -0.880953742799E+03   -0.58208E-10   -0.36864E-08  1608   0.160E-03
   1 F= -.88095374E+03 E0= -.88095374E+03  d E =-.780851E-09
  in kB       0.98503    -1.77678    -1.10377     0.36764     1.07855     6.12125
  largest force 9.8 meV/Å
point 17
DAV:  14    -0.880953662818E+03   -0.37980E-08   -0.59013E-08  1656   0.188E-03
   1 F= -.88095366E+03 E0= -.88095366E+03  d E =-.690304E-09
  in kB       0.94163    -1.72496    -1.09824     0.35608     1.05531     6.11480
  largest force 17.5 meV/Å
point 18
DAV:  14    -0.880953772315E+03   -0.68467E-08   -0.48440E-08  1632   0.187E-03
   1 F= -.88095377E+03 E0= -.88095377E+03  d E =-.745647E-09
  in kB       0.96196    -1.72598    -1.10524     0.34165     1.09669     6.11898
  largest force 7.0 meV/Å
point 19
DAV:  14    -0.880953772338E+03   -0.64028E-09   -0.23738E-09  1600   0.412E-04
   1 F= -.88095377E+03 E0= -.88095377E+03  d E =-.745777E-09
  in kB       0.96315    -1.72637    -1.10539     0.34209     1.09679     6.11885
  largest force 6.8 meV/Å
```

The last point's cell, positions and forces are:

```
  volume of cell :      808.43
      direct lattice vectors                 reciprocal lattice vectors
     7.449416000  0.002818900 -0.060422400     0.134242817  0.036302554  0.002199904
     2.561745400 -9.471000900 -0.033819700     0.000031316 -0.105573190 -0.001064463
     0.156518300  0.115577300-11.458323600    -0.000707986  0.000120172 -0.087281260

 POSITION                                       TOTAL-FORCE (eV/Angst)
 -----------------------------------------------------------------------------------
      5.58518     -4.87339     -3.63184        -0.000238     -0.001149     -0.001693
      5.73003     -1.14956     -5.38748         0.000727      0.000400     -0.002486
      8.28450     -6.26380     -7.15560        -0.000637      0.002660     -0.001490
      7.02439     -5.56479    -11.11927        -0.001984     -0.001270     -0.000695
      1.95067     -2.99172     -4.49008         0.001241      0.001739     -0.002539
      4.49459     -4.30285     -7.86600        -0.001686      0.001993     -0.001882
      6.93202     -3.79700     -6.08031         0.000242     -0.001058      0.001190
      3.24541     -5.49805     -5.42457         0.000630     -0.000899      0.000737
      5.73610     -3.12739    -10.13380        -0.001366      0.002361     -0.001157
      4.55864     -6.24818     -1.44565        -0.003931     -0.001902     -0.001699
      9.27250     -8.86373     -7.49663         0.002511     -0.000050     -0.002339
      7.94907     -4.39506     -2.30477        -0.000831      0.003418     -0.001258
      3.38479     -1.83565     -6.76444         0.004307      0.003011      0.001932
      4.42504     -2.37745     -3.13110         0.002277     -0.002124      0.003910
      8.02487     -8.21586     -0.43194         0.003773     -0.002725      0.001282
      0.61134     -0.57724     -3.85199        -0.006112     -0.000734      0.002969
      2.01714     -5.01124     -9.26132        -0.002270     -0.003821     -0.002172
      5.93282     -6.70594     -8.55719         0.000196     -0.000128      0.000856
      3.38282     -7.74091    -10.22390         0.000539      0.000339      0.001555
      3.02789     -3.60667     -0.43570         0.000661     -0.000845      0.003145
      4.33932     -0.25201     -9.43089        -0.000074     -0.000758      0.000492
      5.59869     -9.15326     -2.04299        -0.001542      0.002042      0.000571
      0.80174     -2.13537     -8.58277         0.002349      0.001061      0.002077
      9.30418     -7.13294     -3.11173         0.001930     -0.002406     -0.000572
      4.70340     -8.33910     -6.06720        -0.000137     -0.001564     -0.000013
      6.89197     -1.59214     -1.14908        -0.000573      0.002408     -0.000720
 -----------------------------------------------------------------------------------
    total drift:                               -0.001232     -0.001938     -0.000210
```

Strain 6 is ε₆ = 1.5%.

```
point 1
DAV:  15    -0.880953299261E+03    0.44323E-06   -0.84550E-06  2704   0.125E-02
   1 F= -.88095330E+03 E0= -.88095330E+03  d E =-.142140E-06
  in kB      -1.72262     1.61227    -1.86536    -6.21197     1.19767    -0.55201
  largest force 80.5 meV/Å
point 2
DAV:   9    -0.880933846901E+03    0.42474E-06   -0.10957E-06  1960   0.942E-03
   1 F= -.88093385E+03 E0= -.88093385E+03  d E =-.191507E-06
  in kB      -1.13429     0.80927    -0.56790    -4.29044     0.33131    -0.46644
  largest force 181.6 meV/Å
point 3
DAV:   9    -0.880955729109E+03    0.22002E-06   -0.10878E-06  1984   0.800E-03
   1 F= -.88095573E+03 E0= -.88095573E+03  d E =-.159490E-06
  in kB      -1.29866     1.00157    -1.49414    -5.46476     0.92915    -0.29935
  largest force 45.2 meV/Å
point 4
DAV:   8    -0.880952293434E+03    0.16651E-06   -0.12400E-05  3824   0.156E-02
   1 F= -.88095229E+03 E0= -.88095229E+03  d E =-.324788E-06
  in kB      -1.44247     0.78661    -1.20992    -5.01742     0.80114    -0.24472
  largest force 109.6 meV/Å
point 5
DAV:  14    -0.880956472337E+03   -0.54060E-08   -0.77065E-08  1792   0.230E-03
   1 F= -.88095647E+03 E0= -.88095647E+03  d E =-.185882E-06
  in kB      -1.36932     1.08874    -1.50890    -5.40583     0.92706    -0.34940
  largest force 17.5 meV/Å
point 6
DAV:  14    -0.880955851973E+03   -0.58062E-08   -0.57745E-08  1792   0.186E-03
   1 F= -.88095585E+03 E0= -.88095585E+03  d E =-.222906E-06
  in kB      -1.33780     1.03409    -1.48297    -5.34343     0.93738    -0.33667
  largest force 53.9 meV/Å
point 7
DAV:  14    -0.880956586991E+03   -0.90076E-08   -0.58023E-08  1776   0.176E-03
   1 F= -.88095659E+03 E0= -.88095659E+03  d E =-.188550E-06
  in kB      -1.34514     1.06062    -1.46374    -5.36353     0.90900    -0.30778
  largest force 11.0 meV/Å
point 8
DAV:  14    -0.880956545221E+03   -0.74433E-08   -0.44938E-08  1616   0.175E-03
   1 F= -.88095655E+03 E0= -.88095655E+03  d E =-.211954E-06
  in kB      -1.30446     1.04686    -1.46304    -5.31534     0.93512    -0.29103
  largest force 13.7 meV/Å
point 9
DAV:  14    -0.880956349263E+03   -0.35943E-08   -0.59377E-08  1688   0.210E-03
   1 F= -.88095635E+03 E0= -.88095635E+03  d E =-.208271E-06
  in kB      -1.26980     1.01513    -1.43419    -5.31169     0.92871    -0.28221
  largest force 36.3 meV/Å
point 10
DAV:  14    -0.880956584256E+03   -0.41400E-08   -0.59775E-08  1696   0.214E-03
   1 F= -.88095658E+03 E0= -.88095658E+03  d E =-.186527E-06
  in kB      -1.31961     1.06504    -1.45415    -5.33614     0.90185    -0.30896
  largest force 11.4 meV/Å
point 11
DAV:  14    -0.880956570392E+03   -0.35870E-08   -0.27042E-08  1600   0.143E-03
   1 F= -.88095657E+03 E0= -.88095657E+03  d E =-.198240E-06
  in kB      -1.32820     1.05442    -1.46768    -5.34618     0.93691    -0.29633
  largest force 19.0 meV/Å
point 12
DAV:  14    -0.880956331720E+03   -0.59663E-09   -0.70712E-08  1696   0.190E-03
   1 F= -.88095633E+03 E0= -.88095633E+03  d E =-.228277E-06
  in kB      -1.30783     1.02798    -1.45290    -5.32301     0.92905    -0.26411
  largest force 34.8 meV/Å
point 13
DAV:  14    -0.880956617863E+03    0.40964E-08   -0.76082E-08  1648   0.232E-03
   1 F= -.88095662E+03 E0= -.88095662E+03  d E =-.200641E-06
  in kB      -1.31428     1.05420    -1.45781    -5.33361     0.91957    -0.30717
  largest force 7.0 meV/Å
point 14
DAV:  14    -0.880956528057E+03   -0.20082E-08   -0.39050E-08  1608   0.162E-03
   1 F= -.88095653E+03 E0= -.88095653E+03  d E =-.191125E-06
  in kB      -1.32939     1.07691    -1.43329    -5.33032     0.91273    -0.30872
  largest force 21.1 meV/Å
point 15
DAV:  14    -0.880956566567E+03    0.21319E-08   -0.46958E-08  1624   0.198E-03
   1 F= -.88095657E+03 E0= -.88095657E+03  d E =-.204760E-06
  in kB      -1.31853     1.03368    -1.48801    -5.33249     0.91955    -0.28324
  largest force 14.0 meV/Å
point 16
DAV:  14    -0.880956624769E+03   -0.33760E-08   -0.27449E-08  1600   0.149E-03
   1 F= -.88095662E+03 E0= -.88095662E+03  d E =-.199737E-06
  in kB      -1.31053     1.04983    -1.45756    -5.33591     0.92592    -0.28849
  largest force 5.1 meV/Å
point 17
DAV:  14    -0.880956624773E+03    0.94587E-10   -0.19716E-09  1600   0.373E-04
   1 F= -.88095662E+03 E0= -.88095662E+03  d E =-.199707E-06
  in kB      -1.31007     1.04977    -1.45700    -5.33535     0.92569    -0.28797
  largest force 5.0 meV/Å
```

The last point's cell, positions and forces are:

```
  volume of cell :      808.43
      direct lattice vectors                 reciprocal lattice vectors
     7.449403000  0.058689300 -0.004552000     0.133961584  0.035297841  0.001193082
     2.490603300 -9.451788600 -0.014607400     0.000831145 -0.105579424 -0.001064698
     0.071451600  0.116106700-11.457794200    -0.000054280  0.000120579 -0.087275950

 POSITION                                       TOTAL-FORCE (eV/Angst)
 -----------------------------------------------------------------------------------
      5.54814     -4.83948     -3.58917        -0.001660      0.000720     -0.000573
      5.67278     -1.10400     -5.34237        -0.000587     -0.000697      0.000376
      8.16435     -6.20168     -7.09391         0.001030      0.001048     -0.001070
      6.90151     -5.51234    -11.06942        -0.000238      0.001132      0.001379
      1.90186     -2.97842     -4.47361        -0.000178      0.000531      0.000401
      4.39225     -4.27024     -7.83459         0.001187      0.000356     -0.000091
      6.86339     -3.74362     -6.02820         0.000442     -0.000159      0.000644
      3.17048     -5.47181     -5.40116        -0.000589     -0.000545      0.000138
      5.63618     -3.08342    -10.08982        -0.000868      0.001085      0.001716
      4.51119     -6.20445     -1.40533         0.001052      0.000913     -0.000311
      9.14478     -8.80094     -7.42810        -0.000035      0.000939      0.000119
      7.90092     -4.33309     -2.23973         0.003003     -0.003852      0.000864
      3.31796     -1.80798     -6.73685         0.001526     -0.000542     -0.000342
      4.37573     -2.35013     -3.09942         0.000365     -0.001006      0.000339
      7.96242     -8.16255     -0.37643        -0.000328      0.002681     -0.000472
      0.56142     -0.57142     -3.84734        -0.001097      0.002630     -0.001655
      1.91325     -5.00633     -9.24427        -0.000464     -0.001873      0.000442
      5.81882     -6.65974     -8.51622         0.000316     -0.001228     -0.000033
      3.25473     -7.73055    -10.20864         0.000427      0.000415      0.000828
      2.99058     -3.56757     -0.39968        -0.000322      0.000192      0.000073
      4.27581     -0.21340     -9.39037        -0.000189      0.000256      0.000379
      5.52398     -9.10402     -2.01328        -0.000125     -0.001062     -0.000929
      0.71899     -2.13275     -8.58154        -0.001730     -0.000394     -0.000988
      9.26222     -7.05234     -3.02754        -0.000407     -0.000294     -0.001313
      4.57154     -8.31151     -6.04500        -0.000167      0.000631     -0.000138
      6.85631     -1.54659     -1.10529        -0.000364     -0.001877      0.000214
 -----------------------------------------------------------------------------------
    total drift:                               -0.000208     -0.001363      0.001647
```

Strain 6 reversed is ε₆ = −1.5%.

```
point 1
DAV:  14    -0.880953946267E+03   -0.12523E-05   -0.45681E-06  2536   0.866E-03
   1 F= -.88095395E+03 E0= -.88095395E+03  d E =-.137879E-06
  in kB       0.56615    -2.67026     0.79416     6.06123    -1.07662     0.55908
  largest force 81.9 meV/Å
point 2
DAV:   9    -0.880940977303E+03   -0.87020E-08   -0.75945E-07  1984   0.755E-03
   1 F= -.88094098E+03 E0= -.88094098E+03  d E =-.644942E-07
  in kB       0.20013    -1.47631    -0.32099     4.20602    -0.33003     0.29240
  largest force 178.1 meV/Å
point 3
DAV:   9    -0.880956214647E+03   -0.13104E-07   -0.74000E-07  1976   0.746E-03
   1 F= -.88095621E+03 E0= -.88095621E+03  d E =-.977279E-07
  in kB       0.25210    -2.24972     0.52464     5.52298    -0.86513     0.38525
  largest force 29.7 meV/Å
point 4
DAV:   9    -0.880955352539E+03    0.98720E-07   -0.13926E-06  2016   0.820E-03
   1 F= -.88095535E+03 E0= -.88095535E+03  d E =-.509065E-07
  in kB       0.29143    -1.96516     0.30077     5.05723    -0.72082     0.28833
  largest force 79.2 meV/Å
point 5
DAV:  14    -0.880956856831E+03   -0.15461E-07   -0.10619E-07  1792   0.245E-03
   1 F= -.88095686E+03 E0= -.88095686E+03  d E =-.824421E-07
  in kB       0.30328    -2.13077     0.51861     5.38794    -0.85216     0.36018
  largest force 13.9 meV/Å
point 6
DAV:  14    -0.880956825786E+03   -0.14981E-07   -0.44681E-08  1744   0.164E-03
   1 F= -.88095683E+03 E0= -.88095683E+03  d E =-.697361E-07
  in kB       0.26352    -2.10775     0.44380     5.24452    -0.77725     0.32696
  largest force 26.9 meV/Å
point 7
DAV:  14    -0.880956608927E+03   -0.72396E-08   -0.63189E-08  1792   0.270E-03
   1 F= -.88095661E+03 E0= -.88095661E+03  d E =-.590863E-07
  in kB       0.17781    -2.07985     0.45882     5.13973    -0.85654     0.29121
  largest force 35.1 meV/Å
point 8
DAV:  14    -0.880957029872E+03   -0.70067E-08   -0.61939E-08  1792   0.196E-03
   1 F= -.88095703E+03 E0= -.88095703E+03  d E =-.706483E-07
  in kB       0.25871    -2.08874     0.47573     5.24762    -0.80953     0.30849
  largest force 11.7 meV/Å
point 9
DAV:  14    -0.880957012619E+03   -0.24447E-08   -0.38949E-08  1648   0.172E-03
   1 F= -.88095701E+03 E0= -.88095701E+03  d E =-.690110E-07
  in kB       0.26226    -2.06421     0.47210     5.24132    -0.83004     0.32177
  largest force 19.2 meV/Å
point 10
DAV:  14    -0.880956807076E+03   -0.44383E-09   -0.47550E-08  1728   0.175E-03
   1 F= -.88095681E+03 E0= -.88095681E+03  d E =-.724147E-07
  in kB       0.19217    -2.09317     0.41930     5.22504    -0.83421     0.30670
  largest force 26.3 meV/Å
point 11
DAV:  14    -0.880957061441E+03   -0.52751E-08   -0.45422E-08  1736   0.169E-03
   1 F= -.88095706E+03 E0= -.88095706E+03  d E =-.684408E-07
  in kB       0.24722    -2.09345     0.47502     5.24374    -0.82528     0.31636
  largest force 5.5 meV/Å
point 12
DAV:  14    -0.880957061471E+03   -0.10623E-08   -0.23838E-09  1600   0.379E-04
   1 F= -.88095706E+03 E0= -.88095706E+03  d E =-.684373E-07
  in kB       0.24708    -2.09358     0.47496     5.24396    -0.82531     0.31638
  largest force 5.3 meV/Å
```

The last point's cell, positions and forces are:

```
  volume of cell :      808.43
      direct lattice vectors                 reciprocal lattice vectors
     7.449360800 -0.053051500 -0.004552000     0.134506152  0.037311349  0.001193082
     2.632668300 -9.490213200 -0.014607400    -0.000752543 -0.105578834 -0.001064698
     0.069718000  0.115047900-11.457794200    -0.000052478  0.000119778 -0.087275950

 POSITION                                       TOTAL-FORCE (eV/Angst)
 -----------------------------------------------------------------------------------
      5.60013     -4.90762     -3.58966        -0.002844      0.002233     -0.000829
      5.70348     -1.19576     -5.34750         0.001000      0.001160     -0.001889
      8.25920     -6.33322     -7.08540        -0.000687     -0.001748      0.000856
      6.98232     -5.61674    -11.06991        -0.000725     -0.000574      0.001928
      1.93838     -3.00585     -4.46878         0.000225      0.001470     -0.002982
      4.46401     -4.33897     -7.82904         0.000358      0.000126      0.000923
      6.91410     -3.84941     -6.02884        -0.000122     -0.000202      0.001773
      3.24015     -5.52175     -5.40161         0.000589      0.000218      0.001653
      5.69718     -3.16882    -10.09313        -0.000190     -0.002557     -0.004281
      4.59272     -6.29344     -1.40700         0.003038      0.003381      0.000493
      9.28104     -8.92037     -7.43131        -0.000457     -0.000380     -0.000687
      7.96642     -4.45089     -2.24714        -0.002690     -0.000420      0.003465
      3.35521     -1.86621     -6.73329         0.000535      0.001088      0.001772
      4.41811     -2.41653     -3.09409         0.001044     -0.003307      0.002300
      8.07220     -8.27468     -0.37097        -0.000901      0.001745     -0.000641
      0.58797     -0.58047     -3.85599         0.000715     -0.001175      0.001488
      1.98917     -5.02111     -9.23833        -0.002963     -0.000496     -0.004329
      5.91564     -6.74854     -8.52185        -0.000923      0.002255     -0.001502
      3.35282     -7.76177    -10.20071         0.002534     -0.001501      0.000726
      3.06047     -3.63961     -0.40824         0.000693     -0.000727      0.000600
      4.27531     -0.29033     -9.38919         0.000238      0.001864      0.000305
      5.65783     -9.19243     -2.01658         0.000180      0.000037      0.000731
      0.76423     -2.14023     -8.57675         0.001710      0.000695      0.001098
      9.34531     -7.20184     -3.03582        -0.000503     -0.003217     -0.001834
      4.71462     -8.36878     -6.04359         0.000904      0.000160      0.000253
      6.88986     -1.63687     -1.10255        -0.000760     -0.000125     -0.001389
 -----------------------------------------------------------------------------------
    total drift:                                0.000697     -0.001640      0.000618
```

### From the stresses to their changes

With a finite basis, VASP's normal stresses carry an offset, which its energies don't, and which falls as one over the volume. It can be read from any strain that changes the volume, provided that both its cells settled and stayed in the same state. Between the two signs, Simpson's rule gives the work per volume as (σ₊ + 4σ₀ + σ₋)·ε/3, and the excess of that over the rise in energy per volume, divided by the change in relative volume, is the offset.

| strain | work (MPa) | rise in energy (MPa) | change in relative volume | offset (GPa) |
| --- | --- | --- | --- | --- |
| 1 | 1.16 | -0.20 | 0.020 | 0.068 |
| 2 | 1.00 | -0.38 | 0.020 | 0.069 |
| 3 | 0.95 | -0.37 | 0.020 | 0.066 |

Their median, 0.068 GPa, times the unstrained volume over the cell's own, is taken off every normal stress from here on. The values span 0.003 GPa. That leaves the unstrained cell with a stress of -0.001 -0.005 -0.011 -0.002 -0.003 0.002 GPa.

Strain 1. Less the offset, the relaxed stress is 0.936 0.255 0.307 0.015 0.082 0.046 GPa, and the opposite strain's -0.989 -0.285 -0.353 -0.020 -0.109 -0.056. Half their difference is 0.963 0.270 0.330 0.017 0.096 0.051 GPa. From the first points, with the atoms clamped, it is 1.119 0.332 0.402 0.035 0.164 0.074 GPa. The atoms relaxed away from where the strain put them. Taking half the difference between the two signs, the root mean square and the largest shift of each element are, in mÅ: P 8.4 and 13.1; Ca 2.0 and 2.1; Sm 5.8 and 11.8; Po 14.9 and 27.8.

Strain 2. Less the offset, the relaxed stress is 0.258 0.934 0.277 0.028 -0.076 -0.091 GPa, and the opposite strain's -0.279 -1.020 -0.316 -0.044 0.082 0.120. Half their difference is 0.269 0.977 0.297 0.036 -0.079 -0.106 GPa. From the first points, with the atoms clamped, it is 0.335 1.142 0.328 0.063 -0.082 -0.145 GPa. The atoms relaxed away from where the strain put them. Taking half the difference between the two signs, the root mean square and the largest shift of each element are, in mÅ: P 8.5 and 17.8; Ca 4.2 and 5.2; Sm 7.4 and 12.3; Po 11.4 and 18.6.

Strain 3. Less the offset, the relaxed stress is 0.316 0.282 0.872 -0.098 -0.046 0.060 GPa, and the opposite strain's -0.345 -0.310 -0.949 0.117 0.053 -0.068. Half their difference is 0.331 0.296 0.911 -0.108 -0.050 0.064 GPa. From the first points, with the atoms clamped, it is 0.410 0.335 1.045 -0.118 -0.033 0.087 GPa. The atoms relaxed away from where the strain put them. Taking half the difference between the two signs, the root mean square and the largest shift of each element are, in mÅ: P 7.8 and 15.1; Ca 7.6 and 8.7; Sm 6.4 and 9.0; Po 10.8 and 21.2.

Strain 4. Less the offset, the relaxed stress is 0.017 0.035 -0.183 0.521 0.112 -0.091 GPa, and the opposite strain's -0.033 -0.069 0.139 -0.518 -0.102 0.083. Half their difference is 0.025 0.052 -0.161 0.519 0.107 -0.087 GPa. From the first points, with the atoms clamped, it is 0.051 0.092 -0.179 0.592 0.136 -0.114 GPa. The atoms relaxed away from where the strain put them. Taking half the difference between the two signs, the root mean square and the largest shift of each element are, in mÅ: P 9.2 and 14.9; Ca 7.7 and 9.0; Sm 7.9 and 12.9; Po 7.7 and 10.8.

Strain 5. Less the offset, the relaxed stress is 0.124 -0.127 -0.104 0.106 0.599 0.025 GPa, and the opposite strain's -0.164 0.105 0.043 -0.110 -0.612 -0.034. Half their difference is 0.144 -0.116 -0.074 0.108 0.606 0.030 GPa. From the first points, with the atoms clamped, it is 0.247 -0.122 -0.049 0.136 0.720 0.056 GPa. The atoms relaxed away from where the strain put them. Taking half the difference between the two signs, the root mean square and the largest shift of each element are, in mÅ: P 11.2 and 20.3; Ca 2.1 and 2.6; Sm 6.4 and 8.8; Po 14.0 and 23.9.

Strain 6. Less the offset, the relaxed stress is 0.063 -0.173 0.078 -0.093 0.029 0.534 GPa, and the opposite strain's -0.092 0.142 -0.115 0.083 -0.032 -0.524. Half their difference is 0.078 -0.157 0.097 -0.088 0.030 0.529 GPa. From the first points, with the atoms clamped, it is 0.114 -0.214 0.133 -0.114 0.056 0.614 GPa. The atoms relaxed away from where the strain put them. Taking half the difference between the two signs, the root mean square and the largest shift of each element are, in mÅ: P 7.3 and 13.1; Ca 5.2 and 6.5; Sm 7.8 and 12.1; Po 10.7 and 16.1.

### Checks

The energies give a second estimate of each strain's stiffness, ε·Cε/|ε|², which owes nothing to the stresses. It can be much noisier, since the number of plane waves changes in steps with the cell, and so is only a check against gross errors. The sag is the work done on a cell, by the trapezoid rule, less its rise in energy, as a mean over the two signs. It is near zero if the response is linear, and large if the atoms or electrons fell into another state.

| strain | stiffness from the stresses (GPa) | from the energies (GPa) | mean sag (meV/atom) | largest shift of an atom (mÅ) | largest stress that the fit misses (GPa) |
| --- | --- | --- | --- | --- | --- |
| 1 | 96.3 | 96.4 | -0.001 | 27.9 | 0.001 |
| 2 | 97.7 | 97.5 | 0.001 | 18.8 | 0.001 |
| 3 | 91.1 | 91.0 | 0.001 | 21.8 | 0.000 |
| 4 | 34.6 | 34.6 | 0.002 | 15.1 | 0.001 |
| 5 | 40.4 | 40.2 | 0.003 | 24.3 | 0.001 |
| 6 | 35.3 | 35.3 | 0.000 | 16.3 | 0.000 |

To test the k-mesh, strain 1's relaxed cells were calculated again on a 4×3×3 mesh, without relaxing further. Less the offset, the stress came out, in GPa, as:

```
strain 1          0.9289 0.2864 0.3061 0.0018 0.0751 0.0390
strain 1 reversed -0.9978 -0.2533 -0.3524 -0.0342 -0.1166 -0.0616
```

Divided by the strain's smallest component, 1%, the change in half their difference moves a constant by at most 0.09 GPa.

To test the strain's size, strain 6 was repeated at half of it.

For ε₆ = 0.75%, the points were:

```
point 1
DAV:  15    -0.880971016172E+03   -0.54992E-07   -0.16622E-06  2080   0.857E-03
   1 F= -.88097102E+03 E0= -.88097102E+03  d E =-.865585E-07
  in kB      -1.21056     0.47516    -1.21868    -3.10168     0.59731    -0.25766
  largest force 38.7 meV/Å
point 2
DAV:   9    -0.880961775221E+03   -0.27772E-06   -0.99292E-07  1968   0.101E-02
   1 F= -.88096178E+03 E0= -.88096178E+03  d E =-.115845E-06
  in kB      -1.01305     0.06761    -0.55269    -2.08798     0.11762    -0.25818
  largest force 153.3 meV/Å
point 3
DAV:   8    -0.880971484920E+03    0.56106E-06   -0.97631E-06  3360   0.140E-02
   1 F= -.88097148E+03 E0= -.88097148E+03  d E =-.983439E-07
  in kB      -0.94867     0.07412    -1.00357    -2.61810     0.42380    -0.10427
  largest force 36.7 meV/Å
point 4
DAV:   8    -0.880970597770E+03    0.18060E-06   -0.22873E-06  2248   0.813E-03
   1 F= -.88097060E+03 E0= -.88097060E+03  d E =-.156963E-06
  in kB      -1.07611     0.00920    -0.93447    -2.50683     0.40622    -0.09203
  largest force 57.2 meV/Å
point 5
DAV:  14    -0.880971807066E+03   -0.49549E-08   -0.44503E-08  1768   0.183E-03
   1 F= -.88097181E+03 E0= -.88097181E+03  d E =-.105567E-06
  in kB      -1.03662     0.19869    -1.05117    -2.69629     0.46466    -0.15430
  largest force 8.3 meV/Å
point 6
DAV:  14    -0.880971381692E+03   -0.50568E-08   -0.59635E-08  1728   0.182E-03
   1 F= -.88097138E+03 E0= -.88097138E+03  d E =-.112307E-06
  in kB      -1.02483     0.20821    -1.05841    -2.69608     0.47138    -0.17083
  largest force 37.1 meV/Å
point 7
DAV:  14    -0.880971795703E+03   -0.22192E-08   -0.61386E-08  1760   0.167E-03
   1 F= -.88097180E+03 E0= -.88097180E+03  d E =-.102387E-06
  in kB      -1.02085     0.19654    -1.01171    -2.68364     0.44967    -0.13837
  largest force 13.4 meV/Å
point 8
DAV:  14    -0.880971751205E+03   -0.58208E-08   -0.46938E-08  1616   0.187E-03
   1 F= -.88097175E+03 E0= -.88097175E+03  d E =-.112738E-06
  in kB      -1.01635     0.20039    -1.02665    -2.64518     0.46179    -0.12799
  largest force 19.0 meV/Å
point 9
DAV:  14    -0.880971736852E+03   -0.17899E-08   -0.49347E-08  1632   0.192E-03
   1 F= -.88097174E+03 E0= -.88097174E+03  d E =-.121267E-06
  in kB      -1.00903     0.17040    -1.03140    -2.64978     0.47514    -0.13730
  largest force 22.4 meV/Å
point 10
DAV:  14    -0.880971215748E+03   -0.72396E-08   -0.77190E-08  1792   0.211E-03
   1 F= -.88097122E+03 E0= -.88097122E+03  d E =-.965528E-07
  in kB      -1.01723     0.16149    -1.09332    -2.71948     0.41001    -0.15189
  largest force 42.0 meV/Å
point 11
DAV:  14    -0.880971840348E+03    0.14479E-08   -0.70731E-08  1792   0.205E-03
   1 F= -.88097184E+03 E0= -.88097184E+03  d E =-.109225E-06
  in kB      -1.01291     0.18032    -1.01109    -2.65503     0.45825    -0.13413
  largest force 5.9 meV/Å
point 12
DAV:  14    -0.880971840392E+03   -0.50932E-10   -0.20274E-09  1600   0.340E-04
   1 F= -.88097184E+03 E0= -.88097184E+03  d E =-.109219E-06
  in kB      -1.01271     0.18085    -1.01089    -2.65504     0.45819    -0.13409
  largest force 5.7 meV/Å
```

For ε₆ = −0.75%, the points were:

```
point 1
DAV:  13    -0.880971121720E+03    0.12210E-05   -0.10421E-05  2872   0.116E-02
   1 F= -.88097112E+03 E0= -.88097112E+03  d E =-.754234E-07
  in kB      -0.02439    -1.61887     0.17468     3.03791    -0.53602     0.30605
  largest force 41.4 meV/Å
point 2
DAV:   8    -0.880968862542E+03    0.36330E-06   -0.32667E-06  2584   0.103E-02
   1 F= -.88096886E+03 E0= -.88096886E+03  d E =-.650964E-07
  in kB      -0.31574    -1.11164    -0.45553     2.16261    -0.20851     0.12628
  largest force 75.4 meV/Å
point 3
DAV:   8    -0.880971671483E+03    0.30299E-06   -0.36820E-06  2496   0.116E-02
   1 F= -.88097167E+03 E0= -.88097167E+03  d E =-.721891E-07
  in kB      -0.21266    -1.49923    -0.02132     2.80855    -0.44882     0.22173
  largest force 14.4 meV/Å
point 4
DAV:   7    -0.880971593872E+03    0.86614E-06   -0.21947E-06  2112   0.147E-02
   1 F= -.88097159E+03 E0= -.88097159E+03  d E =-.560219E-07
  in kB      -0.24812    -1.32804    -0.17248     2.53022    -0.35791     0.15472
  largest force 29.5 meV/Å
point 5
DAV:  14    -0.880971277886E+03    0.28667E-08   -0.68974E-08  1784   0.206E-03
   1 F= -.88097128E+03 E0= -.88097128E+03  d E =-.518279E-07
  in kB      -0.23203    -1.30407    -0.02399     2.50967    -0.43425     0.16670
  largest force 45.3 meV/Å
point 6
DAV:  14    -0.880971870650E+03   -0.74433E-08   -0.75213E-08  1792   0.204E-03
   1 F= -.88097187E+03 E0= -.88097187E+03  d E =-.588292E-07
  in kB      -0.23600    -1.38100    -0.07130     2.62252    -0.39896     0.17243
  largest force 9.8 meV/Å
point 7
DAV:  14    -0.880971849202E+03   -0.36671E-08   -0.34403E-08  1600   0.163E-03
   1 F= -.88097185E+03 E0= -.88097185E+03  d E =-.625562E-07
  in kB      -0.24789    -1.38371    -0.04415     2.63492    -0.43021     0.16019
  largest force 18.7 meV/Å
point 8
DAV:  14    -0.880971675679E+03   -0.94587E-08   -0.63725E-08  1632   0.185E-03
   1 F= -.88097168E+03 E0= -.88097168E+03  d E =-.606058E-07
  in kB      -0.21484    -1.39490    -0.08583     2.61084    -0.40319     0.17441
  largest force 25.6 meV/Å
point 9
DAV:  14    -0.880971901788E+03   -0.33542E-08   -0.46754E-08  1624   0.143E-03
   1 F= -.88097190E+03 E0= -.88097190E+03  d E =-.610464E-07
  in kB      -0.24643    -1.37809    -0.06906     2.62686    -0.41205     0.16814
  largest force 3.6 meV/Å
point 10
DAV:  14    -0.880971901801E+03    0.11569E-08   -0.19769E-09  1600   0.396E-04
   1 F= -.88097190E+03 E0= -.88097190E+03  d E =-.610470E-07
  in kB      -0.24654    -1.37824    -0.06926     2.62676    -0.41190     0.16806
  largest force 3.4 meV/Å
```

Less the offset, the relaxed stress is 0.034 -0.086 0.033 -0.046 0.013 0.266 GPa, and the opposite strain's -0.043 0.070 -0.061 0.041 -0.017 -0.263. Half their difference is 0.038 -0.078 0.047 -0.044 0.015 0.264 GPa. Doubled, that is 0.077 -0.156 0.094 -0.087 0.030 0.528 GPa, against the whole strain's 0.078 -0.157 0.097 -0.088 0.030 0.529. The difference has a part of 0.0008 GPa that is common to the three normal stresses, and at most 0.0021 GPa besides. The first is read as noise in the pressure, which any strain would have, and over a normal strain of 1% it is 0.08 GPa in a constant. The second holds noise as well as any curvature, and over the whole strain's smallest component, 1.5%, it is 0.14 GPa.

### The tensor

A least-squares fit of a tensor with the crystal's symmetry to all these stresses has 15 to spare. It leaves at most 0.09 GPa unexplained in a constant, and a standard deviation of 0.06 GPa. With the atoms relaxed it is, in GPa:

```
    96.3     27.0     33.0      1.7      9.6      5.2
    27.0     97.7     29.6      3.5     -7.8    -10.5
    33.0     29.6     91.1    -10.7     -4.9      6.4
     1.7      3.5    -10.7     34.6      7.2     -5.8
     9.6     -7.8     -4.9      7.2     40.4      2.0
     5.2    -10.5      6.4     -5.8      2.0     35.3
```

With the atoms clamped it is:

```
   111.9     33.3     40.6      3.5     16.4      7.6
    33.3    114.2     33.2      6.2     -8.1    -14.3
    40.6     33.2    104.5    -11.9     -3.3      8.8
     3.5      6.2    -11.9     39.5      9.1     -7.6
    16.4     -8.1     -3.3      9.1     48.0      3.7
     7.6    -14.3      8.8     -7.6      3.7     40.9
```

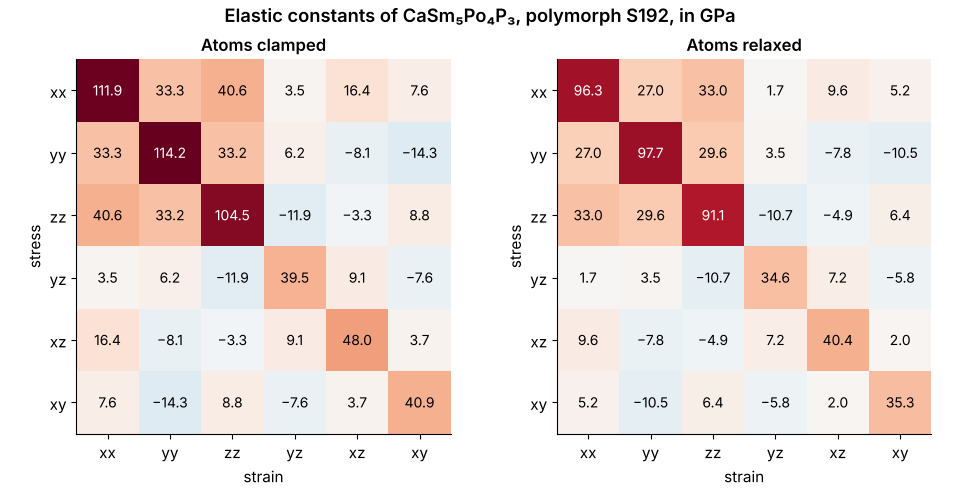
The elastic constants of polymorph S192 in GPa, with the atoms carried along by the strain (left) and after they relax (right). The atoms' own relaxation lowers the six diagonal constants by 12 to 16%.

The error bar of a constant is taken as the root of the summed squares of the fit's scatter, the change with the mesh and the change with the size of the strain, which is √(0.06² + 0.09² + 0.14²) = 0.17 GPa. A constant with an index of 1, 2 or 3 also has the noise in the pressure, which makes √(0.17² + 0.08²) = 0.19 GPa. It covers those alone, as far as the runs here test them. It leaves out the cutoff, the Fourier grids, the limit on forces, the stress left in the unstrained cell, the functional's error and the effect of temperature.

A crystal is mechanically stable if every strain costs energy, which needs all six eigenvalues to be positive in Kelvin's form, where each shear's row and column is multiplied by √2. They are 47.8, 51.2, 53.5, 97.5, 100.6 and 155.2 GPa. It is mechanically stable, since the tensor's least eigenvalue is 47.8 GPa, for a strain in the proportions ε₁ = −0.08, ε₂ = −0.55, ε₃ = 0.68, ε₄ = 1, ε₅ = −0.41, ε₆ = −0.27. This tests uniform strains only. The atoms relax within each strained cell's own size and symmetry, so an unstable vibration need not show.

In 1 of the 15 cells the relaxation stopped above the limit on forces, at up to 7 meV/Å.

### A polycrystal's moduli

The compliance is the tensor's inverse. In 1/TPa it is:

```
   13.08    -2.87    -4.01    -1.14    -3.85    -2.01
   -2.87    12.89    -3.55    -2.13     2.89     4.39
   -4.01    -3.55    14.34     4.31     1.37    -2.45
   -1.14    -2.13     4.31    32.38    -5.57     4.40
   -3.85     2.89     1.37    -5.57    27.46    -1.30
   -2.01     4.39    -2.45     4.40    -1.30    31.21
```

Voigt's bound gives every grain the same strain. With A = C₁₁ + C₂₂ + C₃₃ = 285.0, B = C₁₂ + C₁₃ + C₂₃ = 89.6 and D = C₄₄ + C₅₅ + C₆₆ = 110.3 GPa, the bulk modulus is (A + 2B)/9 = 51.6 GPa and the shear modulus (A − B + 3D)/15 = 35.1 GPa. Reuss's bound gives every grain the same stress. The same sums of the compliance are A′ = 40.31, B′ = -10.44 and D′ = 91.04 per TPa, so the bulk modulus is 1/(A′ + 2B′) = 51.4 GPa and the shear modulus 15/(4A′ − 4B′ + 3D′) = 31.5 GPa.

Hill's means of the two bounds are K = 51.5 GPa and G = 33.3 GPa. Young's modulus is then 9KG/(3K + G) = 82.2 GPa, and Poisson's ratio (3K − 2G)/(6K + 2G) = 0.234. The universal index of anisotropy comes from the ratios of the bounds, as 5 × 35.083/31.505 + 51.582/51.447 − 6 = 0.57, where an isotropic solid has 0.

Pugh's ratio K/G is 1.55. The larger it is, the more easily the crystal shears for its resistance to compression.

### How it depends on direction

Written with four indices, C_ijkl is the entry of Voigt's matrix, and S_ijkl is that of the compliance above, halved for each of its two pairs of indices that is a shear. Along a unit vector n, Young's modulus is 1/(S_ijkl n_i n_j n_k n_l), and the linear compressibility, by which a pressure shortens that direction, is S_ijkk n_i n_j. The shear modulus and Poisson's ratio also depend on a second direction at right angles, so the table has their ranges. The squares of the three sound speeds are the eigenvalues of C_ijkl n_j n_l over the density. The directions are those of the conventional cell.

| direction | Young's modulus (GPa) | linear compressibility (1/TPa) | shear modulus (GPa) | Poisson's ratio | sound speeds (km/s) |
| --- | --- | --- | --- | --- | --- |
| [1 0 0] | 76.4 | 6.20 | 31.6 to 37.0 | 0.20 to 0.32 | 2.21, 2.35, 3.73 |
| [0 1 0] | 92.1 | 6.46 | 25.9 to 30.2 | 0.09 to 0.31 | 1.91, 2.14, 3.92 |
| [0 0 1] | 70.2 | 6.77 | 27.6 to 41.7 | 0.17 to 0.35 | 2.02, 2.46, 3.66 |
| [1 1 0] | 65.3 | 6.38 | 37.3 to 39.3 | 0.26 to 0.32 | 2.42, 2.45, 3.49 |
| [1 −1 0] | 84.4 | 6.36 | 25.4 to 37.0 | 0.11 to 0.35 | 1.90, 2.35, 3.82 |
| [1 0 1] | 82.0 | 6.79 | 25.0 to 38.3 | 0.10 to 0.34 | 1.88, 2.38, 3.79 |
| [1 0 −1] | 80.8 | 6.41 | 25.8 to 36.3 | 0.10 to 0.38 | 1.91, 2.31, 3.86 |
| [0 1 1] | 69.4 | 7.09 | 29.5 to 35.9 | 0.19 to 0.32 | 2.15, 2.29, 3.61 |
| [0 1 −1] | 75.9 | 6.20 | 29.0 to 38.3 | 0.20 to 0.33 | 2.14, 2.36, 3.75 |
| [1 1 1] | 69.8 | 7.15 | 26.1 to 44.9 | 0.12 to 0.38 | 1.95, 2.55, 3.57 |
| [1 1 −1] | 107.9 | 6.03 | 25.3 to 27.4 | 0.12 to 0.23 | 1.91, 1.99, 4.11 |
| [1 −1 1] | 68.6 | 6.32 | 33.7 to 40.5 | 0.27 to 0.30 | 2.30, 2.50, 3.54 |
| [1 −1 −1] | 75.9 | 6.73 | 25.4 to 39.2 | 0.09 to 0.40 | 1.90, 2.42, 3.72 |

Over all directions, given as Cartesian unit vectors, Young's modulus runs from 61.4 GPa along (-0.02, 0.37, 0.93) to 116.1 GPa along (-0.41, -0.47, 0.78), and the linear compressibility runs from 5.97 per TPa along (0.58, 0.61, -0.54) to 7.19 per TPa along (0.15, 0.57, 0.81). The shear modulus runs from 24.0 to 50.3 GPa, and Poisson's ratio from 0.08 to 0.48.

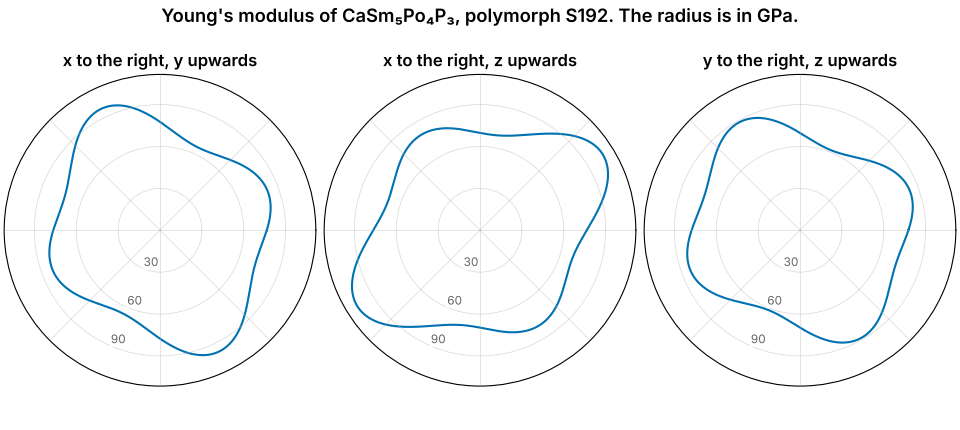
Young's modulus of polymorph S192 along each direction in the three Cartesian planes. An isotropic solid would give three equal circles. Over all directions, in these planes or not, it runs from 61.4 to 116.1 GPa.

### Sound and the Debye temperature

With the standard atomic masses, or that of one of its longest-lived isotopes for an element that has none, the cell's 3441.46 u in 808.47 Å³ make a density ρ of 7.068 g/cm³. In a polycrystal the longitudinal speed is √((K + 4G/3)/ρ) = 3.684 km/s and the transverse √(G/ρ) = 2.170 km/s. With these as v_l and v_t, Debye's mean speed is v = [(2/v_t³ + 1/v_l³)/3]^(−1/3) = 2.405 km/s. Averaging the single crystal's own 1/v³ over directions gives 2.378 km/s instead. With 26 atoms in the cell, Debye's wave number is k_D = (6π² N/V)^(1/3) = 1.2395 per Å, and the Debye temperature is ħ k_D v/k_B = 228 K. It governs the lattice's heat capacity at low temperatures, and ignores the optical branches.

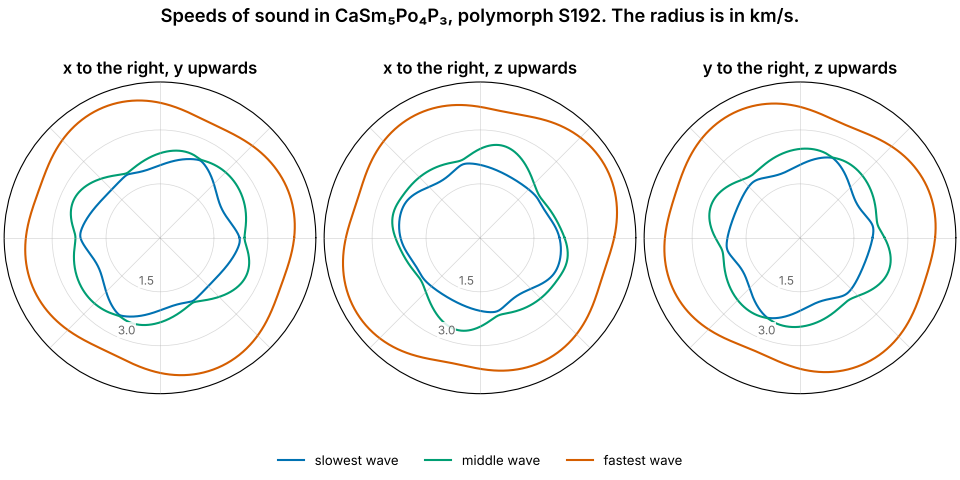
The phase speeds of the three sound waves of polymorph S192 along each direction in the three Cartesian planes. In these planes the slowest falls to 1.84 km/s, and the fastest reaches 4.01 km/s.

For error bars, the working above was repeated on 1,000 tensors. In each, every independent constant was shifted by a Gaussian draw with a standard deviation of 0.17 GPa. The noise in the pressure, 0.08 GPa, was drawn once for all the constants whose indices are both at most 3, and separately for each that has one such index. Half the range that holds the middle 68% of the results gives K = 51.5 ± 0.1 GPa, G = 33.3 ± 0.1 GPa, a Young's modulus of 82.2 ± 0.2 GPa, a Poisson's ratio of 0.234 ± 0.001, a longitudinal speed of 3.684 ± 0.003 km/s, a transverse speed of 2.170 ± 0.002 km/s and a Debye temperature of 227.7 ± 0.2 K. These leave out the uncertainty of Hill's mean itself, which the bounds put within ±0.1 GPa for K and ±1.8 GPa for G.

### Films

A film that is held to a substrate has an equal strain e in its plane and no stress on its faces. Its energy per volume is M e², where M is the plane's biaxial modulus, and its strain along the normal is proportional to e. The tensor gives these for the low-index planes:

| plane | biaxial modulus (GPa) | normal strain over e | energy at a misfit of 2% (meV/atom) |
| --- | --- | --- | --- |
| (1 0 0) | 106.3 | -0.59 | 8.3 |
| (0 1 0) | 105.0 | -0.64 | 8.1 |
| (0 0 1) | 99.9 | -0.73 | 7.8 |
| (1 1 0) | 96.1 | -0.74 | 7.5 |
| (1 0 1) | 133.2 | -0.30 | 10.3 |
| (1 0 −1) | 102.0 | -0.64 | 7.9 |
| (1 −1 0) | 102.9 | -0.67 | 8.0 |
| (0 1 1) | 109.4 | -0.66 | 8.5 |
| (0 1 −1) | 103.7 | -0.62 | 8.1 |
| (1 1 1) | 109.3 | -0.62 | 8.5 |
| (1 1 −1) | 104.2 | -0.60 | 8.1 |
| (1 −1 1) | 102.5 | -0.67 | 8.0 |
| (1 −1 −1) | 98.9 | -0.71 | 7.7 |

### How far to trust it

These are the constants of a perfect crystal at 0 K without vibrations. Warming usually softens a crystal, and pores soften a polycrystal much more. No error bar here covers the functional's own error. The cell has no centre of inversion, so a strain may polarise it. These constants are at zero electric field, and the sound speeds leave out the stiffening that such a polarisation would bring.

## Ideal strength of CaSm5Po4P3, polymorph S192

The ideal strength is the highest stress that a perfect crystal bears before it gives way. A real one fails at its flaws far sooner, but the ideal strength sets the limit, and shows which bonds go first and whether shear or tension is the easier way to fail.

The settings and the unstrained structure are those of the elastic constants: VASP with plane waves up to 600 eV and r²SCAN+rVV10, in a cell of 26 atoms with a 3×2×2 k-mesh. There is no spin polarisation or spin–orbit coupling. The 4f electrons of Sm are frozen in the core, as in the trivalent ion, so any moment of theirs, its coupling to strain and any change of valence are left out. A load is applied in steps, each to the last one's relaxed cell. One strain is imposed, and the other five and the atoms relax until those stresses match the unstrained cell's, to forces under 10 meV/Å, or 20 after eight points. A relaxation starts from a guess in the open learned potential PET-MAD, where that stays near the start. That guess could break a bond too soon, so where the stress falls by over 3% straight after its highest, the step is done again without it. A load ends once its stress has fallen by about 2% from its highest, or after twelve steps, or at a step that doesn't settle. So only the first peak is found, which may be a slip or a change of structure rather than a fracture. The first pull is across the most widely spaced planes. The shear slides the most widely spaced planes along their shortest repeat, in one sense only. The cell keeps whatever symmetry the load leaves it, so a weaker way of failing that breaks that symmetry, or needs a larger cell, would be missed. The numbers of k-points and of points in the Fourier grids stay as they were, so along a stretch the k-mesh gets finer and the grids coarser.

For each point the listings have VASP's last cycle, its energy in eV and its stress, and then the largest force. The stress is in kbar, in the order xx, yy, zz, xy, yz, zx, and is positive in compression. In the tables it is multiplied by −0.1 and resolved on the load. It is the true stress, and the strain is the engineering one. Normal stresses first have the finite basis's offset taken off, which is 0.068 GPa, with tension positive, times the unstrained volume over the cell's own. The unstrained cell keeps a stress of -0.001 -0.005 -0.011 -0.002 -0.003 0.002 GPa, with tension positive and in the order xx, yy, zz, yz, xz, xy. Indices are the conventional cell's, and Cartesian directions refer to the frame that has x along a and y in the plane of a and b. The unstrained cell's last point was:

```
DAV:  14    -0.880976870912E+03    0.26193E-09   -0.11798E-09  1560   0.305E-04
   1 F= -.88097687E+03 E0= -.88097687E+03  d E =-.700903E-07
  in kB      -0.66182    -0.62248    -0.56305    -0.01565     0.02064     0.02609
```

Gaps are followed on the k-mesh alone, whose points are in the calculated cell's reciprocal vectors, so the true one may be smaller.

The levels, in eV, are:

```
on the mesh  k = 0.0000 0.0000 0.0000  highest filled 3.1068  lowest empty 3.3021
```

The gap is 3.3021 − 3.1068 = 0.1953 eV.

### The pull across (0 0 1)

In Cartesian axes the pull is along (0.00, 0.00, 1.00). Each step adds a strain of 3% to the last cell. Step 5, where the stress falls, started without a guess.

Step 1:

```
point 1
DAV:  14    -0.879585305730E+03    0.61914E-06   -0.17320E-06  2096   0.113E-02
   1 F= -.87958531E+03 E0= -.87958530E+03  d E =-.445883E-05
  in kB     -10.78307    -1.38386   -22.48481    -1.86725     2.71349    -2.91118
  largest force 2154.2 meV/Å
point 2
DAV:  10    -0.880371812798E+03    0.10318E-05   -0.65170E-06  2728   0.122E-02
   1 F= -.88037181E+03 E0= -.88037181E+03  d E =-.322109E-08
  in kB      -8.35890    -2.94247   -21.92516    -0.45744     0.97565    -1.80167
  largest force 988.7 meV/Å
point 3
DAV:  10    -0.880742936280E+03    0.10468E-06   -0.44583E-06  2744   0.120E-02
   1 F= -.88074294E+03 E0= -.88074293E+03  d E =-.538253E-05
  in kB       0.81741     1.34920   -20.15249    -1.13450     1.38411     0.73932
  largest force 486.0 meV/Å
point 4
DAV:  10    -0.880769346009E+03    0.78927E-06   -0.61455E-06  2784   0.135E-02
   1 F= -.88076935E+03 E0= -.88076934E+03  d E =-.850373E-05
  in kB      -3.45790    -2.69441   -20.93755     1.61437    -1.83018    -2.15547
  largest force 437.2 meV/Å
point 5
DAV:  10    -0.880744506861E+03    0.97248E-06   -0.21560E-06  2192   0.129E-02
   1 F= -.88074451E+03 E0= -.88074447E+03  d E =-.712965E-04
  in kB       1.85288    -2.59272   -21.16340     1.07837     0.94715    -0.35893
  largest force 397.7 meV/Å
point 6
DAV:  10    -0.880803166794E+03    0.46326E-07   -0.21896E-06  2072   0.142E-02
   1 F= -.88080317E+03 E0= -.88080316E+03  d E =-.870190E-05
  in kB      -2.36942    -1.76691   -20.94810     1.00128    -0.92177    -1.16104
  largest force 217.2 meV/Å
point 7
DAV:  10    -0.880822390505E+03    0.42635E-06   -0.74392E-07  1944   0.859E-03
   1 F= -.88082239E+03 E0= -.88082238E+03  d E =-.146251E-04
  in kB      -0.12571    -0.08661   -20.53240     0.06678    -0.10598    -0.26977
  largest force 89.2 meV/Å
point 8
DAV:   8    -0.880812009985E+03   -0.38860E-06   -0.90653E-06  3056   0.227E-02
   1 F= -.88081201E+03 E0= -.88081200E+03  d E =-.135291E-04
  in kB      -0.11001    -1.26959   -20.41197    -0.20424     0.30210     0.57922
  largest force 169.1 meV/Å
point 9
DAV:   8    -0.880823996352E+03    0.15313E-06   -0.68674E-06  2832   0.194E-02
   1 F= -.88082400E+03 E0= -.88082399E+03  d E =-.108536E-04
  in kB      -0.86820    -0.77463   -21.00626    -0.00242    -0.00544     0.01248
  largest force 34.6 meV/Å
point 10
DAV:   8    -0.880823224889E+03   -0.24951E-06   -0.10470E-06  1984   0.109E-02
   1 F= -.88082322E+03 E0= -.88082322E+03  d E =-.757144E-05
  in kB      -0.68108    -0.91587   -20.95779    -0.06535     0.35263     0.34199
  largest force 56.4 meV/Å
point 11
DAV:   8    -0.880824435094E+03   -0.79817E-06   -0.12892E-06  1984   0.114E-02
   1 F= -.88082444E+03 E0= -.88082443E+03  d E =-.118584E-04
  in kB      -0.64240    -0.60564   -20.82452     0.00551    -0.04849    -0.02674
  largest force 15.3 meV/Å
```

The last point's cell, positions and forces are:

```
  volume of cell :      820.14
      direct lattice vectors                 reciprocal lattice vectors
     7.391215477 -0.017108862  0.006183230     0.135380532  0.036930998  0.000834861
     2.566830435 -9.408382939 -0.045398325    -0.000245634 -0.106352062 -0.000651468
     0.053087553  0.072165036-11.800941864     0.000071879  0.000428488 -0.084736055

 POSITION                                       TOTAL-FORCE (eV/Angst)
 -----------------------------------------------------------------------------------
      5.53332     -4.86983     -3.68525         0.002947      0.002262      0.002705
      5.64155     -1.17745     -5.50863        -0.001786     -0.001370      0.000590
      8.16259     -6.27489     -7.34246         0.005783     -0.000903      0.000189
      6.88150     -5.58452    -11.39683        -0.001956      0.005959      0.009927
      1.89981     -2.99228     -4.62043         0.003858     -0.001334     -0.004236
      4.40100     -4.31071     -8.08394        -0.001187      0.001081     -0.003721
      6.83341     -3.83454     -6.20022        -0.005212     -0.000553      0.001818
      3.16907     -5.50515     -5.57432        -0.004123      0.000409     -0.003133
      5.62212     -3.14867    -10.40858         0.003115     -0.002952      0.001122
      4.53037     -6.20174     -1.44502        -0.001468     -0.005817      0.002145
      9.16909     -8.86811     -7.67753        -0.000532      0.004786      0.004761
      7.88761     -4.36840     -2.33211         0.003277     -0.001762      0.002772
      3.30680     -1.86969     -6.93136         0.001795     -0.001478     -0.006925
      4.35200     -2.37986     -3.22007         0.013772     -0.003410      0.005641
      7.96295     -8.18423     -0.38196         0.000771      0.000244      0.000925
      0.56357     -0.56403     -3.98159        -0.006350      0.005970     -0.003407
      1.95340     -5.01619     -9.52970        -0.003927      0.001487     -0.008980
      5.82591     -6.70672     -8.80335        -0.004591      0.000394     -0.001327
      3.28182     -7.74426    -10.53212         0.000972      0.002099      0.001509
      3.00875     -3.57189     -0.42683         0.002737      0.002012      0.002957
      4.23655     -0.30034     -9.64258         0.000047     -0.001348     -0.002575
      5.56864     -9.09073     -2.11410        -0.000988     -0.007089      0.000016
      0.72644     -2.16587     -8.81765        -0.004996      0.000327     -0.000477
      9.25083     -7.10718     -3.08297        -0.000453      0.002397     -0.002278
      4.63092     -8.30981     -6.26006        -0.001241      0.001887      0.000498
      6.80745     -1.59818     -1.16997        -0.000266     -0.003299     -0.000515
 -----------------------------------------------------------------------------------
    total drift:                               -0.007004      0.000257     -0.003201
```

The levels, in eV, are:

```
on the mesh  k = 0.0000 0.0000 0.0000  highest filled 3.0902  lowest empty 3.2305
```

The gap is 3.2305 − 3.0902 = 0.1403 eV.

Step 2:

```
point 1
DAV:  11    -0.878764978170E+03    0.51667E-06   -0.55541E-06  2720   0.112E-02
   1 F= -.87876498E+03 E0= -.87876468E+03  d E =-.594064E-03
  in kB      -2.25189     2.97500   -37.24583    -0.33023    -1.55467    -1.23136
  largest force 2266.4 meV/Å
point 2
DAV:  10    -0.879631883512E+03   -0.11997E-06   -0.11858E-06  2008   0.868E-03
   1 F= -.87963188E+03 E0= -.87963184E+03  d E =-.835800E-04
  in kB      -3.37372     0.74209   -39.59710    -0.75199    -1.28519    -2.31216
  largest force 1279.9 meV/Å
point 3
DAV:  10    -0.880106053696E+03   -0.18136E-06   -0.50802E-06  2648   0.116E-02
   1 F= -.88010605E+03 E0= -.88010592E+03  d E =-.262073E-03
  in kB      -1.20801    -0.71633   -40.26968    -0.31135    -0.01654    -0.08223
  largest force 699.6 meV/Å
point 4
DAV:  10    -0.880292649165E+03   -0.12654E-06   -0.23669E-06  2320   0.109E-02
   1 F= -.88029265E+03 E0= -.88029241E+03  d E =-.482921E-03
  in kB      -2.20288    -0.64825   -40.49150    -0.64375    -0.32767    -1.00319
  largest force 247.7 meV/Å
point 5
DAV:  10    -0.880328905726E+03    0.12827E-05   -0.10799E-05  3256   0.168E-02
   1 F= -.88032891E+03 E0= -.88032839E+03  d E =-.104093E-02
  in kB       2.61257    -2.37681   -39.68619     1.11917     0.96606     2.42757
  largest force 320.0 meV/Å
point 6
DAV:  10    -0.880227824912E+03   -0.64385E-06   -0.75618E-06  2840   0.167E-02
   1 F= -.88022782E+03 E0= -.88022774E+03  d E =-.176144E-03
  in kB      -2.71973    -0.06817   -39.17043     1.12949    -0.88413     0.00838
  largest force 516.9 meV/Å
point 7
DAV:  10    -0.880361257570E+03    0.32711E-06   -0.60657E-06  2760   0.152E-02
   1 F= -.88036126E+03 E0= -.88036096E+03  d E =-.587478E-03
  in kB      -1.54015    -0.72034   -40.18490    -0.66041     0.27492    -0.66377
  largest force 152.4 meV/Å
point 8
DAV:  10    -0.880359368392E+03    0.43060E-06   -0.90559E-07  1984   0.945E-03
   1 F= -.88035937E+03 E0= -.88035913E+03  d E =-.485125E-03
  in kB       0.13501    -0.02697   -39.43358     0.13369    -0.22154     0.11079
  largest force 243.2 meV/Å
point 9
DAV:   8    -0.880368241768E+03    0.99170E-06   -0.31388E-06  2352   0.156E-02
   1 F= -.88036824E+03 E0= -.88036796E+03  d E =-.555285E-03
  in kB      -0.63369    -0.95512   -39.69529     0.01589     0.04846     0.11520
  largest force 50.0 meV/Å
point 10
DAV:   8    -0.880366912537E+03    0.94369E-07   -0.25515E-06  2240   0.123E-02
   1 F= -.88036691E+03 E0= -.88036669E+03  d E =-.446314E-03
  in kB      -0.62305    -0.52992   -39.97301     0.02462     0.39796    -0.00387
  largest force 121.2 meV/Å
point 11
DAV:   8    -0.880369381407E+03   -0.11623E-06   -0.16924E-06  2192   0.108E-02
   1 F= -.88036938E+03 E0= -.88036912E+03  d E =-.527942E-03
  in kB      -0.58665    -0.65408   -39.69293    -0.06695     0.08633     0.11096
  largest force 18.4 meV/Å
point 12
DAV:   8    -0.880369783329E+03    0.98589E-07   -0.23099E-06  2296   0.958E-03
   1 F= -.88036978E+03 E0= -.88036955E+03  d E =-.467546E-03
  in kB      -0.55919    -0.65925   -39.68433     0.08316     0.13535     0.00175
  largest force 26.8 meV/Å
point 13
DAV:   8    -0.880369775881E+03    0.86563E-06   -0.79859E-07  1976   0.892E-03
   1 F= -.88036978E+03 E0= -.88036955E+03  d E =-.450487E-03
  in kB      -0.88889    -0.68560   -39.86030    -0.06329     0.07178     0.18411
  largest force 29.9 meV/Å
point 14
DAV:   8    -0.880370017098E+03   -0.97076E-06   -0.93332E-07  1920   0.994E-03
   1 F= -.88037002E+03 E0= -.88036978E+03  d E =-.477254E-03
  in kB      -0.56614    -0.57313   -39.64951     0.01490     0.12582     0.03028
  largest force 11.2 meV/Å
```

The last point's cell, positions and forces are:

```
  volume of cell :      832.34
      direct lattice vectors                 reciprocal lattice vectors
     7.338143380 -0.038636477  0.011708043     0.136471216  0.037612418  0.000671226
     2.575878302 -9.345198094 -0.056242132    -0.000563404 -0.107159082 -0.000505074
     0.044056726  0.057057175-12.154680548     0.000134063  0.000532077 -0.082269849

 POSITION                                       TOTAL-FORCE (eV/Angst)
 -----------------------------------------------------------------------------------
      5.50469     -4.85996     -3.77737        -0.000011     -0.000572     -0.000839
      5.60275     -1.19334     -5.67865         0.004110      0.003486     -0.006409
      8.12615     -6.25970     -7.59250        -0.000699      0.000728     -0.000679
      6.82868     -5.58385    -11.70440        -0.001200     -0.002887     -0.004563
      1.88923     -2.97952     -4.77418        -0.000865     -0.002400     -0.002572
      4.38010     -4.29605     -8.34188        -0.001229      0.002859      0.001622
      6.78582     -3.85511     -6.37786        -0.005127     -0.000919      0.003360
      3.13187     -5.50017     -5.73942        -0.003420      0.000200     -0.001214
      5.58925     -3.14951    -10.73341         0.006116     -0.004396     -0.002800
      4.52496     -6.15223     -1.47823        -0.000258      0.001777      0.003770
      9.13352     -8.85168     -7.90833         0.000427      0.000410     -0.006207
      7.86388     -4.32976     -2.44543         0.002344     -0.001566      0.001909
      3.28567     -1.88721     -7.14134        -0.001453      0.001020      0.008991
      4.32704     -2.36640     -3.35196        -0.004344     -0.008324      0.006127
      7.91689     -8.14788     -0.37099        -0.000446     -0.000743     -0.002400
      0.56156     -0.53792     -4.12191        -0.000690      0.000530      0.002041
      1.95730     -4.99728     -9.81739        -0.001298      0.004585     -0.000233
      5.79187     -6.68777     -9.08070         0.000218      0.002539     -0.001381
      3.26919     -7.71863    -10.84995        -0.000238     -0.001465      0.000943
      2.99478     -3.54839     -0.44379         0.000884     -0.000213      0.001403
      4.20802     -0.32594     -9.90303        -0.000230     -0.001237      0.000940
      5.54753     -9.04438     -2.18146         0.003439      0.005648     -0.003716
      0.71304     -2.17420     -9.05275         0.000291      0.001511      0.000676
      9.20640     -7.08478     -3.12286         0.004822      0.000517      0.000779
      4.62772     -8.25999     -6.46200        -0.001289      0.000648     -0.000111
      6.74604     -1.60462     -1.24249         0.000146     -0.001736      0.000561
 -----------------------------------------------------------------------------------
    total drift:                               -0.007857     -0.003860     -0.000689
```

The levels, in eV, are:

```
on the mesh  k = 0.0000 0.0000 0.0000  highest filled 3.0882  lowest empty 3.1682
```

The gap is 3.1682 − 3.0882 = 0.0800 eV.

Step 3:

```
point 1
DAV:  11    -0.878166193201E+03    0.16533E-06   -0.94157E-06  2888   0.125E-02
   1 F= -.87816619E+03 E0= -.87816593E+03  d E =-.516910E-03
  in kB      -4.80016     0.76991   -53.61682     0.67761    -2.21388     0.77652
  largest force 2212.6 meV/Å
point 2
DAV:  10    -0.878959115148E+03    0.28868E-06   -0.88157E-07  1984   0.806E-03
   1 F= -.87895912E+03 E0= -.87895906E+03  d E =-.113493E-03
  in kB      -4.77298     0.35538   -55.27597    -0.26643    -1.79373    -0.91547
  largest force 1253.9 meV/Å
point 3
DAV:  10    -0.879412260421E+03    0.17222E-07   -0.71066E-06  2848   0.124E-02
   1 F= -.87941226E+03 E0= -.87941203E+03  d E =-.470737E-03
  in kB      -2.03631    -0.87230   -55.70162     0.00984    -0.49690     0.64119
  largest force 619.2 meV/Å
point 4
DAV:  10    -0.879568729222E+03    0.55377E-06   -0.30515E-06  2456   0.134E-02
   1 F= -.87956873E+03 E0= -.87956839E+03  d E =-.680394E-03
  in kB      -2.27389     0.42119   -55.87365    -1.22182     0.04018    -0.87141
  largest force 253.1 meV/Å
point 5
DAV:  10    -0.879550346820E+03    0.41138E-07   -0.94171E-06  3200   0.136E-02
   1 F= -.87955035E+03 E0= -.87954961E+03  d E =-.147672E-02
  in kB      -0.37207    -5.15526   -54.37335     2.67626    -1.74886     1.04624
  largest force 552.0 meV/Å
point 6
DAV:  10    -0.879608765282E+03    0.52308E-06   -0.16521E-06  2112   0.106E-02
   1 F= -.87960877E+03 E0= -.87960836E+03  d E =-.813385E-03
  in kB      -0.89292    -0.40757   -55.76675    -0.57024     0.51258     0.16937
  largest force 169.6 meV/Å
point 7
DAV:   9    -0.879630319980E+03    0.12410E-05   -0.44217E-06  2672   0.997E-03
   1 F= -.87963032E+03 E0= -.87962972E+03  d E =-.119510E-02
  in kB      -0.98195    -0.87930   -55.20895     0.11924    -0.06216    -0.03595
  largest force 137.1 meV/Å
point 8
DAV:  11    -0.879613686849E+03    0.45991E-07   -0.20511E-06  2256   0.704E-03
   1 F= -.87961369E+03 E0= -.87961307E+03  d E =-.124265E-02
  in kB       1.29622    -0.45998   -54.79188    -0.04275     0.74824     0.76516
  largest force 260.2 meV/Å
point 9
DAV:  10    -0.879637501502E+03    0.34356E-06   -0.27907E-06  2400   0.103E-02
   1 F= -.87963750E+03 E0= -.87963703E+03  d E =-.943399E-03
  in kB      -1.07852    -0.82836   -55.29920    -0.04543     0.15814    -0.05132
  largest force 54.8 meV/Å
point 10
DAV:  10    -0.879637056648E+03    0.27852E-06   -0.98458E-07  1952   0.111E-02
   1 F= -.87963706E+03 E0= -.87963656E+03  d E =-.996875E-03
  in kB       0.35722    -0.22347   -54.83786    -0.24143     0.46463     0.00695
  largest force 78.8 meV/Å
point 11
DAV:  10    -0.879639087194E+03   -0.58411E-07   -0.10039E-06  1936   0.107E-02
   1 F= -.87963909E+03 E0= -.87963861E+03  d E =-.962337E-03
  in kB      -0.63853    -0.62493   -55.12368    -0.00735     0.24931     0.13685
  largest force 34.5 meV/Å
point 12
DAV:   7    -0.879640151025E+03   -0.65513E-07   -0.10453E-05  3544   0.199E-02
   1 F= -.87964015E+03 E0= -.87963968E+03  d E =-.943942E-03
  in kB      -0.62466    -0.63654   -55.01721    -0.03406     0.22007    -0.05763
  largest force 16.9 meV/Å
point 13
DAV:   8    -0.879637100489E+03    0.32879E-06   -0.24600E-06  2256   0.139E-02
   1 F= -.87963710E+03 E0= -.87963664E+03  d E =-.923066E-03
  in kB      -0.84759    -0.57722   -54.96129    -0.27854    -0.09421     0.05719
  largest force 96.1 meV/Å
point 14
DAV:   8    -0.879640396097E+03   -0.49845E-06   -0.17119E-06  2072   0.129E-02
   1 F= -.87964040E+03 E0= -.87963990E+03  d E =-.984372E-03
  in kB      -0.56406    -0.63047   -55.01924     0.04020     0.24674     0.07024
  largest force 14.7 meV/Å
```

The last point's cell, positions and forces are:

```
  volume of cell :      845.36
      direct lattice vectors                 reciprocal lattice vectors
     7.290843510 -0.058804047  0.004401079     0.137466581  0.038281305  0.000855698
     2.585149760 -9.282123733 -0.046619176    -0.000870457 -0.107973099 -0.000656402
     0.056862905  0.075650367-12.519305195     0.000051567  0.000415526 -0.079873892

 POSITION                                       TOTAL-FORCE (eV/Angst)
 -----------------------------------------------------------------------------------
      5.48432     -4.83399     -3.88155        -0.000929      0.001502      0.001301
      5.58248     -1.18579     -5.86429        -0.003457     -0.000373     -0.002864
      8.10823     -6.22076     -7.83671        -0.000659      0.004255     -0.004397
      6.78567     -5.57583    -11.97836        -0.000957      0.007439      0.003791
      1.88958     -2.94687     -4.94012         0.000535     -0.000091     -0.002713
      4.37544     -4.25876     -8.59867         0.000267      0.002611     -0.004817
      6.74991     -3.84906     -6.57792        -0.000272     -0.001445      0.002038
      3.10264     -5.47859     -5.89407        -0.002325     -0.000828      0.000653
      5.57449     -3.13340    -11.06636         0.006715      0.002962      0.000602
      4.54210     -6.08405     -1.51485         0.000755     -0.001533      0.000252
      9.11557     -8.81055     -8.13743         0.002035      0.002319     -0.001342
      7.87241     -4.25983     -2.62424         0.002965     -0.004974     -0.001215
      3.28206     -1.88090     -7.36658        -0.004796      0.002347      0.012901
      4.32333     -2.33093     -3.50264        -0.008921     -0.004099     -0.001224
      7.87785     -8.11172     -0.33940        -0.000713     -0.002890     -0.004601
      0.57381     -0.48659     -4.27185         0.010101      0.001438     -0.003824
      1.97318     -4.95882    -10.08867        -0.011569     -0.008488      0.002995
      5.77322     -6.64851     -9.34916         0.006074      0.000212      0.003109
      3.27302     -7.67068    -11.15196        -0.001676     -0.001794     -0.001013
      2.97064     -3.53716     -0.45088         0.002110      0.002369      0.001129
      4.19750     -0.33193    -10.17391        -0.001314     -0.001955     -0.000886
      5.53247     -8.98955     -2.23422         0.007263      0.005855     -0.006421
      0.71367     -2.15840     -9.28889        -0.001253     -0.001062     -0.000295
      9.17363     -7.05584     -3.14974         0.003548      0.001690      0.003967
      4.63808     -8.18997     -6.64937        -0.004562     -0.004715     -0.000323
      6.68903     -1.61783     -1.32653         0.001036     -0.000753      0.003199
 -----------------------------------------------------------------------------------
    total drift:                               -0.003815     -0.004405      0.000925
```

The levels, in eV, are:

```
on the mesh  k = 0.0000 0.0000 0.0000  highest filled 3.0592  lowest empty 3.1208
```

The gap is 3.1208 − 3.0592 = 0.0616 eV.

Step 4:

```
point 1
DAV:  12    -0.878600907530E+03   -0.64986E-06   -0.61207E-07  1984   0.714E-03
   1 F= -.87860091E+03 E0= -.87860010E+03  d E =-.161626E-02
  in kB      -9.37846    -9.38977   -76.85097    -0.90923    -1.09058    -1.39568
  largest force 242.5 meV/Å
point 2
DAV:  12    -0.878615830605E+03   -0.79546E-06   -0.60470E-07  1984   0.698E-03
   1 F= -.87861583E+03 E0= -.87861467E+03  d E =-.232973E-02
  in kB       8.64649     6.12069   -61.11223     0.15256    -0.92989     0.46088
  largest force 347.5 meV/Å
point 3
DAV:  10    -0.878499468479E+03   -0.29052E-06   -0.24218E-06  2200   0.106E-02
   1 F= -.87849947E+03 E0= -.87849947E+03  d E =-.394971E-06
  in kB       1.80788     5.73121   -59.88321    -0.16669     5.36576     2.85737
  largest force 783.7 meV/Å
point 4
DAV:  10    -0.878676472511E+03    0.14283E-06   -0.24297E-06  2096   0.129E-02
   1 F= -.87867647E+03 E0= -.87867554E+03  d E =-.187121E-02
  in kB       2.77191     1.47620   -65.01764     0.05876    -0.66785    -0.29138
  largest force 132.1 meV/Å
point 5
DAV:  10    -0.878687191527E+03   -0.54339E-06   -0.13213E-06  2104   0.103E-02
   1 F= -.87868719E+03 E0= -.87868705E+03  d E =-.291501E-03
  in kB      -0.90427    -0.84772   -66.31655     0.29134    -0.35022    -0.23147
  largest force 160.3 meV/Å
point 6
DAV:   9    -0.878656949054E+03   -0.65783E-06   -0.69043E-06  2744   0.122E-02
   1 F= -.87865695E+03 E0= -.87865695E+03  d E =-.203962E-05
  in kB      -1.89325    -1.31950   -65.36613    -0.52549     2.22084     1.22808
  largest force 404.8 meV/Å
point 7
DAV:  10    -0.878697008074E+03    0.32529E-06   -0.83326E-07  1984   0.995E-03
   1 F= -.87869701E+03 E0= -.87869692E+03  d E =-.167390E-03
  in kB      -0.70777    -0.32384   -65.58050    -0.09146     0.26557     0.14664
  largest force 96.6 meV/Å
point 8
DAV:   8    -0.878693372248E+03    0.64789E-06   -0.69822E-06  2896   0.174E-02
   1 F= -.87869337E+03 E0= -.87869333E+03  d E =-.750105E-04
  in kB      -0.93562    -1.19554   -64.85884     0.01327    -0.19752    -0.15766
  largest force 143.4 meV/Å
point 9
DAV:  10    -0.878699518414E+03    0.14217E-06   -0.11447E-06  1968   0.119E-02
   1 F= -.87869952E+03 E0= -.87869946E+03  d E =-.119571E-03
  in kB      -0.64741    -0.42997   -65.34639     0.02745     0.16716     0.04390
  largest force 27.1 meV/Å
point 10
DAV:   9    -0.878700268134E+03    0.71454E-06   -0.13234E-06  1984   0.101E-02
   1 F= -.87870027E+03 E0= -.87870024E+03  d E =-.516736E-04
  in kB      -0.86679    -0.94015   -64.84991     0.09788     0.18968     0.12933
  largest force 41.4 meV/Å
point 11
DAV:   8    -0.878700286742E+03   -0.56453E-06   -0.17589E-06  2056   0.128E-02
   1 F= -.87870029E+03 E0= -.87870028E+03  d E =-.181613E-04
  in kB      -0.48235    -0.31789   -64.32911    -0.13249     0.29010     0.18213
  largest force 72.5 meV/Å
point 12
DAV:   8    -0.878701095556E+03   -0.24456E-06   -0.13040E-06  2040   0.109E-02
   1 F= -.87870110E+03 E0= -.87870108E+03  d E =-.408563E-04
  in kB      -0.62990    -0.50746   -64.66007     0.00526     0.22042     0.09371
  largest force 26.7 meV/Å
point 13
DAV:   7    -0.878701507589E+03    0.15656E-06   -0.29758E-06  2296   0.107E-02
   1 F= -.87870151E+03 E0= -.87870149E+03  d E =-.314169E-04
  in kB      -0.57358    -0.49001   -64.53326    -0.04045     0.28148     0.16248
  largest force 20.2 meV/Å
point 14
DAV:  10    -0.878701024300E+03   -0.15407E-06   -0.81744E-07  1928   0.915E-03
   1 F= -.87870102E+03 E0= -.87870102E+03  d E =-.820122E-05
  in kB      -0.83193    -0.67407   -64.03356     0.04079     0.23448     0.28430
  largest force 53.6 meV/Å
point 15
DAV:   9    -0.878701732280E+03   -0.11441E-05   -0.14505E-06  1984   0.107E-02
   1 F= -.87870173E+03 E0= -.87870172E+03  d E =-.263097E-04
  in kB      -0.54649    -0.52008   -64.41544    -0.03360     0.26637     0.09823
  largest force 13.4 meV/Å
point 16
DAV:   7    -0.878701796795E+03    0.12871E-05   -0.36960E-06  2520   0.108E-02
   1 F= -.87870180E+03 E0= -.87870179E+03  d E =-.150589E-04
  in kB      -0.70582    -0.65283   -64.24165     0.06235     0.21883     0.13490
  largest force 20.2 meV/Å
point 17
DAV:   8    -0.878701531461E+03    0.48879E-06   -0.10114E-06  1920   0.979E-03
   1 F= -.87870153E+03 E0= -.87870153E+03  d E =-.103525E-04
  in kB      -0.66766    -0.70060   -63.98563    -0.07576     0.35845     0.09359
  largest force 30.1 meV/Å
point 18
DAV:   8    -0.878701878976E+03   -0.10331E-05   -0.85623E-07  1952   0.878E-03
   1 F= -.87870188E+03 E0= -.87870187E+03  d E =-.152272E-04
  in kB      -0.59508    -0.52681   -64.20231    -0.02204     0.28689     0.17542
  largest force 5.3 meV/Å
```

The last point's cell, positions and forces are:

```
  volume of cell :      859.80
      direct lattice vectors                 reciprocal lattice vectors
     7.253123061 -0.070515649 -0.035167766     0.138257747  0.038805813  0.001820970
     2.587433816 -9.218205301 -0.007042246    -0.001063810 -0.108778599 -0.001289595
     0.127284412  0.151634639-12.895524838    -0.000376466 -0.000046424 -0.077550543

 POSITION                                       TOTAL-FORCE (eV/Angst)
 -----------------------------------------------------------------------------------
      5.49044     -4.76589     -4.01973         0.002692     -0.001380     -0.001181
      5.60342     -1.13138     -6.08645         0.001962      0.001524      0.000619
      8.12997     -6.13423     -8.07877         0.001273      0.000963     -0.001346
      6.78349     -5.53674    -12.21302        -0.002051      0.000972      0.002073
      1.92675     -2.86906     -5.13350        -0.000305     -0.002395     -0.002038
      4.40663     -4.18219     -8.86158         0.000109     -0.001419     -0.001309
      6.75756     -3.78929     -6.82301        -0.000186      0.003921     -0.001658
      3.11043     -5.41540     -6.03707        -0.000107     -0.000071     -0.000175
      5.58428     -3.09193    -11.38106        -0.003134     -0.002083      0.000859
      4.59405     -5.97448     -1.60389         0.000296     -0.003124      0.000555
      9.13419     -8.71901     -8.37658        -0.000886      0.001293     -0.003305
      7.92975     -4.13964     -2.87081         0.002615     -0.000461     -0.003237
      3.31431     -1.83290     -7.61821        -0.000203      0.002154      0.004881
      4.37063     -2.23799     -3.70768        -0.000812      0.004323     -0.002122
      7.83926     -8.08186     -0.28105         0.000399     -0.001090      0.000216
      0.62767     -0.39118     -4.44620        -0.000230      0.003028     -0.000314
      2.00103     -4.89866    -10.33918         0.000860      0.000328      0.000966
      5.78621     -6.57807     -9.59702        -0.000006     -0.003196      0.001386
      3.30660     -7.59740    -11.40021         0.000789      0.000005      0.000228
      2.93158     -3.55515     -0.43508        -0.000027     -0.000492      0.001675
      4.22298     -0.30211    -10.46890         0.001300     -0.000290      0.000745
      5.51885     -8.92374     -2.26347        -0.001334     -0.000678      0.001028
      0.74819     -2.10481     -9.52457        -0.000160     -0.000842     -0.001573
      9.15265     -7.00178     -3.17750        -0.001712     -0.000251      0.000990
      4.68106     -8.08269     -6.81941        -0.001346     -0.000978      0.001409
      6.64345     -1.63370     -1.43878         0.000203      0.000240      0.000630
 -----------------------------------------------------------------------------------
    total drift:                               -0.000973     -0.001318     -0.003283
```

The levels, in eV, are:

```
on the mesh  k = 0.0000 0.0000 0.0000  highest filled 2.9528  lowest empty 3.0899
```

The gap is 3.0899 − 2.9528 = 0.1371 eV.

Step 5:

```
point 1
DAV:  18    -0.877515393852E+03   -0.62477E-06   -0.82160E-06  2888   0.911E-03
   1 F= -.87751539E+03 E0= -.87751535E+03  d E =-.935299E-04
  in kB      -9.28636    -9.66054   -84.04156    -0.65050    -2.16480    -2.03004
  largest force 231.1 meV/Å
point 2
DAV:  11    -0.877555159202E+03    0.55848E-06   -0.12344E-06  1984   0.858E-03
   1 F= -.87755516E+03 E0= -.87755512E+03  d E =-.739852E-04
  in kB       9.56733     6.34197   -65.02507     0.55618    -0.77073     0.93171
  largest force 377.8 meV/Å
point 3
DAV:  10    -0.877535211379E+03   -0.15447E-06   -0.13929E-06  2048   0.944E-03
   1 F= -.87753521E+03 E0= -.87753521E+03  d E =-.423789E-10
  in kB       2.94075     4.87128   -65.21744    -1.30115     4.25448     2.60252
  largest force 614.3 meV/Å
point 4
DAV:  10    -0.877612414680E+03    0.34175E-07   -0.12516E-06  2000   0.110E-02
   1 F= -.87761241E+03 E0= -.87761241E+03  d E =-.859153E-05
  in kB       3.82806     2.12556   -68.36104     0.37326    -0.63033     0.13733
  largest force 178.4 meV/Å
point 5
DAV:  10    -0.877641425697E+03   -0.45615E-06   -0.68232E-07  1984   0.882E-03
   1 F= -.87764143E+03 E0= -.87764143E+03  d E =-.325192E-06
  in kB       0.54602     0.08558   -69.67844     0.01900    -0.14521     0.00218
  largest force 141.8 meV/Å
point 6
DAV:  11    -0.877623154838E+03    0.51042E-06   -0.13132E-06  2048   0.815E-03
   1 F= -.87762315E+03 E0= -.87762315E+03  d E =-.594219E-11
  in kB      -4.60365    -2.97905   -67.75418    -0.00519     1.93543     0.77206
  largest force 440.4 meV/Å
point 7
DAV:  10    -0.877652407992E+03    0.18726E-06   -0.43628E-06  2648   0.167E-02
   1 F= -.87765241E+03 E0= -.87765241E+03  d E =-.329828E-07
  in kB      -0.50799    -0.42127   -69.30489    -0.06498     0.08530     0.01032
  largest force 58.8 meV/Å
point 8
DAV:  10    -0.877661271159E+03   -0.25807E-06   -0.12017E-06  1984   0.106E-02
   1 F= -.87766127E+03 E0= -.87766127E+03  d E =-.213046E-09
  in kB      -1.60763    -1.25927   -67.87563     0.24987     0.04898    -0.11795
  largest force 76.1 meV/Å
point 9
DAV:   9    -0.877666365728E+03   -0.52722E-06   -0.98494E-06  2920   0.132E-02
   1 F= -.87766637E+03 E0= -.87766637E+03  d E =-.610696E-11
  in kB      -1.33654    -1.45750   -64.99498     0.38694     0.12471     0.16658
  largest force 139.0 meV/Å
point 10
DAV:  10    -0.877638367731E+03   -0.13854E-06   -0.23787E-06  2264   0.122E-02
   1 F= -.87763837E+03 E0= -.87763837E+03  d E =-.918320E-15
  in kB       0.59276     1.50084   -61.94250    -0.59314     1.06071     0.74872
  largest force 274.7 meV/Å
point 11
DAV:  10    -0.877669980914E+03    0.34305E-06   -0.18140E-06  2088   0.109E-02
   1 F= -.87766998E+03 E0= -.87766998E+03  d E =-.129842E-11
  in kB      -0.08196    -0.05651   -64.66902    -0.24751     0.65699     0.63181
  largest force 116.4 meV/Å
point 12
DAV:  10    -0.877672365842E+03   -0.15142E-06   -0.77372E-07  1976   0.852E-03
   1 F= -.87767237E+03 E0= -.87767237E+03  d E =-.524855E-12
  in kB      -0.65755    -0.12741   -64.57590    -0.16754     0.66208     0.12285
  largest force 127.2 meV/Å
point 13
DAV:  10    -0.877666800414E+03   -0.44447E-06   -0.16030E-06  2056   0.106E-02
   1 F= -.87766680E+03 E0= -.87766680E+03  d E =-.101717E-10
  in kB      -1.81028    -1.57902   -63.07718     0.62716     0.09170     0.15878
  largest force 132.4 meV/Å
point 14
DAV:  11    -0.877675734643E+03    0.10521E-06   -0.77235E-07  1976   0.620E-03
   1 F= -.87767573E+03 E0= -.87767573E+03  d E =-.915179E-11
  in kB      -0.58964    -0.49595   -64.44901    -0.05306     0.46548     0.30491
  largest force 41.1 meV/Å
point 15
DAV:  10    -0.877676407436E+03   -0.26698E-06   -0.97934E-07  1936   0.108E-02
   1 F= -.87767641E+03 E0= -.87767641E+03  d E =-.706093E-13
  in kB      -0.51885    -0.56848   -63.32775     0.21085     0.28505     0.31088
  largest force 56.7 meV/Å
point 16
DAV:   9    -0.877676139378E+03   -0.21369E-06   -0.26722E-06  2208   0.101E-02
   1 F= -.87767614E+03 E0= -.87767614E+03  d E =-.171667E-12
  in kB      -0.37038    -0.37691   -62.52814    -0.26410     0.69837     0.36210
  largest force 61.1 meV/Å
point 17
DAV:   9    -0.877677489558E+03   -0.54124E-06   -0.16318E-06  2048   0.901E-03
   1 F= -.87767749E+03 E0= -.87767749E+03  d E =-.596375E-13
  in kB      -0.66154    -0.52744   -63.46698     0.07029     0.42242     0.30506
  largest force 17.5 meV/Å
point 18
DAV:   7    -0.877677827090E+03    0.55553E-06   -0.10845E-05  2992   0.168E-02
   1 F= -.87767783E+03 E0= -.87767783E+03  d E =-.599935E-13
  in kB      -0.78993    -0.65671   -63.30627    -0.10214     0.51541     0.28936
  largest force 24.9 meV/Å
```

The last point's cell, positions and forces are:

```
  volume of cell :      877.59
      direct lattice vectors                 reciprocal lattice vectors
     7.222340827 -0.066399933 -0.113903543     0.138877579  0.038967864  0.003808033
     2.572194948 -9.175942109  0.091031724    -0.001048437 -0.109301927 -0.002761371
     0.270840923  0.333043689-13.285529620    -0.001197851 -0.001083022 -0.075321432

 POSITION                                       TOTAL-FORCE (eV/Angst)
 -----------------------------------------------------------------------------------
      5.54682     -4.61522     -4.23619         0.005817      0.010385     -0.000948
      5.67957     -0.98703     -6.36976         0.000659      0.000361      0.009963
      8.18136     -5.98873     -8.29942        -0.000057     -0.011965      0.002238
      6.83387     -5.43920    -12.41382        -0.002001     -0.002826      0.024670
      2.01429     -2.71290     -5.35716         0.001623      0.006636     -0.005033
      4.46023     -4.06866     -9.07947         0.004283     -0.001858     -0.003838
      6.81553     -3.64506     -7.09778         0.000195     -0.000981      0.002503
      3.17395     -5.27729     -6.18351        -0.001055      0.001876      0.000826
      5.56748     -3.06201    -11.56591        -0.005418     -0.008258      0.008165
      4.70454     -5.79791     -1.79950        -0.008877      0.004792     -0.000653
      9.18589     -8.56776     -8.60224         0.003257      0.010667     -0.014398
      8.03305     -3.94965     -3.16355        -0.001268      0.004882     -0.003445
      3.37613     -1.70937     -7.87035        -0.008542     -0.007930     -0.007660
      4.48126     -2.04512     -3.99686         0.001090     -0.007539      0.004783
      7.74529     -8.11441     -0.12936         0.003170     -0.007466      0.003839
      0.71876     -0.22141     -4.65186         0.000172     -0.002908      0.008789
      2.02457     -4.81011    -10.53647        -0.012576     -0.004180     -0.001923
      5.81884     -6.49180     -9.77136         0.009991      0.012396     -0.019036
      3.34389     -7.51766    -11.51411        -0.001226      0.001193      0.007275
      2.89734     -3.63921     -0.36963         0.002673      0.000632     -0.001015
      4.28487     -0.21484    -10.78751         0.003564      0.000232     -0.003251
      5.51536     -8.83146     -2.26603         0.000278      0.000558     -0.007185
      8.03832     -2.06877     -9.86458        -0.002264      0.001720      0.000738
      9.16386     -6.87307     -3.24452         0.009151     -0.006853     -0.004197
      4.76633     -7.92393     -6.95417        -0.005680     -0.003424      0.006151
      6.65194     -1.57576     -1.66310         0.003041      0.009859     -0.007359
 -----------------------------------------------------------------------------------
    total drift:                                0.001175      0.000740     -0.000188
```

The levels, in eV, are:

```
on the mesh  k = 0.0000 0.0000 0.0000  highest filled 2.6957  lowest empty 2.9960
```

The gap is 2.9960 − 2.6957 = 0.3003 eV.

Step 6:

```
point 1
DAV:  15    -0.876492255590E+03   -0.61496E-06   -0.40174E-06  2472   0.999E-03
   1 F= -.87649226E+03 E0= -.87649226E+03  d E =-.708686E-11
  in kB      -9.13857    -9.59918   -81.56262    -0.65743    -2.43434    -2.13816
  largest force 228.2 meV/Å
point 2
DAV:  12    -0.876551278053E+03   -0.13778E-06   -0.76698E-07  1984   0.846E-03
   1 F= -.87655128E+03 E0= -.87655128E+03  d E =-.103426E-10
  in kB       7.24909     4.41379   -62.75791     0.89416    -1.10458    -0.16920
  largest force 545.4 meV/Å
point 3
DAV:  10    -0.876517224597E+03   -0.99761E-07   -0.25128E-06  2184   0.116E-02
   1 F= -.87651722E+03 E0= -.87651722E+03  d E =-.125880E-12
  in kB       4.27269     2.28730   -60.21138    -0.68792     4.08235     4.22563
  largest force 628.0 meV/Å
point 4
DAV:  10    -0.876610836873E+03   -0.26976E-06   -0.25586E-06  2216   0.111E-02
   1 F= -.87661084E+03 E0= -.87661084E+03  d E =-.140691E-13
  in kB       2.10670     1.07623   -66.35029     0.39663    -0.46507    -0.40592
  largest force 165.7 meV/Å
point 5
DAV:  10    -0.876632348152E+03   -0.82594E-06   -0.12870E-06  1992   0.979E-03
   1 F= -.87663235E+03 E0= -.87663235E+03  d E =-.359754E-14
  in kB      -1.03569    -1.69183   -66.97018     0.28766    -0.73197    -0.48901
  largest force 270.3 meV/Å
point 6
DAV:  10    -0.876656908653E+03   -0.21872E-06   -0.10656E-06  1984   0.856E-03
   1 F= -.87665691E+03 E0= -.87665691E+03  d E =-.112262E-10
  in kB      -1.18443     0.06063   -65.13177    -0.70003     1.12390     0.09337
  largest force 305.0 meV/Å
point 7
DAV:  10    -0.876642489465E+03    0.29820E-06   -0.39910E-06  2544   0.116E-02
   1 F= -.87664249E+03 E0= -.87664249E+03  d E =-.375766E-11
  in kB      -0.83542    -0.72644   -59.23461    -0.98076     0.43982     0.34840
  largest force 530.4 meV/Å
point 8
DAV:  10    -0.876689267274E+03    0.63374E-07   -0.12499E-06  1984   0.104E-02
   1 F= -.87668927E+03 E0= -.87668927E+03  d E =-.164402E-11
  in kB      -0.84858    -0.17213   -63.67481     0.04437     0.38658    -0.09661
  largest force 131.5 meV/Å
point 9
DAV:   9    -0.876715982403E+03    0.56458E-06   -0.19077E-06  2136   0.811E-03
   1 F= -.87671598E+03 E0= -.87671598E+03  d E =-.136615E-11
  in kB      -0.95852    -0.90011   -61.70645     0.35400    -0.17870    -0.41226
  largest force 154.4 meV/Å
point 10
DAV:   9    -0.876755112646E+03   -0.61809E-06   -0.19346E-06  2136   0.982E-03
   1 F= -.87675511E+03 E0= -.87675511E+03  d E =-.900335E-11
  in kB      -0.16871     0.10579   -58.76468    -0.04969    -0.32715    -0.39447
  largest force 130.7 meV/Å
point 11
DAV:  10    -0.876806718844E+03    0.29306E-06   -0.61736E-06  3328   0.143E-02
   1 F= -.87680672E+03 E0= -.87680672E+03  d E =-.237311E-14
  in kB       0.31528     0.69714   -54.96671    -0.13623    -0.33250     0.15317
  largest force 104.5 meV/Å
point 12
DAV:  11    -0.876862454510E+03   -0.49201E-06   -0.32253E-06  2392   0.880E-03
   1 F= -.87686245E+03 E0= -.87686245E+03  d E =-.202189E-29
  in kB      -0.69219    -0.73952   -50.60804     0.37354     0.04271     0.22439
  largest force 161.4 meV/Å
point 13
DAV:  11    -0.876913128264E+03   -0.72951E-06   -0.45087E-06  2656   0.911E-03
   1 F= -.87691313E+03 E0= -.87691313E+03  d E =-.149169E-38
  in kB       0.11781     0.32926   -46.19252     0.05475    -0.12078     1.16157
  largest force 280.7 meV/Å
point 14
DAV:  10    -0.876943820155E+03   -0.65809E-06   -0.42237E-06  2584   0.104E-02
   1 F= -.87694382E+03 E0= -.87694382E+03  d E =-.161593E-38
  in kB       0.18046     1.00110   -42.72376    -0.00211    -1.09153     0.05932
  largest force 285.2 meV/Å
point 15
DAV:  11    -0.876890023952E+03   -0.55622E-06   -0.47130E-06  2552   0.984E-03
   1 F= -.87689002E+03 E0= -.87689002E+03  d E =-.222599E-22
  in kB      -0.32388     1.00666   -35.92665     0.50526     1.03179    -0.61286
  largest force 622.4 meV/Å
point 16
DAV:  10    -0.876980115534E+03    0.12236E-05   -0.10331E-05  3200   0.203E-02
   1 F= -.87698012E+03 E0= -.87698012E+03  d E =-.155629E-40
  in kB      -0.62030    -0.37590   -42.90472    -0.03431     0.33682     0.63120
  largest force 119.3 meV/Å
point 17
DAV:   9    -0.877001874309E+03    0.85254E-06   -0.36937E-06  2464   0.968E-03
   1 F= -.87700187E+03 E0= -.87700187E+03  d E =-.276467E-42
  in kB      -0.86655    -0.74261   -41.55806     0.37567     0.18294     0.36328
  largest force 128.8 meV/Å
point 18
DAV:   9    -0.877028735200E+03    0.85068E-06   -0.90876E-06  2984   0.142E-02
   1 F= -.87702874E+03 E0= -.87702874E+03  d E =-.381138E-54
  in kB      -0.78882     0.08124   -39.65108    -0.42876     0.81593     0.04900
  largest force 160.8 meV/Å
```

The last point's cell, positions and forces are:

```
  volume of cell :      912.99
      direct lattice vectors                 reciprocal lattice vectors
     7.243320171 -0.021528162 -0.286515588     0.138503172  0.038123807  0.008383790
     2.524211078 -9.251410002  0.368297402    -0.000586164 -0.108516894 -0.006664923
     0.598637757  0.838304586-13.701749279    -0.002911979 -0.003714092 -0.073337845

 POSITION                                       TOTAL-FORCE (eV/Angst)
 -----------------------------------------------------------------------------------
      5.78815     -4.24378     -4.54541         0.009399     -0.014111     -0.041414
      5.88717     -0.66441     -6.71632        -0.050207     -0.059077      0.044556
      8.30876     -5.78395     -8.36327        -0.002899      0.009416      0.024028
      6.99623     -5.31630    -12.27668        -0.006827     -0.079594      0.047849
      2.22513     -2.38958     -5.54559         0.032816      0.000119     -0.074734
      4.58978     -3.88115     -9.13173        -0.036778     -0.000804      0.029226
      7.00737     -3.34134     -7.31562        -0.009879      0.009498      0.003994
      3.41098     -4.97795     -6.35533        -0.007277      0.003297      0.013776
      5.64097     -3.00359    -11.62069        -0.059642      0.049627     -0.045569
      4.76966     -5.53686     -2.32376        -0.016966     -0.028527     -0.052594
      9.31897     -8.35895     -8.66924         0.034073     -0.059847      0.099268
      8.27846     -3.54687     -3.49146         0.022251      0.036015     -0.027539
      3.51881     -1.42723     -8.05816         0.039718     -0.022095      0.042432
      4.72489     -1.67442     -4.31247         0.061709      0.040279     -0.008366
      7.91219     -7.71945    -13.21706        -0.010744     -0.055085     -0.076893
      0.93573      0.08641     -4.87307        -0.088445      0.037731      0.004865
      2.07619     -4.70671    -10.37955         0.010411     -0.005626      0.007575
      5.91350     -6.34422     -9.74435        -0.035904      0.005129      0.024378
      3.39243     -7.37006    -11.45420        -0.019238     -0.016390     -0.011751
      3.11551     -3.55426     -0.54223         0.093673      0.128573      0.023728
      4.40308     -0.04547    -10.98448        -0.034650     -0.030144     -0.018559
      5.79680     -8.47753     -2.34047         0.067582      0.019817      0.026701
      8.17190     -1.82490    -10.21208         0.017395     -0.013321      0.002736
      2.10778     -6.41380     -3.69257         0.023861     -0.006331     -0.023188
      4.92295     -7.73571     -6.95634        -0.004685      0.027219     -0.024945
      6.96691     -1.01899     -2.15768        -0.028746      0.024233      0.010439
 -----------------------------------------------------------------------------------
    total drift:                                0.000834      0.003585     -0.005318
```

The levels, in eV, are:

```
on the mesh  k = 0.0000 0.0000 0.0000  highest filled 2.0329  lowest empty 2.7621
```

The gap is 2.7621 − 2.0329 = 0.7292 eV.

The table follows the longest of each kind of bond that the unstrained crystal has, which are the contacts within 1.2 times an atom's nearest distance and under 1 Å longer than the sum of the covalent radii, or else under 1.1 times that sum, counting only a cation's distances to anions. Together, the steps are:

| strain (%) | stress (GPa) | energy (meV/atom) | volume (Å³/atom) | space group | gap on the mesh (eV) | longest Ca–P (Å) | longest Ca–Po (Å) | longest Sm–P (Å) | longest Sm–Po (Å) |
| --- | --- | --- | --- | --- | --- | --- | --- | --- | --- |
| 0.00 | -0.011 | 0.00 | 31.095 | P1 | 0.195 | 3.093 | 3.316 | 3.118 | 3.378 |
| 3.00 | 2.016 | 5.86 | 31.544 | P1 | 0.140 | 3.113 | 3.346 | 3.204 | 3.416 |
| 6.09 | 3.899 | 23.35 | 32.013 | P1 | 0.080 | 3.145 | 3.375 | 3.357 | 3.474 |
| 9.27 | 5.437 | 51.42 | 32.514 | P1 | 0.062 | 3.228 | 3.400 | 3.642 | 3.582 |
| 12.54 | 6.357 | 87.50 | 33.069 | P1 | 0.137 | 3.343 | 3.485 | 4.080 | 3.841 |
| 15.93 | 6.268 | 126.89 | 33.753 | P1 | 0.300 | 3.391 | 3.630 | 4.665 | 4.430 |
| 19.52 | 3.905 | 151.85 | 35.115 | P1 | 0.729 | 3.210 | 3.471 | 5.875 | 5.651 |

At step 6 the atoms were still moving when the relaxation stopped, with a force of 161 meV/Å, so that row is no relaxed state. In the relaxed steps the other five stresses stay within 0.041 GPa of the unstrained cell's. The first step's rise in stress over its strain is 67.6 GPa, where the elastic tensor, calculated separately, gives 69.8 for a very small one. The work of a step is the mean of stress times volume at its two ends, times its logarithmic strain, summed over the components. Up to step 4 that comes to 86.8 meV per atom, against a rise in energy of 87.5.

The highest stress is 6.36 GPa, at step 4, so the peak lies at a strain between 9.3 and 15.9%. If the curve bends downwards, no step rises by more than the one before it, so the peak is at most 2 × 6.357 − 5.437 = 7.28 GPa. The strength is then 6.36 to 7.28 GPa. At step 5 the bond that has stretched most in proportion, which need not be the longest, is Sm–P, from 3.12 Å at rest to 4.67.

### The pull along [0 1 0]

In Cartesian axes the pull is along (-0.26, 0.97, 0.00). Each step adds a strain of 3% to the last cell. Step 4, where the stress falls, started without a guess.

Step 1:

```
point 1
DAV:  19    -0.879829560571E+03    0.28763E-06   -0.78310E-07  1952   0.580E-03
   1 F= -.87982956E+03 E0= -.87982950E+03  d E =-.130151E-03
  in kB      -8.41536   -23.58941    -3.82973     4.61084     0.44362     1.07948
  largest force 1662.3 meV/Å
point 2
DAV:  11    -0.880530713231E+03    0.25015E-07   -0.38895E-06  2512   0.125E-02
   1 F= -.88053071E+03 E0= -.88053071E+03  d E =-.195012E-10
  in kB      -5.05147   -24.54720    -0.45415     6.53435    -0.11514     2.30254
  largest force 680.0 meV/Å
point 3
DAV:  11    -0.880734303961E+03    0.12199E-06   -0.22738E-06  2184   0.101E-02
   1 F= -.88073430E+03 E0= -.88073430E+03  d E =-.678817E-07
  in kB      -2.93997   -23.31299    -0.54289     5.05172     0.93109     0.51950
  largest force 344.7 meV/Å
point 4
DAV:  10    -0.880728499854E+03    0.66766E-06   -0.46527E-06  2672   0.130E-02
   1 F= -.88072850E+03 E0= -.88072850E+03  d E =-.253558E-06
  in kB      -2.61715   -22.89906     1.05268     7.38467    -1.56009    -2.20534
  largest force 405.2 meV/Å
point 5
DAV:  10    -0.880770831366E+03    0.17956E-06   -0.22586E-06  2128   0.121E-02
   1 F= -.88077083E+03 E0= -.88077083E+03  d E =-.770947E-07
  in kB      -2.82076   -23.69896    -0.50945     5.84045     0.23527     0.33691
  largest force 167.6 meV/Å
point 6
DAV:  10    -0.880774503298E+03    0.20655E-06   -0.96773E-07  1952   0.821E-03
   1 F= -.88077450E+03 E0= -.88077450E+03  d E =-.677370E-07
  in kB      -2.19819   -22.81913    -0.57093     6.17960     0.22551     0.10006
  largest force 196.1 meV/Å
point 7
DAV:  10    -0.880756769479E+03    0.15593E-06   -0.94796E-07  1952   0.103E-02
   1 F= -.88075677E+03 E0= -.88075677E+03  d E =-.623154E-06
  in kB      -1.15288   -23.02606    -0.02492     6.18947    -0.34756    -0.40439
  largest force 236.6 meV/Å
point 8
DAV:  10    -0.880784093136E+03    0.95887E-06   -0.18512E-06  2120   0.103E-02
   1 F= -.88078409E+03 E0= -.88078409E+03  d E =-.991923E-07
  in kB      -2.53962   -23.09235    -0.41998     6.20251    -0.09936    -0.05095
  largest force 63.6 meV/Å
point 9
DAV:   8    -0.880781132138E+03   -0.53368E-06   -0.79157E-06  3400   0.239E-02
   1 F= -.88078113E+03 E0= -.88078113E+03  d E =-.311557E-06
  in kB      -1.92023   -23.85913    -1.21077     6.07504     0.58776     0.51608
  largest force 91.6 meV/Å
point 10
DAV:   8    -0.880785704530E+03   -0.77768E-06   -0.48839E-06  2504   0.208E-02
   1 F= -.88078570E+03 E0= -.88078570E+03  d E =-.119636E-06
  in kB      -2.46003   -23.14802    -0.45100     6.14826    -0.06859    -0.01461
  largest force 29.6 meV/Å
point 11
DAV:   7    -0.880785670840E+03   -0.61298E-06   -0.11084E-05  3736   0.188E-02
   1 F= -.88078567E+03 E0= -.88078567E+03  d E =-.173303E-06
  in kB      -2.26512   -23.37337    -0.45960     6.12686     0.06460     0.10202
  largest force 40.9 meV/Å
point 12
DAV:   7    -0.880786090086E+03    0.28050E-06   -0.33720E-06  2368   0.140E-02
   1 F= -.88078609E+03 E0= -.88078609E+03  d E =-.137207E-06
  in kB      -2.37244   -23.19163    -0.48856     6.13150    -0.02763     0.02018
  largest force 13.0 meV/Å
```

The last point's cell, positions and forces are:

```
  volume of cell :      822.93
      direct lattice vectors                 reciprocal lattice vectors
     7.426962080 -0.042458414  0.019849325     0.134848371  0.036068492  0.000890269
     2.611083956 -9.762659427  0.026941433    -0.000582693 -0.102590872 -0.001421013
     0.032982630  0.157263511-11.367255401     0.000234089 -0.000180167 -0.087973796

 POSITION                                       TOTAL-FORCE (eV/Angst)
 -----------------------------------------------------------------------------------
      5.56074     -4.98946     -3.52716        -0.001134      0.000403      0.000504
      5.66997     -1.21921     -5.28382        -0.001854      0.000585      0.002537
      8.19573     -6.47383     -6.97013        -0.002524     -0.002278     -0.002647
      6.91860     -5.74091    -10.94210        -0.001012     -0.002065      0.002994
      1.91582     -3.06304     -4.41263        -0.004872     -0.003518      0.001878
      4.42173     -4.43785     -7.73440        -0.004135      0.004014     -0.000575
      6.87416     -3.91360     -5.94954        -0.005182      0.002103     -0.000227
      3.21170     -5.63824     -5.32350         0.003226     -0.005467     -0.003243
      5.65572     -3.24635     -9.98586         0.005156     -0.003904     -0.003388
      4.58304     -6.47358     -1.38417         0.003907      0.003184     -0.004029
      9.17915     -9.10081     -7.28779         0.005817     -0.010965     -0.001371
      7.93644     -4.55436     -2.19087         0.000501      0.001984     -0.002239
      3.33354     -1.91263     -6.67824        -0.007168      0.009392      0.005386
      4.39357     -2.47247     -3.03161        -0.003722      0.002437     -0.000850
      8.03142     -8.49444     -0.31644        -0.000397      0.000919      0.002371
      0.57520     -0.60595     -3.82364         0.000870     -0.001454      0.001187
      1.93517     -5.13817     -9.13850        -0.002590      0.003019      0.004166
      5.84754     -6.88842     -8.40007         0.002266      0.003664      0.002076
      3.28925     -7.91330    -10.07554         0.003161     -0.003316     -0.001805
      3.06000     -3.78722     -0.38432        -0.001904      0.000303      0.001059
      4.24104     -0.25851     -9.30074         0.001436     -0.001921     -0.000645
      5.62406     -9.43509     -1.96100         0.003196      0.004843     -0.000418
      0.73599     -2.19897     -8.50114        -0.001405      0.002220     -0.001208
      9.29715     -7.37366     -2.96497         0.003257      0.000208      0.002333
      4.64836     -8.60838     -5.96376         0.007016     -0.004874     -0.002437
      6.86478     -1.67809     -1.05346        -0.001907      0.000486     -0.001411
 -----------------------------------------------------------------------------------
    total drift:                               -0.003273     -0.000549     -0.002884
```

The levels, in eV, are:

```
on the mesh  k = 0.0000 0.0000 0.0000  highest filled 3.0389  lowest empty 3.2279
```

The gap is 3.2279 − 3.0389 = 0.1890 eV.

Step 2:

```
point 1
DAV:  14    -0.880194812616E+03   -0.12641E-05   -0.50743E-06  2624   0.898E-03
   1 F= -.88019481E+03 E0= -.88019481E+03  d E =-.957149E-08
  in kB     -10.94350   -48.18658    -8.22233    12.01232    -0.75209     1.31378
  largest force 248.6 meV/Å
point 2
DAV:  11    -0.880182717529E+03    0.10678E-06   -0.71423E-07  1984   0.918E-03
   1 F= -.88018272E+03 E0= -.88018272E+03  d E =-.236948E-06
  in kB       4.97598   -31.96676     4.13998     9.07508     0.73559    -0.65665
  largest force 576.3 meV/Å
point 3
DAV:  10    -0.880240147328E+03   -0.84692E-06   -0.41664E-06  2664   0.184E-02
   1 F= -.88024015E+03 E0= -.88024015E+03  d E =-.480537E-07
  in kB      -6.38087   -44.68505    -3.53494    12.26205    -0.72470     1.15193
  largest force 175.8 meV/Å
point 4
DAV:  10    -0.880263875221E+03    0.13378E-06   -0.11137E-06  2048   0.104E-02
   1 F= -.88026388E+03 E0= -.88026388E+03  d E =-.296965E-07
  in kB      -4.64467   -40.51833    -2.27860     9.99030     0.44683    -0.14568
  largest force 122.6 meV/Å
point 5
DAV:  10    -0.880213546123E+03    0.81160E-06   -0.21094E-06  2216   0.131E-02
   1 F= -.88021355E+03 E0= -.88021355E+03  d E =-.420856E-08
  in kB      -3.32830   -36.10577     0.06842     9.46741     0.01382    -0.53980
  largest force 438.8 meV/Å
point 6
DAV:  10    -0.880268897395E+03    0.10652E-07   -0.12596E-06  2000   0.898E-03
   1 F= -.88026890E+03 E0= -.88026890E+03  d E =-.978268E-07
  in kB      -2.88729   -39.57638     0.03304    10.46666    -0.16341    -0.01729
  largest force 82.1 meV/Å
point 7
DAV:  10    -0.880257883248E+03    0.82735E-07   -0.10256E-06  1952   0.972E-03
   1 F= -.88025788E+03 E0= -.88025788E+03  d E =-.772973E-08
  in kB      -2.30403   -38.44905     0.47418    11.78616    -0.46245     0.61779
  largest force 195.4 meV/Å
point 8
DAV:  10    -0.880270945702E+03   -0.30531E-06   -0.97215E-07  1944   0.100E-02
   1 F= -.88027095E+03 E0= -.88027095E+03  d E =-.489838E-07
  in kB      -3.50313   -39.59678    -0.55492    10.31306     0.02623    -0.01807
  largest force 24.5 meV/Å
point 9
DAV:   8    -0.880270261980E+03    0.98799E-06   -0.13820E-06  1992   0.124E-02
   1 F= -.88027026E+03 E0= -.88027026E+03  d E =-.264699E-07
  in kB      -3.94937   -39.24060    -0.96803    10.40824    -0.00409     0.03854
  largest force 52.6 meV/Å
point 10
DAV:   9    -0.880271298767E+03   -0.95875E-06   -0.91512E-07  1952   0.793E-03
   1 F= -.88027130E+03 E0= -.88027130E+03  d E =-.436273E-07
  in kB      -3.38668   -39.43032    -0.53266    10.40821     0.01731     0.00859
  largest force 12.3 meV/Å
```

The last point's cell, positions and forces are:

```
  volume of cell :      837.95
      direct lattice vectors                 reciprocal lattice vectors
     7.406183678 -0.096145128  0.038339280     0.135486383  0.035989210  0.000603843
     2.672129909-10.060381493  0.046321646    -0.001286854 -0.099748777 -0.001556650
     0.003527765  0.176076932-11.285771644     0.000454984 -0.000287152 -0.088611482

 POSITION                                       TOTAL-FORCE (eV/Angst)
 -----------------------------------------------------------------------------------
      5.55283     -5.11664     -3.48004         0.000601      0.000128     -0.001256
      5.65893     -1.30504     -5.23535         0.002441      0.002150      0.003638
      8.18941     -6.69963     -6.87218        -0.000664      0.001405      0.005604
      6.90825     -5.94923    -10.83869         0.002869     -0.000937     -0.000336
      1.91820     -3.14900     -4.36792         0.003822     -0.000632     -0.000477
      4.42752     -4.59246     -7.65665        -0.002167      0.002126      0.001142
      6.86531     -4.05122     -5.88778        -0.000350      0.002935     -0.001404
      3.22303     -5.78919     -5.26023        -0.000302     -0.000890     -0.000862
      5.66926     -3.41359     -9.91146         0.006520     -0.006217      0.001831
      4.61800     -6.70259     -1.37977         0.004168      0.000748      0.004017
      9.14998     -9.34752     -7.16142        -0.004347      0.009798      0.005664
      7.94569     -4.72677     -2.15783        -0.001975     -0.004847      0.005027
      3.34511     -2.01691     -6.64315         0.001358      0.000892     -0.002320
      4.39771     -2.57108     -2.98247        -0.004196      0.005092     -0.004352
      8.04612     -8.76851     -0.27431         0.002754      0.004080      0.005200
      0.59092     -0.66305     -3.80817         0.002956     -0.002303     -0.000587
      1.93951     -5.29206     -9.05607        -0.011334     -0.003674     -0.003179
      5.83582     -7.08634     -8.29646         0.002442      0.002219     -0.006769
      3.29130     -8.11090     -9.97205        -0.001321     -0.000771      0.002372
      3.10148     -3.97900     -0.37563        -0.005234      0.001351     -0.006110
      4.22516     -0.28882     -9.21857        -0.000675     -0.001375     -0.001668
      5.66867     -9.72457     -1.93571         0.001781     -0.000134     -0.002067
      0.75287     -2.31173     -8.44349         0.000431     -0.006135     -0.002197
      9.30084     -7.62496     -2.91643         0.000486     -0.002198     -0.002936
      4.66954     -8.90160     -5.91506        -0.003178     -0.002656      0.001248
      6.85865     -1.77686     -1.01684         0.003114     -0.000154      0.000772
 -----------------------------------------------------------------------------------
    total drift:                               -0.001254     -0.003068     -0.003636
```

The levels, in eV, are:

```
on the mesh  k = 0.0000 0.0000 0.0000  highest filled 2.9556  lowest empty 3.1553
```

The gap is 3.1553 − 2.9556 = 0.1997 eV.

Step 3:

```
point 1
DAV:  15    -0.879438189831E+03    0.25221E-06   -0.26983E-06  2328   0.854E-03
   1 F= -.87943819E+03 E0= -.87943819E+03  d E =-.166162E-08
  in kB     -11.38170   -60.04941    -8.20011    14.40289     0.26819     0.88017
  largest force 264.3 meV/Å
point 2
DAV:  10    -0.879467547224E+03    0.39699E-06   -0.50130E-06  2664   0.146E-02
   1 F= -.87946755E+03 E0= -.87946755E+03  d E =-.154054E-07
  in kB       2.33818   -43.09533     3.70215    11.71063     1.10348    -0.77146
  largest force 530.4 meV/Å
point 3
DAV:  10    -0.879335768511E+03   -0.42392E-06   -0.52968E-06  2680   0.169E-02
   1 F= -.87933577E+03 E0= -.87933577E+03  d E =-.108348E-10
  in kB       1.52920   -38.81713     5.32589    13.82928    -3.02877    -0.77386
  largest force 782.8 meV/Å
point 4
DAV:  10    -0.879532479207E+03    0.77292E-07   -0.25660E-06  2312   0.121E-02
   1 F= -.87953248E+03 E0= -.87953248E+03  d E =-.982842E-09
  in kB      -1.95767   -47.26200     0.10326    11.90055     0.58734    -0.29793
  largest force 157.5 meV/Å
point 5
DAV:  10    -0.879532463290E+03   -0.23454E-06   -0.92375E-07  1960   0.971E-03
   1 F= -.87953246E+03 E0= -.87953246E+03  d E =-.893123E-11
  in kB      -4.24384   -47.47989    -0.59263    13.06712    -0.64587    -0.02996
  largest force 250.6 meV/Å
point 6
DAV:  10    -0.879544598610E+03    0.31089E-06   -0.10548E-06  1968   0.106E-02
   1 F= -.87954460E+03 E0= -.87954460E+03  d E =-.132703E-09
  in kB      -3.00838   -47.78385    -0.21066    12.38080    -0.01152    -0.15612
  largest force 66.3 meV/Å
point 7
DAV:  10    -0.879547557515E+03   -0.24772E-06   -0.70143E-07  1968   0.889E-03
   1 F= -.87954756E+03 E0= -.87954756E+03  d E =-.898008E-11
  in kB      -4.54736   -47.33468    -1.22259    12.54027    -0.08277     0.08808
  largest force 82.1 meV/Å
point 8
DAV:   8    -0.879547063632E+03   -0.66552E-06   -0.62119E-06  2992   0.233E-02
   1 F= -.87954706E+03 E0= -.87954706E+03  d E =-.202404E-11
  in kB      -4.71316   -46.90930    -1.25427    12.40691    -0.01862     0.06081
  largest force 135.1 meV/Å
point 9
DAV:   8    -0.879549959003E+03   -0.95859E-06   -0.31728E-06  2480   0.163E-02
   1 F= -.87954996E+03 E0= -.87954996E+03  d E =-.937018E-11
  in kB      -3.94947   -47.06541    -0.50347    12.60555    -0.16995     0.14900
  largest force 43.0 meV/Å
point 10
DAV:   8    -0.879550345564E+03   -0.39065E-06   -0.10568E-06  2048   0.937E-03
   1 F= -.87955035E+03 E0= -.87955035E+03  d E =-.115064E-10
  in kB      -3.95423   -46.74230    -0.45418    12.49782    -0.17584     0.02808
  largest force 44.4 meV/Å
point 11
DAV:   8    -0.879548397286E+03   -0.32724E-06   -0.20163E-06  2144   0.160E-02
   1 F= -.87954840E+03 E0= -.87954840E+03  d E =-.660917E-11
  in kB      -4.12424   -46.62437    -0.77569    12.17918     0.07054    -0.22696
  largest force 89.3 meV/Å
point 12
DAV:   8    -0.879550905615E+03    0.10892E-07   -0.15204E-06  2032   0.158E-02
   1 F= -.87955091E+03 E0= -.87955091E+03  d E =-.694767E-11
  in kB      -4.10632   -46.73428    -0.62930    12.50444    -0.09733     0.05222
  largest force 15.5 meV/Å
```

The last point's cell, positions and forces are:

```
  volume of cell :      853.49
      direct lattice vectors                 reciprocal lattice vectors
     7.396481012 -0.165760527  0.047171617     0.136008949  0.036229527  0.000377674
     2.759589934-10.360096381  0.033013754    -0.002167225 -0.097105968 -0.001409646
    -0.012287187  0.162936546-11.205283149     0.000566181 -0.000133582 -0.089246180

 POSITION                                       TOTAL-FORCE (eV/Angst)
 -----------------------------------------------------------------------------------
      5.56790     -5.26808     -3.45376        -0.002592      0.001913     -0.001173
      5.67487     -1.41649     -5.19900         0.007602      0.002823     -0.000348
      8.19535     -6.92356     -6.78851        -0.000308     -0.004700      0.003127
      6.92994     -6.19948    -10.76626        -0.002960     -0.014507      0.004545
      1.95371     -3.26316     -4.34586         0.004247     -0.002815     -0.001194
      4.46294     -4.77953     -7.60328        -0.002580     -0.001503     -0.001224
      6.89033     -4.22847     -5.85108        -0.000859      0.001364      0.000116
      3.24897     -5.93906     -5.21170         0.002995      0.003987      0.002829
      5.72798     -3.64319     -9.87009         0.001155     -0.004229     -0.004973
      4.65784     -6.93964     -1.39722         0.009894     -0.000400     -0.001211
      9.12372     -9.57561     -7.02573        -0.005511      0.003341      0.008663
      7.97929     -4.92700     -2.14777        -0.002189     -0.002450     -0.000537
      3.40277     -2.17337     -6.64128        -0.000802     -0.006620      0.009566
      4.43509     -2.69383     -2.95415         0.001720     -0.009360     -0.003929
      8.06909     -9.01937     -0.25650        -0.009618      0.006435     -0.005206
      0.64755     -0.77585     -3.81273        -0.009889      0.001916     -0.002667
      1.96972     -5.48264     -8.99868         0.004903      0.011835     -0.001587
      5.84126     -7.30207     -8.21209         0.006577      0.002916     -0.005286
      3.30987     -8.33905     -9.88347        -0.000525     -0.006118      0.002095
      3.16096     -4.17713     -0.38791         0.000519     -0.001612      0.000864
      4.24504     -0.34225     -9.13472         0.002226      0.005691      0.001977
      5.73688    -10.01778     -1.93957        -0.004679     -0.003007     -0.002935
      0.81355     -2.49744     -8.41032         0.000358      0.006098      0.000731
      9.32380     -7.88454     -2.90435        -0.001736     -0.001827     -0.002421
      4.70757     -9.21703     -5.90963        -0.003477      0.006640     -0.000963
      6.88547     -1.91423     -1.00123         0.005529      0.004192      0.001144
 -----------------------------------------------------------------------------------
    total drift:                                0.001374     -0.001300     -0.000334
```

The levels, in eV, are:

```
on the mesh  k = 0.0000 0.0000 0.0000  highest filled 2.8106  lowest empty 3.0784
```

The gap is 3.0784 − 2.8106 = 0.2678 eV.

Step 4:

```
point 1
DAV:  14    -0.878603408883E+03   -0.97680E-06   -0.50863E-06  2568   0.892E-03
   1 F= -.87860341E+03 E0= -.87860341E+03  d E =-.830463E-13
  in kB     -11.71449   -64.47584    -8.30889    15.22446     0.81110     0.65989
  largest force 273.0 meV/Å
point 2
DAV:  10    -0.878631626429E+03    0.48084E-06   -0.10213E-05  3448   0.178E-02
   1 F= -.87863163E+03 E0= -.87863163E+03  d E =-.131772E-12
  in kB       2.36350   -43.68296     5.68449    12.82631     1.45191    -0.83567
  largest force 679.7 meV/Å
point 3
DAV:  10    -0.878616009145E+03   -0.55792E-06   -0.39333E-06  2472   0.145E-02
   1 F= -.87861601E+03 E0= -.87861601E+03  d E =-.506650E-14
  in kB       0.64776   -43.38437     4.38757    13.84944    -1.80182    -0.80900
  largest force 667.4 meV/Å
point 4
DAV:  11    -0.878534947897E+03    0.43180E-06   -0.24419E-06  2224   0.887E-03
   1 F= -.87853495E+03 E0= -.87853495E+03  d E =-.103426E-18
  in kB     -12.75432   -56.77672    -8.78094    11.24014     0.31947     0.88902
  largest force 630.0 meV/Å
point 5
DAV:  11    -0.878726242466E+03   -0.40451E-06   -0.13790E-06  2032   0.860E-03
   1 F= -.87872624E+03 E0= -.87872624E+03  d E =-.262139E-17
  in kB      -2.88783   -46.07079     0.70460    12.71740    -0.07730    -0.65743
  largest force 241.5 meV/Å
point 6
DAV:  10    -0.878745834386E+03    0.34308E-06   -0.97537E-07  1888   0.960E-03
   1 F= -.87874583E+03 E0= -.87874583E+03  d E =-.133358E-18
  in kB      -3.19143   -48.23247     0.33677    12.58685    -0.39524     0.06689
  largest force 145.2 meV/Å
point 7
DAV:  10    -0.878711860275E+03    0.11291E-06   -0.16945E-06  2128   0.114E-02
   1 F= -.87871186E+03 E0= -.87871186E+03  d E =-.896462E-19
  in kB      -5.03993   -48.00019    -1.38139    13.64044    -0.40904     0.76464
  largest force 380.3 meV/Å
point 8
DAV:  10    -0.878753169420E+03    0.23324E-06   -0.97997E-07  1968   0.101E-02
   1 F= -.87875317E+03 E0= -.87875317E+03  d E =-.762482E-11
  in kB      -4.33374   -47.56169    -0.66617    12.25788     0.16579    -0.15957
  largest force 113.1 meV/Å
point 9
DAV:   9    -0.878750532494E+03    0.10324E-05   -0.17758E-06  2080   0.929E-03
   1 F= -.87875053E+03 E0= -.87875053E+03  d E =-.813201E-14
  in kB      -4.59481   -47.06360    -1.27241    12.49570     0.27125     0.09217
  largest force 178.5 meV/Å
point 10
DAV:   9    -0.878757005887E+03   -0.11119E-05   -0.13246E-06  2032   0.987E-03
   1 F= -.87875701E+03 E0= -.87875701E+03  d E =-.253629E-11
  in kB      -4.07197   -47.44743    -0.36451    12.48802     0.02149     0.03071
  largest force 31.3 meV/Å
point 11
DAV:   9    -0.878758656355E+03    0.81726E-06   -0.16740E-06  1984   0.111E-02
   1 F= -.87875866E+03 E0= -.87875866E+03  d E =-.396132E-13
  in kB      -4.04478   -46.82775    -0.55310    12.50737    -0.19980    -0.01472
  largest force 45.8 meV/Å
point 12
DAV:   8    -0.878759012392E+03    0.10303E-07   -0.28309E-06  2464   0.140E-02
   1 F= -.87875901E+03 E0= -.87875901E+03  d E =-.933063E-14
  in kB      -3.88852   -46.37682    -0.47510    12.35155    -0.26322     0.15408
  largest force 70.2 meV/Å
point 13
DAV:   8    -0.878756888378E+03    0.45654E-06   -0.43237E-06  2464   0.130E-02
   1 F= -.87875689E+03 E0= -.87875689E+03  d E =-.385859E-14
  in kB      -4.41951   -45.94064    -0.80483    12.18786     0.11890     0.17607
  largest force 104.9 meV/Å
point 14
DAV:   8    -0.878760336640E+03   -0.78946E-06   -0.31883E-06  2464   0.138E-02
   1 F= -.87876034E+03 E0= -.87876034E+03  d E =-.358302E-13
  in kB      -3.87260   -46.34602    -0.50872    12.38634    -0.20868     0.10990
  largest force 18.6 meV/Å
point 15
DAV:   7    -0.878760838183E+03    0.84371E-06   -0.26628E-06  2400   0.142E-02
   1 F= -.87876084E+03 E0= -.87876084E+03  d E =-.263300E-13
  in kB      -3.93105   -46.22905    -0.50331    12.30548    -0.13530     0.07545
  largest force 20.7 meV/Å
point 16
DAV:   7    -0.878761153132E+03    0.10090E-05   -0.39498E-06  2464   0.138E-02
   1 F= -.87876115E+03 E0= -.87876115E+03  d E =-.126543E-13
  in kB      -4.08559   -46.09959    -0.59141    12.36049    -0.14873     0.05120
  largest force 21.0 meV/Å
point 17
DAV:   8    -0.878760862075E+03    0.55241E-06   -0.25527E-06  2360   0.110E-02
   1 F= -.87876086E+03 E0= -.87876086E+03  d E =-.390671E-14
  in kB      -3.98292   -45.69936    -0.55491    12.25878    -0.11222     0.13679
  largest force 62.2 meV/Å
point 18
DAV:   8    -0.878761490589E+03   -0.19768E-06   -0.16682E-06  2048   0.125E-02
   1 F= -.87876149E+03 E0= -.87876149E+03  d E =-.102896E-13
  in kB      -3.91623   -45.96284    -0.48313    12.33416    -0.12874     0.09312
  largest force 14.3 meV/Å
```

The last point's cell, positions and forces are:

```
  volume of cell :      870.02
      direct lattice vectors                 reciprocal lattice vectors
     7.388615349 -0.252692588  0.042921214     0.136600648  0.036804952  0.000249186
     2.872810863-10.662220664 -0.021284257    -0.003231836 -0.094657986 -0.000945336
    -0.009749065  0.111647906-11.146156150     0.000532188  0.000322482 -0.089714263

 POSITION                                       TOTAL-FORCE (eV/Angst)
 -----------------------------------------------------------------------------------
      5.60927     -5.47258     -3.47626        -0.000516      0.004101      0.001690
      5.72078     -1.56441     -5.18813         0.008487      0.002043      0.002395
      8.22879     -7.18148     -6.75812         0.001374     -0.000413      0.001531
      6.97186     -6.48529    -10.73945        -0.001274      0.000348     -0.001751
      2.03230     -3.42272     -4.36675        -0.001289     -0.005837      0.000542
      4.53234     -5.00656     -7.59598         0.003920     -0.003048     -0.000576
      6.95840     -4.47481     -5.86279         0.000019     -0.003379     -0.001627
      3.29674     -6.12735     -5.20666         0.002568     -0.001983     -0.002037
      5.82950     -3.94034     -9.88489         0.004598     -0.008709      0.001047
      4.68679     -7.17479     -1.43919         0.002397     -0.003834     -0.000700
      9.12784     -9.84930     -6.93555         0.004436     -0.001144      0.005602
      8.03544     -5.15939     -2.17774         0.008391     -0.003412     -0.000855
      3.51520     -2.40001     -6.67662         0.000092     -0.002573     -0.000487
      4.52198     -2.89926     -2.96934        -0.000407     -0.001271     -0.002808
      8.05820     -9.21249     -0.26483         0.000587     -0.002824      0.001355
      0.74712     -0.94080     -3.84955        -0.005864     -0.000753     -0.007918
      2.03633     -5.69800     -8.97564         0.001711     -0.003118     -0.001151
      5.87580     -7.56280     -8.17342        -0.003264     -0.002379     -0.000347
      3.33682     -8.58329     -9.84843         0.000028      0.000357      0.000413
      3.23326     -4.36019     -0.41647        -0.001438     -0.000646     -0.002929
      4.25550     -0.38167     -9.05527        -0.009126      0.010088      0.000717
      5.79293    -10.28191     -1.97760        -0.001600      0.002985      0.001647
      0.90516     -2.70146     -8.40309        -0.002944      0.005008     -0.000625
      9.33433     -8.13505     -2.92447        -0.002178      0.004781     -0.000367
      4.75019     -9.49915     -5.92405        -0.005709      0.012435      0.004118
      6.97049     -2.14479     -1.03416        -0.002999      0.003178      0.003123
 -----------------------------------------------------------------------------------
    total drift:                                0.001760      0.001167     -0.000124
```

The levels, in eV, are:

```
on the mesh  k = 0.0000 0.0000 0.0000  highest filled 2.5940  lowest empty 2.9833
```

The gap is 2.9833 − 2.5940 = 0.3893 eV.

Step 5:

```
point 1
DAV:  14    -0.877820261252E+03   -0.11405E-05   -0.27600E-06  2296   0.773E-03
   1 F= -.87782026E+03 E0= -.87782026E+03  d E =-.145056E-15
  in kB     -11.35861   -62.62059    -8.15648    14.51421     0.99230     0.56721
  largest force 280.2 meV/Å
point 2
DAV:  10    -0.877902927921E+03   -0.44900E-06   -0.12375E-05  3544   0.195E-02
   1 F= -.87790293E+03 E0= -.87790293E+03  d E =-.107205E-22
  in kB       1.35124   -42.18794     5.32581    11.67644     1.21092    -0.80422
  largest force 420.3 meV/Å
point 3
DAV:  11    -0.877708477394E+03   -0.18014E-06   -0.59706E-06  2568   0.116E-02
   1 F= -.87770848E+03 E0= -.87770848E+03  d E =-.598478E-19
  in kB       0.13651   -36.39678     1.87238    10.38534     0.83044    -1.38949
  largest force 934.5 meV/Å
point 4
DAV:  10    -0.877971530749E+03    0.12263E-05   -0.92634E-06  3304   0.150E-02
   1 F= -.87797153E+03 E0= -.87797153E+03  d E =-.284343E-17
  in kB      -2.13488   -46.06690     1.68915    12.06430     0.40964    -0.37982
  largest force 136.6 meV/Å
point 5
DAV:   9    -0.877978759909E+03    0.40841E-06   -0.44156E-06  2512   0.147E-02
   1 F= -.87797876E+03 E0= -.87797876E+03  d E =-.710700E-20
  in kB      -6.85658   -46.22068    -3.00759    10.40150     0.96745    -0.54137
  largest force 250.6 meV/Å
point 6
DAV:  10    -0.877940933159E+03   -0.30843E-06   -0.29467E-06  2208   0.161E-02
   1 F= -.87794093E+03 E0= -.87794093E+03  d E =-.291256E-30
  in kB      -5.18391   -39.90472    -0.57418    11.04176    -1.46417    -0.56833
  largest force 438.0 meV/Å
point 7
DAV:  10    -0.878004213390E+03    0.68609E-06   -0.15923E-06  2096   0.124E-02
   1 F= -.87800421E+03 E0= -.87800421E+03  d E =-.234324E-22
  in kB      -3.52361   -44.55438     0.04323    11.75442     0.43311     0.21197
  largest force 128.3 meV/Å
point 8
DAV:   9    -0.878010370198E+03    0.94427E-06   -0.21822E-06  2064   0.897E-03
   1 F= -.87801037E+03 E0= -.87801037E+03  d E =-.117845E-24
  in kB      -3.98268   -43.31485    -0.03852    11.40163    -0.03805    -0.00658
  largest force 192.3 meV/Å
point 9
DAV:  10    -0.878023801039E+03    0.40768E-06   -0.12353E-06  2008   0.937E-03
   1 F= -.87802380E+03 E0= -.87802380E+03  d E =-.777499E-31
  in kB      -3.89212   -41.03230    -0.68524    10.53358    -0.08144    -0.20117
  largest force 118.2 meV/Å
point 10
DAV:  10    -0.878013748589E+03   -0.68154E-07   -0.10269E-06  2072   0.110E-02
   1 F= -.87801375E+03 E0= -.87801375E+03  d E =-.157705E-35
  in kB      -3.11101   -38.97326    -0.64842    10.59869    -0.01208    -0.15682
  largest force 376.4 meV/Å
point 11
DAV:   9    -0.878031134331E+03   -0.11789E-05   -0.41756E-06  2520   0.103E-02
   1 F= -.87803113E+03 E0= -.87803113E+03  d E =-.696602E-30
  in kB      -3.59127   -40.87947    -0.27215    10.95806    -0.11035     0.10655
  largest force 70.6 meV/Å
point 12
DAV:   8    -0.878037242814E+03   -0.87326E-07   -0.56461E-06  2752   0.187E-02
   1 F= -.87803724E+03 E0= -.87803724E+03  d E =-.846108E-32
  in kB      -3.25891   -40.19613    -0.16826    10.85321    -0.04982     0.25764
  largest force 76.8 meV/Å
point 13
DAV:   9    -0.878045345607E+03    0.12291E-05   -0.19885E-06  2056   0.958E-03
   1 F= -.87804535E+03 E0= -.87804535E+03  d E =-.775781E-32
  in kB      -3.33790   -38.89680    -0.63786    10.35871    -0.00573     0.01139
  largest force 78.2 meV/Å
point 14
DAV:  10    -0.878049394197E+03    0.39001E-06   -0.15378E-06  2008   0.125E-02
   1 F= -.87804939E+03 E0= -.87804939E+03  d E =-.791315E-31
  in kB      -3.66895   -37.45371    -1.13641     9.95485    -0.13494     0.30212
  largest force 163.2 meV/Å
point 15
DAV:  10    -0.878040528203E+03    0.54057E-06   -0.33414E-06  2568   0.136E-02
   1 F= -.87804053E+03 E0= -.87804053E+03  d E =-.397825E-34
  in kB      -1.77230   -34.88784     1.04904    10.12272    -0.68120    -0.17040
  largest force 224.0 meV/Å
point 16
DAV:  10    -0.878055595782E+03    0.89311E-06   -0.19998E-06  2112   0.102E-02
   1 F= -.87805560E+03 E0= -.87805560E+03  d E =-.644348E-30
  in kB      -4.24689   -37.24603    -1.17164     9.88019    -0.21893     0.05205
  largest force 99.8 meV/Å
point 17
DAV:   9    -0.878060101263E+03   -0.82465E-06   -0.14669E-06  2048   0.933E-03
   1 F= -.87806010E+03 E0= -.87806010E+03  d E =-.368999E-30
  in kB      -2.67648   -36.61271    -0.12650     9.58429    -0.06620     0.23281
  largest force 64.8 meV/Å
point 18
DAV:  10    -0.878045570232E+03    0.26668E-06   -0.10218E-06  1968   0.119E-02
   1 F= -.87804557E+03 E0= -.87804557E+03  d E =-.298232E-23
  in kB      -3.32856   -34.68657    -0.41295    10.08658    -0.77239    -0.01519
  largest force 192.6 meV/Å
point 19
DAV:  10    -0.878060100776E+03    0.44947E-06   -0.10953E-06  2048   0.113E-02
   1 F= -.87806010E+03 E0= -.87806010E+03  d E =-.171006E-29
  in kB      -2.68529   -36.62792    -0.13468     9.58449    -0.06120     0.23359
  largest force 64.5 meV/Å
```

The last point's cell, positions and forces are:

```
  volume of cell :      890.82
      direct lattice vectors                 reciprocal lattice vectors
     7.395757510 -0.379512527  0.011466582     0.137173072  0.038209742  0.000200678
     3.052249226-10.956586960 -0.189535035    -0.004752299 -0.092599489  0.000364846
     0.028972334 -0.045432243-11.153513827     0.000221781  0.001612853 -0.089663837

 POSITION                                       TOTAL-FORCE (eV/Angst)
 -----------------------------------------------------------------------------------
      5.74148     -5.78070     -3.61062        -0.001295     -0.017142     -0.000365
      5.85167     -1.82107     -5.29034         0.019154      0.020546      0.010349
      8.36272     -7.55158     -6.87714         0.000491      0.005525      0.010625
      7.10747     -6.90233    -10.86477        -0.009302      0.029661      0.000551
      2.18640     -3.63779     -4.49277         0.000732     -0.016043     -0.007836
      4.69314     -5.34563     -7.72393         0.011941      0.023312      0.014411
      7.12909     -4.87212     -6.00238        -0.006224      0.001901     -0.004460
      3.42924     -6.43881     -5.32069        -0.001312      0.008881     -0.012850
      6.04131     -4.41300    -10.03982         0.011935     -0.057884     -0.008752
      4.74661     -7.42288     -1.54791         0.006128      0.033235      0.021810
      9.24440    -10.21145     -7.05590         0.032824     -0.016014      0.036169
      8.18159     -5.46589     -2.30673        -0.037588     -0.004964      0.004251
      3.71962     -2.75380     -6.81084        -0.008580     -0.025073     -0.044139
      4.69885     -3.25718     -3.11183         0.048552      0.019472      0.010357
      8.06282     -9.44069     -0.37497         0.056419     -0.015950      0.011291
      0.90364     -1.14271     -3.96556        -0.027225      0.003436     -0.012182
      2.20054     -6.00949     -9.07560        -0.062921      0.012955      0.006336
      6.00796     -7.98522     -8.27913        -0.008226      0.031621     -0.014678
      3.40940     -8.92567     -9.94643        -0.007532      0.003633     -0.007542
      3.36050     -4.51638     -0.50254         0.008975     -0.004519     -0.028603
      4.05090     -0.30407     -8.92291        -0.027256     -0.006904     -0.002424
      5.78853    -10.46620     -2.09244         0.012451     -0.015627      0.006347
      1.06376     -2.97866     -8.49531         0.017392     -0.013418     -0.002050
      9.37869     -8.40536     -3.01746        -0.005940      0.002111     -0.015515
      4.78285     -9.60144     -5.90896        -0.008817     -0.017427      0.028221
      7.13685     -2.48580     -1.18297        -0.014776      0.014678      0.000676
 -----------------------------------------------------------------------------------
    total drift:                                0.006985     -0.002194     -0.003137
```

The levels, in eV, are:

```
on the mesh  k = 0.0000 0.0000 0.0000  highest filled 2.3506  lowest empty 2.9635
on the mesh  k = 0.3333 0.0000 0.5000  highest filled 2.2188  lowest empty 2.9563
```

The gap is 2.9563 − 2.3506 = 0.6057 eV.

The table follows the longest of each kind of bond that the unstrained crystal has, which are the contacts within 1.2 times an atom's nearest distance and under 1 Å longer than the sum of the covalent radii, or else under 1.1 times that sum, counting only a cation's distances to anions. Together, the steps are:

| strain (%) | stress (GPa) | energy (meV/atom) | volume (Å³/atom) | space group | gap on the mesh (eV) | longest Ca–P (Å) | longest Ca–Po (Å) | longest Sm–P (Å) | longest Sm–Po (Å) |
| --- | --- | --- | --- | --- | --- | --- | --- | --- | --- |
| 0.00 | -0.006 | 0.00 | 31.095 | P1 | 0.195 | 3.093 | 3.316 | 3.118 | 3.378 |
| 3.00 | 2.420 | 7.34 | 31.651 | P1 | 0.189 | 3.078 | 3.361 | 3.123 | 3.512 |
| 6.09 | 4.157 | 27.14 | 32.229 | P1 | 0.200 | 3.120 | 3.494 | 3.135 | 3.742 |
| 9.27 | 4.949 | 54.84 | 32.827 | P1 | 0.268 | 3.138 | 3.655 | 3.135 | 4.123 |
| 12.55 | 4.869 | 85.21 | 33.462 | P1 | 0.389 | 3.234 | 3.741 | 3.140 | 4.521 |
| 15.92 | 3.853 | 112.18 | 34.262 | P1 | 0.606 | 3.383 | 3.490 | 3.145 | 4.959 |

At step 5 the atoms were still moving when the relaxation stopped, with a force of 65 meV/Å, so that row is no relaxed state. In the relaxed steps the other five stresses stay within 0.010 GPa of the unstrained cell's. The first step's rise in stress over its strain is 80.8 GPa, where the elastic tensor, calculated separately, gives 92.1 for a very small one. The work of a step is the mean of stress times volume at its two ends, times its logarithmic strain, summed over the components. Up to step 3 that comes to 53.9 meV per atom, against a rise in energy of 54.8.

The highest stress is 4.95 GPa, at step 3, so the peak lies at a strain between 6.1 and 12.5%. If the curve bends downwards, no step rises by more than the one before it, so the peak is at most 2 × 4.157 − 2.420 = 5.89 GPa. The strength is then 4.95 to 5.89 GPa. At step 4 the bond that has stretched most in proportion, which need not be the longest, is Sm–Po, from 3.36 Å at rest to 4.52.

### The pull along [1 0 0]

In Cartesian axes the pull is along (1.00, 0.00, 0.00). Each step adds a strain of 3% to the last cell.

Step 1:

```
point 1
DAV:  17    -0.879355228332E+03    0.45047E-06   -0.56603E-06  2688   0.949E-03
   1 F= -.87935523E+03 E0= -.87935523E+03  d E =-.520963E-07
  in kB     -25.49566    -4.37060   -12.85802    -0.93786     0.97107    -5.07794
  largest force 2310.3 meV/Å
point 2
DAV:  10    -0.880203907385E+03    0.12270E-05   -0.52205E-06  2672   0.129E-02
   1 F= -.88020391E+03 E0= -.88020391E+03  d E =-.111526E-11
  in kB     -26.28891    -5.42301    -9.17383     0.53509    -1.00007    -4.18531
  largest force 1132.1 meV/Å
point 3
DAV:  11    -0.880654390058E+03   -0.87992E-06   -0.10584E-06  1984   0.798E-03
   1 F= -.88065439E+03 E0= -.88065439E+03  d E =-.113118E-10
  in kB     -23.73572     0.27263    -4.36890    -0.71577     0.36485    -1.04574
  largest force 574.7 meV/Å
point 4
DAV:  10    -0.880762765418E+03    0.51521E-06   -0.26589E-06  2344   0.110E-02
   1 F= -.88076277E+03 E0= -.88076277E+03  d E =-.254335E-09
  in kB     -23.92566    -1.13781    -0.90186     0.26672    -1.25820    -1.57023
  largest force 346.7 meV/Å
point 5
DAV:  10    -0.880693076511E+03    0.25867E-06   -0.38998E-06  2392   0.150E-02
   1 F= -.88069308E+03 E0= -.88069308E+03  d E =-.496403E-08
  in kB     -21.55174    -4.25664    -0.03923     4.15904     1.54149     2.74310
  largest force 637.8 meV/Å
point 6
DAV:  10    -0.880793268361E+03   -0.33074E-06   -0.32338E-06  2304   0.133E-02
   1 F= -.88079327E+03 E0= -.88079327E+03  d E =-.766769E-09
  in kB     -23.71703    -0.77179    -1.11444    -0.46532    -0.16196    -0.33891
  largest force 117.7 meV/Å
point 7
DAV:  10    -0.880796010539E+03    0.57721E-06   -0.12052E-06  1968   0.109E-02
   1 F= -.88079601E+03 E0= -.88079601E+03  d E =-.112526E-08
  in kB     -22.51241     0.03412    -0.61052     0.78261    -0.02983     0.58182
  largest force 129.0 meV/Å
point 8
DAV:  10    -0.880779058553E+03    0.71908E-07   -0.86291E-07  1984   0.943E-03
   1 F= -.88077906E+03 E0= -.88077906E+03  d E =-.136216E-07
  in kB     -22.76116     0.31721    -0.46155    -0.64237     1.36934     0.96496
  largest force 286.9 meV/Å
point 9
DAV:   9    -0.880803497281E+03   -0.34943E-06   -0.31308E-06  2320   0.112E-02
   1 F= -.88080350E+03 E0= -.88080350E+03  d E =-.988452E-09
  in kB     -23.24384    -1.01792    -0.52984     0.23281    -0.28538    -0.11689
  largest force 101.5 meV/Å
point 10
DAV:   8    -0.880800874197E+03    0.81042E-06   -0.42555E-06  2528   0.197E-02
   1 F= -.88080087E+03 E0= -.88080087E+03  d E =-.223908E-08
  in kB     -23.14045    -1.46943    -0.58671    -0.29296    -0.19418     0.25615
  largest force 125.0 meV/Å
point 11
DAV:   9    -0.880806850949E+03   -0.12176E-05   -0.11102E-06  1968   0.104E-02
   1 F= -.88080685E+03 E0= -.88080685E+03  d E =-.164730E-08
  in kB     -23.06599    -0.40824    -0.53148     0.02902    -0.01396     0.01844
  largest force 33.5 meV/Å
point 12
DAV:   8    -0.880806056696E+03    0.68453E-06   -0.12732E-06  2000   0.126E-02
   1 F= -.88080606E+03 E0= -.88080606E+03  d E =-.172608E-08
  in kB     -22.93905    -0.91630    -0.52797    -0.00289     0.26279     0.45611
  largest force 41.2 meV/Å
point 13
DAV:   8    -0.880807214838E+03   -0.81109E-06   -0.11280E-06  1984   0.108E-02
   1 F= -.88080721E+03 E0= -.88080721E+03  d E =-.180541E-08
  in kB     -23.04711    -0.63441    -0.55494     0.01833    -0.03464     0.12593
  largest force 8.6 meV/Å
```

The last point's cell, positions and forces are:

```
  volume of cell :      820.22
      direct lattice vectors                 reciprocal lattice vectors
     7.672342111 -0.011917820 -0.031543419     0.130402481  0.036772766  0.001718059
     2.656581242 -9.420201726 -0.010424902    -0.000170021 -0.106201427 -0.001229116
     0.112585856  0.131225691-11.354093082    -0.000362122 -0.000004650 -0.088077610

 POSITION                                       TOTAL-FORCE (eV/Angst)
 -----------------------------------------------------------------------------------
      5.78203     -4.84583     -3.56136         0.001052     -0.000559      0.000030
      5.88207     -1.14829     -5.31399         0.004892      0.001189      0.002778
      8.47121     -6.23897     -7.05858         0.004314      0.001733     -0.001920
      7.19795     -5.52753    -10.99084        -0.003559     -0.002212      0.007249
      2.01580     -2.96848     -4.42721         0.000108      0.000988      0.000924
      4.58462     -4.27888     -7.77393        -0.000436     -0.000804      0.000744
      7.11811     -3.77744     -5.99219         0.000360     -0.000236     -0.003843
      3.33044     -5.45606     -5.35645         0.001822      0.000999      0.000585
      5.87585     -3.10056    -10.00321         0.003294     -0.005518      0.001692
      4.72754     -6.22416     -1.39580         0.000632     -0.001818      0.001135
      9.51221     -8.81649     -7.39143        -0.001784      0.000884     -0.000054
      8.17720     -4.39017     -2.23410         0.006189      0.000059     -0.002907
      3.47413     -1.80874     -6.67765         0.000254     -0.005581     -0.005846
      4.55983     -2.37207     -3.07477         0.004424     -0.002983      0.004841
      8.27363     -8.18194     -0.40096        -0.005485      0.004341      0.000880
      0.61637     -0.58366     -3.81835        -0.005863      0.004156     -0.002186
      2.04315     -4.96804     -9.15732        -0.004127      0.001086      0.000836
      6.08887     -6.66897     -8.45299        -0.001582      0.000750     -0.001893
      3.43025     -7.68550    -10.11480         0.001792      0.001835      0.000068
      3.14518     -3.59913     -0.40755        -0.001905      0.000589     -0.003562
      4.43997     -0.24563     -9.32732         0.000025      0.002003      0.002880
      5.79481     -9.10609     -2.00387        -0.001855     -0.008309     -0.000921
      0.79091     -2.11184     -8.49803         0.001084      0.000461      0.000657
      9.64969     -7.09415     -3.01822         0.000190     -0.001065      0.001101
      4.76467     -8.29499     -6.01548        -0.004071      0.007332     -0.001102
      7.07305     -1.59319     -1.11483         0.000238      0.000681     -0.002165
 -----------------------------------------------------------------------------------
    total drift:                               -0.002165      0.004417      0.000568
```

The levels, in eV, are:

```
on the mesh  k = 0.0000 0.0000 0.0000  highest filled 2.9949  lowest empty 3.2215
```

The gap is 3.2215 − 2.9949 = 0.2266 eV.

Step 2:

```
point 1
DAV:  14    -0.878074027144E+03   -0.57990E-06   -0.12161E-06  2000   0.965E-03
   1 F= -.87807403E+03 E0= -.87807403E+03  d E =-.609434E-12
  in kB     -41.43984   -17.27357   -11.34084     1.52286    -0.78334    -2.36116
  largest force 1872.7 meV/Å
point 2
DAV:  10    -0.879371398568E+03   -0.52460E-06   -0.41782E-06  2536   0.115E-02
   1 F= -.87937140E+03 E0= -.87937140E+03  d E =-.438426E-14
  in kB     -44.02361   -10.00862    -8.43878    -0.31481    -1.59931    -3.40633
  largest force 981.3 meV/Å
point 3
DAV:  10    -0.879883911233E+03    0.78896E-06   -0.28173E-06  2352   0.104E-02
   1 F= -.87988391E+03 E0= -.87988391E+03  d E =-.893006E-14
  in kB     -43.19392    -5.03404    -5.75544    -0.14689    -1.31761    -1.80620
  largest force 727.3 meV/Å
point 4
DAV:  11    -0.880154215303E+03   -0.53082E-06   -0.11857E-06  1992   0.802E-03
   1 F= -.88015422E+03 E0= -.88015422E+03  d E =-.418026E-09
  in kB     -43.46707    -0.62994    -3.51246    -0.63503    -0.09888    -1.75027
  largest force 383.9 meV/Å
point 5
DAV:  10    -0.880220883434E+03    0.11172E-05   -0.62086E-06  2776   0.151E-02
   1 F= -.88022088E+03 E0= -.88022088E+03  d E =-.479581E-07
  in kB     -42.74360    -3.67411     0.08523     2.06572    -1.03533     0.30917
  largest force 344.9 meV/Å
point 6
DAV:  10    -0.880192379483E+03    0.47363E-06   -0.55616E-06  2872   0.142E-02
   1 F= -.88019238E+03 E0= -.88019238E+03  d E =-.252223E-05
  in kB     -44.81031     0.03625    -1.34979    -0.34610     1.56116     2.28199
  largest force 610.6 meV/Å
point 7
DAV:  12    -0.880276856854E+03    0.15154E-06   -0.13133E-06  2008   0.859E-03
   1 F= -.88027686E+03 E0= -.88027686E+03  d E =-.506361E-06
  in kB     -43.43109    -0.82607    -0.49859     0.58435     0.08383    -0.20148
  largest force 161.1 meV/Å
point 8
DAV:   9    -0.880286598545E+03    0.77326E-06   -0.71632E-06  3072   0.133E-02
   1 F= -.88028660E+03 E0= -.88028660E+03  d E =-.515287E-06
  in kB     -44.93135    -0.93827    -1.37193     0.15339    -0.07413    -0.34344
  largest force 241.2 meV/Å
point 9
DAV:  10    -0.880282415143E+03   -0.25248E-07   -0.29626E-06  2376   0.121E-02
   1 F= -.88028242E+03 E0= -.88028241E+03  d E =-.966788E-05
  in kB     -44.22547     0.55184    -0.22454    -0.91310     1.08612     1.28476
  largest force 190.0 meV/Å
point 10
DAV:  10    -0.880299526248E+03    0.71574E-06   -0.11931E-06  1968   0.891E-03
   1 F= -.88029953E+03 E0= -.88029953E+03  d E =-.687177E-06
  in kB     -44.29640    -1.01651    -1.10375     0.16354     0.05707     0.31525
  largest force 67.4 meV/Å
point 11
DAV:  11    -0.880296285099E+03    0.14742E-06   -0.46541E-07  1984   0.533E-03
   1 F= -.88029629E+03 E0= -.88029628E+03  d E =-.253442E-05
  in kB     -44.00852     0.42080     0.33247     0.26982    -0.10408    -0.29461
  largest force 152.2 meV/Å
point 12
DAV:  10    -0.880301962562E+03   -0.16879E-06   -0.82875E-07  1912   0.960E-03
   1 F= -.88030196E+03 E0= -.88030196E+03  d E =-.972395E-06
  in kB     -44.22314    -0.57788    -0.68851    -0.11464    -0.01541     0.21489
  largest force 29.5 meV/Å
point 13
DAV:   8    -0.880302516280E+03   -0.12071E-05   -0.14422E-06  2080   0.106E-02
   1 F= -.88030252E+03 E0= -.88030252E+03  d E =-.156261E-05
  in kB     -44.15720    -0.59254    -0.51963     0.10378     0.06251     0.28331
  largest force 36.9 meV/Å
point 14
DAV:   8    -0.880302476269E+03    0.36649E-06   -0.99511E-07  1968   0.890E-03
   1 F= -.88030248E+03 E0= -.88030248E+03  d E =-.157397E-05
  in kB     -44.30839    -1.05475    -0.51374     0.04180     0.00295     0.50808
  largest force 24.5 meV/Å
point 15
DAV:   8    -0.880302786430E+03   -0.74595E-06   -0.84319E-07  1960   0.936E-03
   1 F= -.88030279E+03 E0= -.88030279E+03  d E =-.144987E-05
  in kB     -44.16737    -0.53124    -0.53109     0.02232     0.05495     0.27435
  largest force 14.1 meV/Å
```

The last point's cell, positions and forces are:

```
  volume of cell :      832.80
      direct lattice vectors                 reciprocal lattice vectors
     7.901787619 -0.020721400 -0.042949638     0.126661777  0.037103002  0.001993866
     2.746725116 -9.377015019  0.005175844    -0.000287842 -0.106728868 -0.001464372
     0.131974051  0.153989521-11.249273030    -0.000483726 -0.000190765 -0.088902920

 POSITION                                       TOTAL-FORCE (eV/Angst)
 -----------------------------------------------------------------------------------
      5.99065     -4.81890     -3.51730         0.000291      0.004299      0.000742
      6.07042     -1.14160     -5.26916         0.002726      0.000475      0.000580
      8.71291     -6.20386     -7.00863        -0.001742      0.000410     -0.000126
      7.43010     -5.48534    -10.89264        -0.003151     -0.005508      0.001498
      2.10566     -2.93984     -4.37501         0.002481     -0.004614     -0.008884
      4.72519     -4.24970     -7.70181         0.002076      0.001867     -0.002295
      7.33619     -3.75338     -5.94114        -0.000127      0.002581     -0.002520
      3.45176     -5.41347     -5.29588        -0.002774      0.001113     -0.003916
      6.06937     -3.07041     -9.89954        -0.003783     -0.001544     -0.002188
      4.90517     -6.20344     -1.37177        -0.003472     -0.002674      0.002381
      9.79224     -8.76569     -7.32403         0.000357      0.003712      0.003173
      8.41785     -4.38485     -2.20915         0.009260      0.006311     -0.002696
      3.60483     -1.77827     -6.60960        -0.000629     -0.003047      0.004557
      4.72554     -2.35853     -3.03843         0.006141     -0.012472     -0.002529
      8.52350     -8.14671     -0.40855        -0.002344      0.002195      0.005801
      0.64990     -0.58612     -3.78607        -0.000858      0.001192      0.000388
      2.11210     -4.91723     -9.06341        -0.001249     -0.000076     -0.002899
      6.29595     -6.63179     -8.36932        -0.002096      0.001043      0.003204
      3.52403     -7.62206    -10.01388         0.000039      0.000700      0.000504
      3.26922     -3.59775     -0.40132        -0.001605     -0.004320     -0.003632
      4.59651     -0.22963     -9.25019        -0.000091     -0.000815      0.001535
      5.99347     -9.07214     -1.97695         0.000473      0.000100      0.004055
      0.81644     -2.08430     -8.41447        -0.000523      0.000267      0.000714
      9.99726     -7.05638     -2.97731         0.002259      0.002243      0.000150
      4.86532     -8.25265     -5.97875        -0.001501      0.004396      0.003496
      7.27063     -1.58971     -1.11336        -0.000157      0.002164     -0.001093
 -----------------------------------------------------------------------------------
    total drift:                                0.002160      0.000101     -0.000541
```

The levels, in eV, are:

```
on the mesh  k = 0.0000 0.0000 0.0000  highest filled 2.9703  lowest empty 3.1354
```

The gap is 3.1354 − 2.9703 = 0.1651 eV.

Step 3:

```
point 1
DAV:  15    -0.879410874152E+03    0.34033E-06   -0.10311E-06  1984   0.847E-03
   1 F= -.87941087E+03 E0= -.87941087E+03  d E =-.144047E-04
  in kB     -70.70742    -8.79232   -10.16636    -0.27333    -0.58904     0.13161
  largest force 195.1 meV/Å
point 2
DAV:  11    -0.879422835585E+03    0.62074E-06   -0.97796E-07  1984   0.820E-03
   1 F= -.87942284E+03 E0= -.87942277E+03  d E =-.123369E-03
  in kB     -56.93046     7.03333     6.01243    -0.46356    -0.39103     0.18995
  largest force 269.2 meV/Å
point 3
DAV:  11    -0.879366664799E+03   -0.16080E-07   -0.18148E-06  2120   0.804E-03
   1 F= -.87936666E+03 E0= -.87936663E+03  d E =-.615212E-04
  in kB     -59.95528     2.69732     3.07000     1.61163    -0.72910     0.57694
  largest force 485.5 meV/Å
point 4
DAV:  10    -0.879467930805E+03    0.52669E-06   -0.20201E-06  2120   0.118E-02
   1 F= -.87946793E+03 E0= -.87946786E+03  d E =-.136885E-03
  in kB     -60.89732     1.35262     1.13114    -0.51088     0.23974     0.10838
  largest force 139.3 meV/Å
point 5
DAV:  10    -0.879452960178E+03   -0.35160E-06   -0.14683E-06  2168   0.107E-02
   1 F= -.87945296E+03 E0= -.87945293E+03  d E =-.549680E-04
  in kB     -64.15008    -1.28451    -0.97283     0.47818    -0.32943    -0.19632
  largest force 232.7 meV/Å
point 6
DAV:  10    -0.879476808647E+03    0.65908E-06   -0.11692E-06  2040   0.108E-02
   1 F= -.87947681E+03 E0= -.87947675E+03  d E =-.111124E-03
  in kB     -61.91522     0.18575     0.23531    -0.20683    -0.00877     0.01388
  largest force 74.0 meV/Å
point 7
DAV:   8    -0.879478872043E+03    0.12200E-05   -0.11578E-06  1984   0.120E-02
   1 F= -.87947887E+03 E0= -.87947882E+03  d E =-.106759E-03
  in kB     -62.74422    -0.58504    -0.75057    -0.18991     0.29380     0.03359
  largest force 70.2 meV/Å
point 8
DAV:  10    -0.879473312866E+03   -0.41917E-06   -0.10583E-06  1984   0.123E-02
   1 F= -.87947331E+03 E0= -.87947327E+03  d E =-.825326E-04
  in kB     -62.98709    -1.77073    -1.15218     0.44990     0.33963    -0.23568
  largest force 121.4 meV/Å
point 9
DAV:  10    -0.879479811198E+03    0.14212E-06   -0.95032E-07  1984   0.104E-02
   1 F= -.87947981E+03 E0= -.87947977E+03  d E =-.861806E-04
  in kB     -62.55085    -0.57288    -0.53177     0.06637    -0.21988     0.16138
  largest force 47.9 meV/Å
point 10
DAV:   9    -0.879479260709E+03   -0.76522E-06   -0.79616E-07  1984   0.755E-03
   1 F= -.87947926E+03 E0= -.87947920E+03  d E =-.115930E-03
  in kB     -62.38366    -0.13915    -0.26255    -0.17386     0.04734    -0.23819
  largest force 60.3 meV/Å
point 11
DAV:   9    -0.879480456078E+03    0.89146E-06   -0.69235E-07  1968   0.777E-03
   1 F= -.87948046E+03 E0= -.87948041E+03  d E =-.879267E-04
  in kB     -62.58903    -0.66722    -0.65488    -0.01643    -0.02135     0.08441
  largest force 14.0 meV/Å
```

The last point's cell, positions and forces are:

```
  volume of cell :      846.66
      direct lattice vectors                 reciprocal lattice vectors
     8.138787377 -0.021394699 -0.028548100     0.122972990  0.037261576  0.001885221
     2.830117824 -9.341717615  0.031334506    -0.000287688 -0.107139634 -0.001723715
     0.116630862  0.179008355-11.145948052    -0.000315779 -0.000396639 -0.089728377

 POSITION                                       TOTAL-FORCE (eV/Angst)
 -----------------------------------------------------------------------------------
      6.19913     -4.79355     -3.45391        -0.005694      0.001895      0.000618
      6.25070     -1.13071     -5.20336        -0.003247      0.004659     -0.003248
      8.92124     -6.16541     -6.93233        -0.000154      0.002711     -0.009044
      7.61921     -5.44377    -10.77632         0.007005      0.002142      0.007684
      2.18686     -2.91135     -4.32002        -0.000215      0.000851     -0.002639
      4.83973     -4.21659     -7.61525         0.000148     -0.001761      0.005462
      7.53513     -3.72199     -5.87347        -0.003502      0.000248      0.003088
      3.56143     -5.37014     -5.22291        -0.004671      0.000833      0.003889
      6.23141     -3.03772     -9.78055         0.000668      0.009945     -0.005343
      5.08135     -6.18979     -1.32995        -0.005495     -0.001201     -0.006926
     10.04896     -8.70893     -7.22034        -0.012406     -0.000597     -0.002277
      8.64941     -4.37638     -2.16330         0.007189      0.007021     -0.001660
      3.72964     -1.74252     -6.51719        -0.007307     -0.008588     -0.008366
      4.89656     -2.34813     -2.98320         0.009255     -0.008273      0.003128
      8.76573     -8.10981     -0.38442         0.000086     -0.009805     -0.006073
      0.67709     -0.58680     -3.75371         0.005962     -0.005469      0.009936
      2.14687     -4.86444     -8.96155        -0.003909      0.007973      0.008507
      6.47921     -6.59169     -8.26057         0.006303     -0.006791     -0.000229
      3.56831     -7.56028     -9.90315        -0.001614      0.000508     -0.000845
      3.39767     -3.60133     -0.38440        -0.001724     -0.004570      0.002753
      4.73476     -0.20647     -9.15075         0.002692      0.001354      0.003286
      6.18901     -9.04608     -1.92797        -0.002038      0.005785      0.000230
      0.80326     -2.05585     -8.33613        -0.003966     -0.000791     -0.001664
      2.20438     -6.99158     -2.87147         0.009411     -0.002548      0.004811
      4.93875     -8.21504     -5.92934         0.003411      0.004937     -0.004353
      7.46421     -1.58038     -1.09228         0.003814     -0.000470     -0.000724
 -----------------------------------------------------------------------------------
    total drift:                               -0.000295      0.001990     -0.000266
```

The levels, in eV, are:

```
on the mesh  k = 0.0000 0.0000 0.0000  highest filled 2.9288  lowest empty 3.0405
```

The gap is 3.0405 − 2.9288 = 0.1117 eV.

Step 4:

```
point 1
DAV:  12    -0.878304813952E+03   -0.86606E-07   -0.27692E-06  2256   0.116E-02
   1 F= -.87830481E+03 E0= -.87830455E+03  d E =-.528847E-03
  in kB     -86.21111    -8.72358    -9.94165     0.38293    -0.51880     1.63649
  largest force 209.6 meV/Å
point 2
DAV:  11    -0.878348479705E+03   -0.55661E-07   -0.10784E-06  1984   0.976E-03
   1 F= -.87834848E+03 E0= -.87834829E+03  d E =-.388103E-03
  in kB     -72.09663     5.51018     4.33742    -0.18988    -0.29652     0.07289
  largest force 224.0 meV/Å
point 3
DAV:  10    -0.878280992040E+03    0.63683E-06   -0.10574E-05  3416   0.212E-02
   1 F= -.87828099E+03 E0= -.87828074E+03  d E =-.508956E-03
  in kB     -72.26267     4.89961     2.02129    -1.11988    -1.54785    -1.76662
  largest force 517.1 meV/Å
point 4
DAV:  10    -0.878384897483E+03    0.74077E-06   -0.29102E-06  2280   0.132E-02
   1 F= -.87838490E+03 E0= -.87838471E+03  d E =-.373880E-03
  in kB     -75.51991     0.02594     0.01952    -0.12644     0.31213     0.25157
  largest force 95.1 meV/Å
point 5
DAV:   9    -0.878380331155E+03    0.83965E-06   -0.28929E-06  2320   0.117E-02
   1 F= -.87838033E+03 E0= -.87838004E+03  d E =-.585321E-03
  in kB     -76.66464     0.52318     0.00534    -0.00314    -0.76477    -0.05293
  largest force 167.1 meV/Å
point 6
DAV:   8    -0.878391030759E+03    0.10806E-05   -0.10459E-05  3448   0.242E-02
   1 F= -.87839103E+03 E0= -.87839082E+03  d E =-.423791E-03
  in kB     -75.89899    -0.64972    -0.56627     0.01996     0.09413     0.01998
  largest force 51.5 meV/Å
point 7
DAV:   8    -0.878388039834E+03    0.71316E-06   -0.10095E-05  3304   0.160E-02
   1 F= -.87838804E+03 E0= -.87838784E+03  d E =-.390850E-03
  in kB     -75.78696    -0.45883    -0.53901    -0.05666    -0.13802    -0.49212
  largest force 116.1 meV/Å
point 8
DAV:   8    -0.878392942667E+03   -0.69420E-07   -0.74643E-06  3096   0.166E-02
   1 F= -.87839294E+03 E0= -.87839274E+03  d E =-.407945E-03
  in kB     -75.88395    -0.53819    -0.50330    -0.08534     0.04157     0.02234
  largest force 22.2 meV/Å
point 9
DAV:   8    -0.878393980731E+03    0.68728E-06   -0.17170E-06  2272   0.876E-03
   1 F= -.87839398E+03 E0= -.87839378E+03  d E =-.395903E-03
  in kB     -75.66305    -0.66155    -0.53169     0.04158     0.03229    -0.13133
  largest force 30.7 meV/Å
point 10
DAV:   8    -0.878394491088E+03    0.28442E-06   -0.25905E-06  2408   0.923E-03
   1 F= -.87839449E+03 E0= -.87839430E+03  d E =-.379013E-03
  in kB     -75.42154    -0.48641    -0.50014    -0.11101    -0.03145    -0.07282
  largest force 31.8 meV/Å
point 11
DAV:   9    -0.878394399036E+03   -0.23332E-06   -0.13466E-06  2112   0.902E-03
   1 F= -.87839440E+03 E0= -.87839418E+03  d E =-.444892E-03
  in kB     -75.34715    -0.25058    -0.36163    -0.32483     0.11353    -0.35817
  largest force 36.5 meV/Å
point 12
DAV:   8    -0.878394818568E+03    0.12368E-05   -0.17870E-06  2208   0.985E-03
   1 F= -.87839482E+03 E0= -.87839466E+03  d E =-.327060E-03
  in kB     -75.30662    -0.66823    -0.58153    -0.03725     0.01191    -0.01250
  largest force 28.9 meV/Å
point 13
DAV:   7    -0.878395029115E+03   -0.84656E-06   -0.46027E-06  2368   0.122E-02
   1 F= -.87839503E+03 E0= -.87839485E+03  d E =-.351409E-03
  in kB     -75.29251    -0.50741    -0.53623    -0.09856     0.06237    -0.17006
  largest force 19.6 meV/Å
```

The last point's cell, positions and forces are:

```
  volume of cell :      861.10
      direct lattice vectors                 reciprocal lattice vectors
     8.382812951 -0.010218280  0.018045702     0.119334211  0.037229049  0.001332544
     2.902910810 -9.307534809  0.070612471    -0.000126700 -0.107494614 -0.002011917
     0.058847496  0.206597593-11.041997232     0.000194215 -0.000626575 -0.090574015

 POSITION                                       TOTAL-FORCE (eV/Angst)
 -----------------------------------------------------------------------------------
      6.38514     -4.76816     -3.36900         0.003111      0.001366      0.003550
      6.40899     -1.10679     -5.10988        -0.007779     -0.003509     -0.004050
      9.08377     -6.11382     -6.82555         0.001668     -0.000332      0.005952
      7.75043     -5.39634    -10.63881        -0.004004      0.003834      0.000422
      2.25240     -2.88473     -4.25477         0.008896     -0.002581     -0.005790
      4.92819     -4.17920     -7.50018        -0.002391      0.001353     -0.002148
      7.69262     -3.67752     -5.78312         0.000113      0.001299      0.000533
      3.69738     -5.31968     -5.10339         0.010041      0.000900      0.007648
      6.35245     -2.99522     -9.64265         0.002097     -0.008296     -0.003189
      5.24200     -6.17413     -1.25752         0.000355      0.002070     -0.001647
     10.26372     -8.63912     -7.07286         0.000250      0.004873      0.005975
      8.85705     -4.36512     -2.09913        -0.004434     -0.010262     -0.002347
      3.85631     -1.70155     -6.39209         0.004791      0.001731      0.018898
      5.07596     -2.32780     -2.88977        -0.002667      0.002265     -0.009879
      8.99850     -8.06404     -0.32744         0.001556      0.010990     -0.002291
      0.71523     -0.58690     -3.71740        -0.005148      0.007728     -0.002622
      2.15569     -4.79629     -8.82519         0.001873     -0.011987     -0.004067
      6.64887     -6.54255     -8.12412        -0.006993     -0.001000     -0.007496
      3.53539     -7.49437     -9.78725        -0.001327      0.002339      0.003312
      3.52422     -3.59795     -0.34392         0.003826      0.003770      0.000093
      4.84384     -0.17365     -9.02816         0.001681     -0.001554      0.002318
      6.37597     -9.00795     -1.86774         0.001435     -0.001426     -0.001238
      9.10684     -2.03737     -8.25138        -0.004152      0.002484     -0.000510
      2.29641     -6.94890     -2.79930         0.001392     -0.005160     -0.000710
      4.97513     -8.18504     -5.88658        -0.002612     -0.001109     -0.000834
      7.66269     -1.56469     -1.04626        -0.001579      0.000213      0.000118
 -----------------------------------------------------------------------------------
    total drift:                                0.002046      0.004636      0.002363
```

The levels, in eV, are:

```
on the mesh  k = 0.0000 0.0000 0.0000  highest filled 2.8539  lowest empty 2.9404
```

The gap is 2.9404 − 2.8539 = 0.0865 eV.

Step 5:

```
point 1
DAV:  14    -0.877018001736E+03   -0.12878E-05   -0.47156E-06  2536   0.926E-03
   1 F= -.87701800E+03 E0= -.87701734E+03  d E =-.132065E-02
  in kB     -96.04043    -8.64714    -9.85706     0.92262    -0.33816     2.83754
  largest force 248.8 meV/Å
point 2
DAV:  11    -0.877070265866E+03   -0.24529E-06   -0.12862E-06  2000   0.103E-02
   1 F= -.87707027E+03 E0= -.87707026E+03  d E =-.112016E-04
  in kB     -75.44316     6.62846     5.78882    -0.19400    -0.45693     1.16861
  largest force 356.8 meV/Å
point 3
DAV:  11    -0.877023094830E+03    0.14602E-06   -0.11868E-06  2048   0.711E-03
   1 F= -.87702309E+03 E0= -.87702308E+03  d E =-.366560E-04
  in kB     -75.76067     3.57137     2.77713    -1.70245    -1.23601    -2.77036
  largest force 595.6 meV/Å
point 4
DAV:  10    -0.877132799721E+03   -0.33712E-06   -0.29780E-06  2400   0.108E-02
   1 F= -.87713280E+03 E0= -.87713278E+03  d E =-.302320E-04
  in kB     -80.41515     0.59226     0.76150    -0.34574    -0.00038     0.44678
  largest force 139.7 meV/Å
point 5
DAV:  10    -0.877150338717E+03    0.33127E-06   -0.11466E-06  1960   0.804E-03
   1 F= -.87715034E+03 E0= -.87715032E+03  d E =-.300247E-04
  in kB     -81.01178    -0.46291    -0.28320    -0.13366    -0.38567     0.43282
  largest force 148.5 meV/Å
point 6
DAV:  10    -0.877144538351E+03    0.19947E-06   -0.34841E-06  2432   0.109E-02
   1 F= -.87714454E+03 E0= -.87714453E+03  d E =-.145253E-04
  in kB     -77.43317    -2.09195    -0.17625     1.31191     0.21682     0.36197
  largest force 204.7 meV/Å
point 7
DAV:  10    -0.877162515377E+03    0.60852E-06   -0.17338E-06  2232   0.119E-02
   1 F= -.87716252E+03 E0= -.87716250E+03  d E =-.209317E-04
  in kB     -80.14026    -0.26528    -0.36488    -0.38035    -0.21884    -0.32041
  largest force 70.8 meV/Å
point 8
DAV:  10    -0.877171217778E+03    0.10078E-06   -0.11646E-06  2048   0.985E-03
   1 F= -.87717122E+03 E0= -.87717122E+03  d E =-.401630E-05
  in kB     -78.62738    -1.53591    -0.79823    -0.03741     0.24688     0.20600
  largest force 81.8 meV/Å
point 9
DAV:  10    -0.877180475887E+03    0.12955E-06   -0.80516E-07  1984   0.976E-03
   1 F= -.87718048E+03 E0= -.87718048E+03  d E =-.150534E-05
  in kB     -76.66757    -0.98848    -0.23147     0.03577     0.29698    -0.23077
  largest force 49.5 meV/Å
point 10
DAV:  10    -0.877179092330E+03    0.11878E-06   -0.14489E-06  2000   0.906E-03
   1 F= -.87717909E+03 E0= -.87717909E+03  d E =-.323457E-07
  in kB     -72.47141     0.14316    -0.19513    -0.36679    -0.11792    -0.06019
  largest force 203.7 meV/Å
point 11
DAV:   9    -0.877185925125E+03   -0.11444E-05   -0.47742E-06  2600   0.125E-02
   1 F= -.87718593E+03 E0= -.87718592E+03  d E =-.317039E-06
  in kB     -75.48322    -0.39116    -0.17518     0.01654     0.06141    -0.58636
  largest force 38.5 meV/Å
point 12
DAV:   8    -0.877189968209E+03    0.10588E-05   -0.32652E-06  2280   0.167E-02
   1 F= -.87718997E+03 E0= -.87718997E+03  d E =-.394146E-07
  in kB     -74.34500    -0.47375    -0.43326    -0.33077     0.14360    -0.17102
  largest force 40.1 meV/Å
point 13
DAV:   8    -0.877194400978E+03    0.54148E-06   -0.12414E-05  3304   0.240E-02
   1 F= -.87719440E+03 E0= -.87719440E+03  d E =-.257072E-08
  in kB     -72.54414    -0.75808    -0.67005    -0.20354     0.25434    -0.17239
  largest force 59.7 meV/Å
point 14
DAV:   9    -0.877197671905E+03   -0.61749E-06   -0.30341E-06  2392   0.107E-02
   1 F= -.87719767E+03 E0= -.87719767E+03  d E =-.349002E-10
  in kB     -69.78389    -0.50037     0.38826     0.41126    -0.06533    -0.42596
  largest force 134.4 meV/Å
point 15
DAV:   9    -0.877206078797E+03    0.31903E-06   -0.61575E-06  2976   0.141E-02
   1 F= -.87720608E+03 E0= -.87720608E+03  d E =-.498160E-13
  in kB     -66.98915    -0.64546    -0.29159    -0.21633     0.21319    -0.73411
  largest force 121.6 meV/Å
point 16
DAV:  10    -0.877206238474E+03   -0.47978E-07   -0.33094E-06  2528   0.129E-02
   1 F= -.87720624E+03 E0= -.87720624E+03  d E =-.146152E-17
  in kB     -64.15033    -0.25060    -2.15300    -1.00858     0.48945    -0.10480
  largest force 220.9 meV/Å
point 17
DAV:  10    -0.877218603164E+03    0.72541E-06   -0.13686E-06  1992   0.111E-02
   1 F= -.87721860E+03 E0= -.87721860E+03  d E =-.488323E-11
  in kB     -67.47266     0.28951    -0.75755    -0.87742     0.31664    -1.01966
  largest force 131.2 meV/Å
point 18
DAV:  10    -0.877223711867E+03   -0.33314E-06   -0.82831E-07  2064   0.945E-03
   1 F= -.87722371E+03 E0= -.87722371E+03  d E =-.755987E-11
  in kB     -65.94125    -0.92178    -0.33054    -0.03037    -0.03631    -0.11059
  largest force 162.0 meV/Å
```

The last point's cell, positions and forces are:

```
  volume of cell :      883.83
      direct lattice vectors                 reciprocal lattice vectors
     8.634745559  0.070289101  0.201096775     0.115545656  0.036306701 -0.001289475
     2.904899561 -9.241626507  0.089611875     0.000913865 -0.107933487 -0.001513913
    -0.171589002  0.153563228-11.051776576     0.002109865 -0.000214532 -0.090518929

 POSITION                                       TOTAL-FORCE (eV/Angst)
 -----------------------------------------------------------------------------------
      6.44540     -4.72859     -3.26633        -0.003159      0.025959     -0.010488
      6.22850     -1.11091     -5.08369         0.037049      0.035953     -0.028840
      9.06186     -6.02390     -6.68887         0.023801     -0.018472      0.006331
      7.55698     -5.38005    -10.60496        -0.001425     -0.022456     -0.010138
      2.31814     -2.88008     -4.16614         0.005023     -0.007935     -0.004977
      4.86453     -4.20139     -7.43704         0.076539      0.016399      0.035795
      7.66821     -3.56654     -5.68969        -0.001478     -0.013077     -0.001940
      3.93447     -5.27703     -4.91042         0.009876     -0.011067     -0.008716
      6.29697     -2.96585     -9.56241         0.015789     -0.085505     -0.039859
      5.26542     -6.07329     -1.09945         0.042426      0.008540      0.044944
     10.25057     -8.57253     -6.83763         0.029446     -0.006328      0.006448
      8.91263     -4.33218     -2.01709        -0.027809      0.019186      0.020144
      3.85471     -1.68978     -6.32972        -0.157917     -0.022246      0.028637
      5.12138     -2.27357     -2.80893         0.004794      0.003480      0.084503
      9.23724     -7.89149     -0.13773        -0.011105      0.015723     -0.030946
      1.09620     -0.50853     -3.46278         0.090594      0.002473      0.011466
      2.18739     -4.77000     -8.63580        -0.060214      0.016106     -0.042237
      6.70656     -6.48918     -7.99464        -0.060302      0.060382     -0.040609
      3.22189     -7.50306     -9.79890         0.039197      0.000884     -0.015909
      3.60967     -3.50172     -0.21054        -0.012800     -0.011534      0.024567
      4.84758     -0.14910     -8.93959        -0.028138      0.024912     -0.005045
      6.54770     -8.83880     -1.77082        -0.015906     -0.026119     -0.024259
      9.05221     -2.03073     -8.16094         0.018346      0.005141      0.013335
      2.28791     -6.91352     -2.80480        -0.005298      0.011630      0.004236
      4.77506     -8.21213     -5.98265         0.017150     -0.021175     -0.004241
      7.76994     -1.51732     -1.01216        -0.024479     -0.000855     -0.012203
 -----------------------------------------------------------------------------------
    total drift:                               -0.014395     -0.003772     -0.002565
```

The levels, in eV, are:

```
on the mesh  k = 0.0000 0.0000 0.0000  highest filled 2.4468  lowest empty 2.7864
```

The gap is 2.7864 − 2.4468 = 0.3396 eV.

The table follows the longest of each kind of bond that the unstrained crystal has, which are the contacts within 1.2 times an atom's nearest distance and under 1 Å longer than the sum of the covalent radii, or else under 1.1 times that sum, counting only a cation's distances to anions. Together, the steps are:

| strain (%) | stress (GPa) | energy (meV/atom) | volume (Å³/atom) | space group | gap on the mesh (eV) | longest Ca–P (Å) | longest Ca–Po (Å) | longest Sm–P (Å) | longest Sm–Po (Å) |
| --- | --- | --- | --- | --- | --- | --- | --- | --- | --- |
| 0.00 | -0.001 | 0.00 | 31.095 | P1 | 0.195 | 3.093 | 3.316 | 3.118 | 3.378 |
| 2.99 | 2.238 | 6.53 | 31.547 | P1 | 0.227 | 3.138 | 3.314 | 3.144 | 3.386 |
| 6.07 | 4.351 | 25.93 | 32.031 | P1 | 0.165 | 3.218 | 3.310 | 3.188 | 3.400 |
| 9.25 | 6.194 | 57.56 | 32.564 | P1 | 0.112 | 3.339 | 3.300 | 3.258 | 3.480 |
| 12.53 | 7.466 | 99.31 | 33.119 | P1 | 0.086 | 3.553 | 3.284 | 3.388 | 3.666 |
| 15.91 | 6.532 | 144.35 | 33.993 | P1 | 0.340 | 4.109 | 3.236 | 4.005 | 4.053 |

At step 5 the atoms were still moving when the relaxation stopped, with a force of 162 meV/Å, so that row is no relaxed state. In the relaxed steps the other five stresses stay within 0.024 GPa of the unstrained cell's. The first step's rise in stress over its strain is 74.8 GPa, where the elastic tensor, calculated separately, gives 76.4 for a very small one. The work of a step is the mean of stress times volume at its two ends, times its logarithmic strain, summed over the components. Up to step 4 that comes to 98.8 meV per atom, against a rise in energy of 99.3.

The stress was at its highest in the last relaxed step, and the next step did not settle, so that stress, 7.47 GPa at a strain of 12.5%, is only a lower bound on this path's strength.

### The shear on (0 0 1) along [1 0 0]

In Cartesian axes the plane's normal is (0.00, 0.00, 1.00), and the side that it faces slides along (1.00, 0.00, 0.00). Each step adds a strain of 4% to the last cell.

Step 1:

```
point 1
DAV:  16    -0.879518799323E+03    0.14892E-06   -0.12562E-06  1984   0.850E-03
   1 F= -.87951880E+03 E0= -.87951877E+03  d E =-.550924E-04
  in kB     -13.52326    -1.58105   -10.67413    -1.31251     0.24705   -12.82370
  largest force 2169.8 meV/Å
point 2
DAV:  10    -0.880333091432E+03    0.11628E-05   -0.16700E-06  2080   0.893E-03
   1 F= -.88033309E+03 E0= -.88033309E+03  d E =-.775560E-06
  in kB      -9.73081    -1.79914    -5.80749     0.13030    -1.49450   -13.23427
  largest force 955.6 meV/Å
point 3
DAV:  11    -0.880727165904E+03   -0.10626E-05   -0.15681E-06  2096   0.794E-03
   1 F= -.88072717E+03 E0= -.88072710E+03  d E =-.135734E-03
  in kB      -0.82050     2.40348    -1.48321    -0.88005     0.62430   -12.43583
  largest force 535.6 meV/Å
point 4
DAV:  10    -0.880801927705E+03    0.14983E-06   -0.39249E-06  2568   0.115E-02
   1 F= -.88080193E+03 E0= -.88080178E+03  d E =-.294376E-03
  in kB      -2.84099    -1.08887    -0.78381     0.57819    -1.21690   -14.30880
  largest force 267.2 meV/Å
point 5
DAV:  11    -0.880744492564E+03    0.26945E-06   -0.15510E-06  2048   0.898E-03
   1 F= -.88074449E+03 E0= -.88074419E+03  d E =-.600707E-03
  in kB       2.55128    -0.39217    -1.77584     2.80387     2.74780   -13.35091
  largest force 434.1 meV/Å
point 6
DAV:  10    -0.880825469408E+03   -0.50706E-07   -0.19161E-06  2120   0.124E-02
   1 F= -.88082547E+03 E0= -.88082514E+03  d E =-.651423E-03
  in kB      -0.76991    -1.59341    -0.45580    -0.04096    -0.36784   -13.52362
  largest force 120.6 meV/Å
point 7
DAV:  10    -0.880811612257E+03    0.17419E-06   -0.11028E-06  2024   0.112E-02
   1 F= -.88081161E+03 E0= -.88081151E+03  d E =-.200312E-03
  in kB      -0.49864     2.64722    -1.55109    -0.74258     1.20655   -13.94651
  largest force 331.2 meV/Å
point 8
DAV:   9    -0.880832335777E+03   -0.26939E-06   -0.26687E-06  2256   0.115E-02
   1 F= -.88083234E+03 E0= -.88083201E+03  d E =-.651194E-03
  in kB      -0.61576    -0.88591    -0.46490     0.03585    -0.16476   -13.78581
  largest force 48.2 meV/Å
point 9
DAV:   8    -0.880831683550E+03   -0.98847E-06   -0.31423E-06  2408   0.146E-02
   1 F= -.88083168E+03 E0= -.88083134E+03  d E =-.688275E-03
  in kB      -0.20555    -0.25932    -0.47363     0.25451     0.03790   -13.99103
  largest force 100.6 meV/Å
point 10
DAV:   8    -0.880834041689E+03    0.47741E-06   -0.15741E-06  2064   0.137E-02
   1 F= -.88083404E+03 E0= -.88083374E+03  d E =-.613262E-03
  in kB      -0.78106    -0.73632    -0.50831    -0.00810    -0.09473   -13.87143
  largest force 22.7 meV/Å
point 11
DAV:   7    -0.880834804452E+03   -0.15913E-06   -0.59354E-06  2936   0.176E-02
   1 F= -.88083480E+03 E0= -.88083448E+03  d E =-.639166E-03
  in kB      -0.55618    -0.48718    -0.64311     0.03179     0.10811   -13.84952
  largest force 30.7 meV/Å
point 12
DAV:   8    -0.880834131807E+03   -0.14583E-06   -0.11311E-06  2080   0.102E-02
   1 F= -.88083413E+03 E0= -.88083387E+03  d E =-.516572E-03
  in kB      -0.35485    -0.74972    -0.42365     0.25028     0.15383   -13.72693
  largest force 37.8 meV/Å
point 13
DAV:   8    -0.880835034228E+03   -0.17740E-06   -0.92528E-07  1976   0.943E-03
   1 F= -.88083503E+03 E0= -.88083473E+03  d E =-.611549E-03
  in kB      -0.70057    -0.61312    -0.55861     0.04208    -0.01670   -13.89095
  largest force 13.6 meV/Å
```

The last point's cell, positions and forces are:

```
  volume of cell :      809.41
      direct lattice vectors                 reciprocal lattice vectors
     7.402890787 -0.001810300 -0.004510997     0.135088762  0.036234701 -0.004044313
     2.551457747 -9.510436443  0.016182872    -0.000026572 -0.105157166 -0.001405511
    -0.385454161  0.153768489-11.497322544    -0.000053040 -0.000162229 -0.086977163

 POSITION                                       TOTAL-FORCE (eV/Angst)
 -----------------------------------------------------------------------------------
      5.43322     -4.88205     -3.58566        -0.001379      0.002850      0.000118
      5.43863     -1.14356     -5.35891         0.001422      0.000629      0.000253
      7.84250     -6.28258     -7.08706        -0.003716     -0.000471     -0.002170
      6.45954     -5.55519    -11.09197         0.004389     -0.005050      0.002083
      1.73543     -2.99085     -4.46560        -0.001952      0.002941     -0.001873
      4.07900     -4.30331     -7.84019        -0.002757     -0.000561     -0.000090
      6.61719     -3.79296     -6.03575        -0.001555     -0.000596     -0.001079
      2.96946     -5.50083     -5.40570        -0.004055      0.001007     -0.001006
      5.25344     -3.11244    -10.11772        -0.000522      0.003249      0.003287
      4.47790     -6.26940     -1.38554         0.001235     -0.001183     -0.000064
      8.85840     -8.86934     -7.42468        -0.001245     -0.000620     -0.001585
      7.80140     -4.39680     -2.23799         0.001539      0.001338     -0.000617
      3.06000     -1.83034     -6.74145        -0.001896     -0.003666     -0.000785
      4.23005     -2.40000     -3.09769         0.009306     -0.006568      0.007421
      7.94180     -8.26209     -0.35231         0.000248      0.000797     -0.000129
      0.39955     -0.55928     -3.87333        -0.004747     -0.001242     -0.001050
      1.59171     -5.01136     -9.23956        -0.003530      0.000854     -0.000722
      5.49102     -6.70214     -8.54247        -0.000222      0.003667     -0.000495
      2.88072     -7.75885    -10.23135        -0.000066     -0.001375     -0.001198
      2.99420     -3.61384     -0.37264         0.005037     -0.003435      0.000326
      3.89233     -0.22517     -9.39297         0.000485      0.002541      0.000787
      5.49846     -9.16794     -2.03043         0.002106     -0.002546     -0.002899
      0.41013     -2.12182     -8.60422        -0.001924     -0.000037     -0.000164
      9.16834     -7.13806     -2.99333         0.005386     -0.001242      0.004063
      4.35040     -8.35628     -6.05970        -0.003213      0.008348     -0.001344
      6.76161     -1.59771     -1.11579         0.001624      0.000372     -0.001069
 -----------------------------------------------------------------------------------
    total drift:                                0.003223      0.000688      0.002155
```

The levels, in eV, are:

```
on the mesh  k = 0.0000 0.0000 0.0000  highest filled 3.1986  lowest empty 3.2727
```

The gap is 3.2727 − 3.1986 = 0.0741 eV.

Step 2:

```
point 1
DAV:  11    -0.878724059483E+03    0.55779E-06   -0.54381E-06  2720   0.990E-03
   1 F= -.87872406E+03 E0= -.87872402E+03  d E =-.733018E-04
  in kB     -21.68895    -6.20489   -13.18156    -2.55836    -1.72102   -22.48790
  largest force 2143.5 meV/Å
point 2
DAV:  10    -0.879698688305E+03   -0.75089E-06   -0.25811E-06  2176   0.996E-03
   1 F= -.87969869E+03 E0= -.87969868E+03  d E =-.157712E-04
  in kB     -16.26048    -4.67590    -7.22763    -0.77175    -3.79978   -23.91954
  largest force 984.9 meV/Å
point 3
DAV:  10    -0.880244929273E+03   -0.76905E-06   -0.51988E-06  2936   0.121E-02
   1 F= -.88024493E+03 E0= -.88024460E+03  d E =-.659459E-03
  in kB      -3.81499     3.28783    -1.91803    -1.62851    -0.91139   -23.41813
  largest force 602.9 meV/Å
point 4
DAV:  10    -0.880371250924E+03    0.64992E-06   -0.28262E-06  2296   0.121E-02
   1 F= -.88037125E+03 E0= -.88037100E+03  d E =-.509617E-03
  in kB      -3.87909    -0.80066    -0.43042     0.50824    -1.84482   -25.06806
  largest force 381.5 meV/Å
point 5
DAV:  10    -0.880399935177E+03   -0.32118E-06   -0.16046E-06  2072   0.966E-03
   1 F= -.88039994E+03 E0= -.88039984E+03  d E =-.180896E-03
  in kB       1.36964    -2.06928    -1.61216     1.18865     0.54865   -25.10900
  largest force 303.7 meV/Å
point 6
DAV:  10    -0.880329369860E+03   -0.41175E-06   -0.22194E-06  2336   0.121E-02
   1 F= -.88032937E+03 E0= -.88032936E+03  d E =-.100840E-04
  in kB       1.75395    -1.80284    -0.79891     0.17605     2.15781   -24.44835
  largest force 906.9 meV/Å
point 7
DAV:  10    -0.880432371829E+03    0.64880E-06   -0.10468E-06  1976   0.129E-02
   1 F= -.88043237E+03 E0= -.88043217E+03  d E =-.403416E-03
  in kB       0.19948    -0.57330    -0.24519     0.57156     0.02546   -25.40037
  largest force 113.3 meV/Å
point 8
DAV:  10    -0.880402194675E+03   -0.45196E-06   -0.89632E-07  1984   0.935E-03
   1 F= -.88040219E+03 E0= -.88040193E+03  d E =-.536641E-03
  in kB      -2.58396     0.52863    -1.80158    -1.20703    -0.09937   -25.68947
  largest force 420.2 meV/Å
point 9
DAV:  10    -0.880436658013E+03    0.74707E-06   -0.69677E-07  1960   0.824E-03
   1 F= -.88043666E+03 E0= -.88043650E+03  d E =-.319677E-03
  in kB      -0.73218    -0.83405    -0.77725     0.25262     0.21702   -25.48511
  largest force 60.0 meV/Å
point 10
DAV:   8    -0.880435009307E+03    0.77297E-06   -0.26188E-06  2216   0.132E-02
   1 F= -.88043501E+03 E0= -.88043491E+03  d E =-.208295E-03
  in kB      -0.22432    -1.21259    -0.35205     0.19521    -0.06164   -25.33637
  largest force 118.3 meV/Å
point 11
DAV:   8    -0.880438225651E+03   -0.71846E-06   -0.13919E-06  1984   0.111E-02
   1 F= -.88043823E+03 E0= -.88043808E+03  d E =-.298991E-03
  in kB      -0.62002    -0.39888    -0.53815     0.15056     0.14027   -25.49857
  largest force 21.5 meV/Å
point 12
DAV:   8    -0.880438344848E+03    0.11745E-05   -0.25348E-06  2264   0.903E-03
   1 F= -.88043834E+03 E0= -.88043822E+03  d E =-.240601E-03
  in kB      -0.52744    -0.79141    -0.35424     0.17088    -0.00411   -25.47085
  largest force 45.5 meV/Å
point 13
DAV:   8    -0.880437832892E+03    0.11427E-05   -0.23183E-06  2352   0.109E-02
   1 F= -.88043783E+03 E0= -.88043773E+03  d E =-.212290E-03
  in kB      -0.67149    -1.04005    -0.78485     0.33241     0.07280   -25.29826
  largest force 53.9 meV/Å
point 14
DAV:   8    -0.880438795982E+03   -0.12820E-05   -0.17204E-06  2328   0.103E-02
   1 F= -.88043880E+03 E0= -.88043868E+03  d E =-.237747E-03
  in kB      -0.68152    -0.60138    -0.52545     0.11342     0.08346   -25.51699
  largest force 17.6 meV/Å
```

The last point's cell, positions and forces are:

```
  volume of cell :      810.21
      direct lattice vectors                 reciprocal lattice vectors
     7.340331818  0.002000330 -0.004840847     0.136217670  0.036021145 -0.009306206
     2.526856520 -9.545648993  0.038393811     0.000027464 -0.104759111 -0.001643621
    -0.837851598  0.181191300-11.562550402    -0.000056939 -0.000362937 -0.086487671

 POSITION                                       TOTAL-FORCE (eV/Angst)
 -----------------------------------------------------------------------------------
      5.27585     -4.88866     -3.58916         0.002418     -0.000965      0.003294
      5.17497     -1.13291     -5.38434         0.006988     -0.001065      0.002493
      7.45230     -6.29341     -7.11037        -0.002471     -0.001337      0.002831
      5.96174     -5.54930    -11.14710         0.002390     -0.001938     -0.003440
      1.54731     -2.99349     -4.47847        -0.001010      0.003718      0.003747
      3.71850     -4.30696     -7.87289         0.002001     -0.000533     -0.001343
      6.32907     -3.78917     -6.05548         0.003438     -0.002382     -0.004536
      2.71288     -5.50795     -5.43141        -0.007386      0.000850     -0.006207
      4.82941     -3.09907    -10.16804         0.001677      0.006860      0.005713
      4.38538     -6.28044     -1.36714         0.001230     -0.002722     -0.000597
      8.48122     -8.87534     -7.44299        -0.002583     -0.002807     -0.002699
      7.64496     -4.39471     -2.23701         0.002228      0.001786      0.000481
      2.77790     -1.82615     -6.76579         0.004917      0.002389      0.001546
      4.04939     -2.41693     -3.11008        -0.001789     -0.001689      0.002002
      7.83931     -8.29499     -0.33994         0.000490     -0.003015      0.001217
      0.21993     -0.54622     -3.90448        -0.017312     -0.000664     -0.003128
      1.23284     -5.01473     -9.26261         0.000828      0.001617     -0.002593
      5.09914     -6.69803     -8.59471         0.000394     -0.002107      0.002460
      2.44827     -7.78009    -10.28738         0.001355     -0.000625     -0.001517
      2.95209     -3.61046     -0.34156        -0.004845     -0.005278     -0.009162
      3.50992     -0.20425     -9.41974         0.003957      0.005588      0.003777
      5.38630     -9.17556     -2.06493        -0.001640     -0.001176     -0.000766
      0.07254     -2.11558     -8.64200         0.003493      0.003255     -0.000402
      9.01358     -7.14014     -2.96731        -0.000578      0.004273     -0.000935
      4.04502     -8.37354     -6.09982         0.001853      0.000456      0.003255
      6.63533     -1.59879     -1.13631        -0.000042     -0.002489      0.004508
 -----------------------------------------------------------------------------------
    total drift:                                0.005995      0.000835      0.005038
```

The levels, in eV, are:

```
on the mesh  k = 0.0000 0.0000 0.0000  highest filled 3.2226  lowest empty 3.3170
```

The gap is 3.3170 − 3.2226 = 0.0944 eV.

Step 3:

```
point 1
DAV:  12    -0.879757840804E+03    0.54638E-06   -0.12387E-05  3112   0.148E-02
   1 F= -.87975784E+03 E0= -.87975784E+03  d E =-.111624E-07
  in kB      -6.39340     3.57649     6.44836     0.03566    -2.70757   -41.53176
  largest force 255.0 meV/Å
point 2
DAV:  10    -0.879785211022E+03   -0.25577E-06   -0.15608E-06  1984   0.107E-02
   1 F= -.87978521E+03 E0= -.87978521E+03  d E =-.803998E-08
  in kB       4.79450    -3.10923    -0.70627     0.50288     2.20643   -32.59406
  largest force 248.8 meV/Å
point 3
DAV:  10    -0.879603707884E+03   -0.58953E-06   -0.85232E-06  2768   0.156E-02
   1 F= -.87960371E+03 E0= -.87960371E+03  d E =-.579188E-07
  in kB      -0.15509     2.34829    -7.99021     0.99226     1.72390   -32.21120
  largest force 859.3 meV/Å
point 4
DAV:  10    -0.879817884106E+03    0.93162E-06   -0.69163E-06  2736   0.165E-02
   1 F= -.87981788E+03 E0= -.87981788E+03  d E =-.183642E-07
  in kB      -0.10647    -1.87786    -0.90285    -0.44558     0.25460   -35.30972
  largest force 107.9 meV/Å
point 5
DAV:   9    -0.879795704658E+03   -0.26145E-06   -0.31014E-06  2312   0.111E-02
   1 F= -.87979570E+03 E0= -.87979570E+03  d E =-.463056E-07
  in kB      -2.69820    -0.23939    -0.60006     1.02840    -0.13717   -36.16494
  largest force 245.9 meV/Å
point 6
DAV:  10    -0.879821722790E+03    0.26752E-06   -0.84798E-07  2000   0.904E-03
   1 F= -.87982172E+03 E0= -.87982172E+03  d E =-.290234E-07
  in kB      -0.30352    -0.48340    -0.24302    -0.12987    -0.17417   -35.51647
  largest force 55.3 meV/Å
point 7
DAV:   9    -0.879817017216E+03   -0.51742E-06   -0.18482E-06  2064   0.955E-03
   1 F= -.87981702E+03 E0= -.87981702E+03  d E =-.128080E-07
  in kB      -0.56868    -0.09175    -0.29770     0.88125     0.42751   -35.48499
  largest force 111.2 meV/Å
point 8
DAV:   8    -0.879822658761E+03    0.55016E-06   -0.62283E-06  2976   0.167E-02
   1 F= -.87982266E+03 E0= -.87982266E+03  d E =-.348962E-07
  in kB      -0.75491    -0.88022    -0.58097    -0.07765    -0.04006   -35.42968
  largest force 26.3 meV/Å
point 9
DAV:   8    -0.879822028365E+03    0.48751E-06   -0.15484E-06  2168   0.105E-02
   1 F= -.87982203E+03 E0= -.87982203E+03  d E =-.267115E-07
  in kB      -0.91093    -0.94225    -0.85681     0.15764     0.19301   -35.40234
  largest force 66.4 meV/Å
point 10
DAV:   8    -0.879822942723E+03   -0.12182E-05   -0.75497E-07  1968   0.902E-03
   1 F= -.87982294E+03 E0= -.87982294E+03  d E =-.310659E-07
  in kB      -0.60957    -0.61943    -0.45062    -0.00005    -0.01503   -35.43966
  largest force 11.3 meV/Å
```

The last point's cell, positions and forces are:

```
  volume of cell :      813.18
      direct lattice vectors                 reciprocal lattice vectors
     7.282257419  0.013450153 -0.004792192     0.137244519  0.035686198 -0.014627212
     2.494096659 -9.574922472  0.041601619     0.000191725 -0.104396764 -0.001660952
    -1.289954741  0.183089454-11.656729636    -0.000055738 -0.000387252 -0.085787269

 POSITION                                       TOTAL-FORCE (eV/Angst)
 -----------------------------------------------------------------------------------
      5.12000     -4.88773     -3.60034         0.001933     -0.002111      0.003334
      4.91304     -1.13130     -5.42629         0.001052      0.001403     -0.001005
      7.06394     -6.30761     -7.16656        -0.000254     -0.001216      0.001109
      5.45603     -5.56178    -11.24984        -0.000333      0.003353      0.001777
      1.35744     -2.99834     -4.51055         0.000216      0.002325      0.001369
      3.36339     -4.31919     -7.93977        -0.000069     -0.001825      0.001733
      6.04899     -3.79283     -6.09072        -0.003757     -0.000554      0.000150
      2.43591     -5.52617     -5.49146        -0.010429     -0.001220     -0.004116
      4.41985     -3.09811    -10.25035        -0.005658     -0.003999     -0.000607
      4.28669     -6.29284     -1.36847         0.009696      0.000549      0.005832
      8.10227     -8.88580     -7.50012         0.001871     -0.000831      0.000610
      7.48403     -4.38876     -2.24869         0.006364     -0.004205      0.002011
      2.50601     -1.83217     -6.81067        -0.002576     -0.002091      0.000281
      3.86022     -2.43147     -3.13480        -0.009561      0.001255     -0.004723
      7.72175     -8.32276     -0.34873        -0.002339      0.006584      0.001478
      0.01798     -0.54212     -3.95305         0.003071     -0.001865      0.000611
      0.88505     -5.02812     -9.31599        -0.000130     -0.000167     -0.001447
      4.71213     -6.70623     -8.67768        -0.001282     -0.001466     -0.003503
      2.00505     -7.81030    -10.37729         0.003644     -0.002122      0.002578
      2.90900     -3.61176     -0.32147        -0.002480      0.003914      0.001751
      3.13959     -0.19833     -9.47248         0.001629     -0.000260     -0.001739
      5.25918     -9.18522     -2.10810         0.005120      0.003969     -0.004860
     -0.26680     -2.12691     -8.69747        -0.001984      0.000053     -0.002529
      1.58023     -7.14543     -2.95870         0.007360     -0.003252      0.001553
      3.73473     -8.40128     -6.17282        -0.000984      0.003238     -0.002495
      6.51236     -1.59430     -1.16784        -0.000120      0.000538      0.000844
 -----------------------------------------------------------------------------------
    total drift:                               -0.005634     -0.002150     -0.000028
```

The levels, in eV, are:

```
on the mesh  k = 0.0000 0.0000 0.0000  highest filled 3.1815  lowest empty 3.3842
```

The gap is 3.3842 − 3.1815 = 0.2027 eV.

Step 4:

```
point 1
DAV:  14    -0.878954404048E+03    0.23845E-06   -0.49769E-06  2576   0.925E-03
   1 F= -.87895440E+03 E0= -.87895440E+03  d E =-.119023E-10
  in kB      -6.40413     3.72073     7.87483     0.33475    -2.19369   -49.74156
  largest force 244.6 meV/Å
point 2
DAV:  10    -0.878968119899E+03   -0.46536E-06   -0.11959E-06  1984   0.132E-02
   1 F= -.87896812E+03 E0= -.87896812E+03  d E =-.135057E-10
  in kB       5.16998    -4.79328    -2.62409     1.38092     2.92548   -37.89106
  largest force 386.3 meV/Å
point 3
DAV:  14    -0.878726063228E+03   -0.29300E-07   -0.82540E-07  1984   0.749E-03
   1 F= -.87872606E+03 E0= -.87872606E+03  d E =-.512732E-11
  in kB       1.95149    -1.62666    -5.44492    -2.02080     1.82929   -36.89823
  largest force 1068.7 meV/Å
point 4
DAV:  10    -0.879027813283E+03    0.47846E-06   -0.72176E-06  2760   0.143E-02
   1 F= -.87902781E+03 E0= -.87902781E+03  d E =-.388830E-11
  in kB       0.71567    -1.99653    -1.30832     0.03518     0.67236   -41.50489
  largest force 111.5 meV/Å
point 5
DAV:  10    -0.879022874118E+03    0.75393E-07   -0.15250E-06  2176   0.104E-02
   1 F= -.87902287E+03 E0= -.87902287E+03  d E =-.145839E-10
  in kB      -1.69594    -0.77052    -0.82015    -0.06214     0.07055   -42.58285
  largest force 214.4 meV/Å
point 6
DAV:  10    -0.879036258737E+03    0.12875E-05   -0.14456E-06  2168   0.974E-03
   1 F= -.87903626E+03 E0= -.87903626E+03  d E =-.588458E-11
  in kB       0.27041    -1.04093    -0.36705    -0.00258     0.03064   -41.94618
  largest force 62.3 meV/Å
point 7
DAV:   8    -0.879038944714E+03    0.39888E-06   -0.41070E-06  2616   0.139E-02
   1 F= -.87903894E+03 E0= -.87903894E+03  d E =-.922120E-11
  in kB      -0.59776    -0.83140    -0.66914    -0.00042     0.27740   -42.02153
  largest force 74.1 meV/Å
point 8
DAV:  10    -0.879041404708E+03    0.16836E-06   -0.86126E-07  1968   0.837E-03
   1 F= -.87904140E+03 E0= -.87904140E+03  d E =-.101035E-10
  in kB      -1.19642    -1.12174    -0.78911     0.09495    -0.01783   -41.77954
  largest force 61.4 meV/Å
point 9
DAV:  10    -0.879039675866E+03   -0.49536E-06   -0.89014E-06  3176   0.101E-02
   1 F= -.87903968E+03 E0= -.87903968E+03  d E =-.176553E-10
  in kB      -0.86568    -0.74105    -0.29771     0.20153    -0.38273   -41.48127
  largest force 169.1 meV/Å
point 10
DAV:   9    -0.879043240744E+03    0.56775E-06   -0.56087E-06  2232   0.122E-02
   1 F= -.87904324E+03 E0= -.87904324E+03  d E =-.109224E-10
  in kB      -0.40540    -0.30129    -0.21442     0.00055    -0.03285   -41.67315
  largest force 34.4 meV/Å
point 11
DAV:  10    -0.879044715355E+03    0.33713E-06   -0.75973E-07  1912   0.739E-03
   1 F= -.87904472E+03 E0= -.87904472E+03  d E =-.994692E-11
  in kB      -0.78505    -0.78385    -0.58604     0.01921    -0.06509   -41.50061
  largest force 34.3 meV/Å
point 12
DAV:   8    -0.879046198275E+03    0.73488E-06   -0.10128E-05  2688   0.159E-02
   1 F= -.87904620E+03 E0= -.87904620E+03  d E =-.126037E-10
  in kB      -0.69686    -0.87591    -0.58687    -0.00438    -0.04261   -41.26565
  largest force 26.3 meV/Å
point 13
DAV:   9    -0.879047901252E+03   -0.51484E-06   -0.73276E-06  2616   0.114E-02
   1 F= -.87904790E+03 E0= -.87904790E+03  d E =-.129157E-10
  in kB      -0.17949    -0.25762    -0.25101     0.17169     0.01499   -40.91488
  largest force 31.3 meV/Å
point 14
DAV:  11    -0.879045908324E+03    0.69042E-07   -0.11356E-06  2168   0.893E-03
   1 F= -.87904591E+03 E0= -.87904591E+03  d E =-.210214E-10
  in kB      -0.46774    -0.95642    -0.64176     0.82483     0.31663   -39.93961
  largest force 138.4 meV/Å
point 15
DAV:  10    -0.879049856017E+03    0.16736E-06   -0.11803E-06  2104   0.102E-02
   1 F= -.87904986E+03 E0= -.87904986E+03  d E =-.116773E-10
  in kB      -0.65962    -0.52884    -0.63389    -0.22761    -0.16223   -40.65449
  largest force 31.8 meV/Å
point 16
DAV:   9    -0.879050277336E+03    0.11678E-05   -0.13496E-06  2160   0.114E-02
   1 F= -.87905028E+03 E0= -.87905028E+03  d E =-.170610E-10
  in kB      -0.93454    -1.25138    -0.62365     0.03662    -0.12297   -40.32229
  largest force 60.7 meV/Å
point 17
DAV:  10    -0.879050705516E+03    0.12927E-05   -0.30298E-06  2240   0.109E-02
   1 F= -.87905071E+03 E0= -.87905071E+03  d E =-.510503E-10
  in kB      -1.24760    -1.54308    -0.92070     0.35803     0.21634   -39.78140
  largest force 65.2 meV/Å
point 18
DAV:  11    -0.879051150327E+03    0.43461E-06   -0.90756E-07  2104   0.616E-03
   1 F= -.87905115E+03 E0= -.87905115E+03  d E =-.153578E-10
  in kB      -0.02581     0.17283    -0.24778     0.01810    -0.12213   -40.19522
  largest force 44.7 meV/Å
```

The last point's cell, positions and forces are:

```
  volume of cell :      818.72
      direct lattice vectors                 reciprocal lattice vectors
     7.251274002  0.035844506 -0.004720476     0.137719201  0.035319648 -0.019981419
     2.456258606 -9.566729368  0.019040448     0.000515156 -0.104399452 -0.001400050
    -1.748371968  0.149432629-11.786274401    -0.000054325 -0.000182801 -0.084838712

 POSITION                                       TOTAL-FORCE (eV/Angst)
 -----------------------------------------------------------------------------------
      5.06246     -4.84487     -3.58456        -0.000844      0.006896     -0.011374
      4.64411     -1.14345     -5.50750         0.016111     -0.000955      0.015816
      6.67649     -6.32211     -7.28241         0.016167     -0.006455      0.031817
      4.99695     -5.56688    -11.37033         0.003948      0.001923     -0.003260
      1.16962     -2.99455     -4.56436        -0.009655     -0.020960      0.020348
      2.97983     -4.34381     -8.03879        -0.010384      0.032351     -0.023094
      5.71938     -3.81192     -6.15981        -0.013377      0.002643      0.001485
      1.90726     -5.58825     -5.67813        -0.010925     -0.015492     -0.008761
      4.02257     -3.10157    -10.35655        -0.004844     -0.014512     -0.001412
      4.25983     -6.26351     -1.36660         0.008664     -0.001734      0.036998
      7.73426     -8.90455     -7.62935        -0.001775      0.012332     -0.005083
      7.39697     -4.34567     -2.25416         0.009399     -0.017236      0.031882
      2.21230     -1.85019     -6.88310         0.011933      0.008988     -0.013330
      3.67918     -2.44833     -3.18186         0.010613      0.005685      0.008772
      7.64165     -8.31140     -0.38597         0.005079      0.027572      0.034860
     -0.23476     -0.56243     -4.02449        -0.017846      0.021672     -0.020394
      0.50926     -5.05147     -9.43991         0.015789     -0.037278     -0.013861
      4.31262     -6.71329     -8.80103        -0.002765     -0.015508     -0.025205
      1.58935     -7.84385    -10.51919        -0.011439     -0.001646      0.000819
      2.91467     -3.57955     -0.29999        -0.001235      0.026291     -0.035772
      2.77996     -0.20479     -9.55155        -0.004897     -0.017475     -0.008356
      5.20944     -9.13220     -2.20991         0.000271     -0.014694     -0.011774
     -0.61775     -2.17039     -8.78238        -0.002885      0.023849      0.003896
      1.58752     -7.10593     -2.94462        -0.009984      0.005337     -0.015815
      3.38371     -8.40357     -6.28265        -0.006761     -0.005529      0.021207
      6.44782     -1.56380     -1.18569         0.011643     -0.006065     -0.010410
 -----------------------------------------------------------------------------------
    total drift:                                0.000611      0.004154      0.000761
```

The levels, in eV, are:

```
on the mesh  k = 0.0000 0.0000 0.0000  highest filled 3.1236  lowest empty 3.3902
on the mesh  k = 0.3333 0.0000 0.5000  highest filled 2.8211  lowest empty 3.3895
```

The gap is 3.3895 − 3.1236 = 0.2659 eV.

The table follows the longest of each kind of bond that the unstrained crystal has, which are the contacts within 1.2 times an atom's nearest distance and under 1 Å longer than the sum of the covalent radii, or else under 1.1 times that sum, counting only a cation's distances to anions. Together, the steps are:

| strain (%) | stress (GPa) | energy (meV/atom) | volume (Å³/atom) | space group | gap on the mesh (eV) | longest Ca–P (Å) | longest Ca–Po (Å) | longest Sm–P (Å) | longest Sm–Po (Å) |
| --- | --- | --- | --- | --- | --- | --- | --- | --- | --- |
| 0.00 | -0.003 | 0.00 | 31.095 | P1 | 0.195 | 3.093 | 3.316 | 3.118 | 3.378 |
| 3.98 | 1.389 | 5.47 | 31.131 | P1 | 0.074 | 3.156 | 3.292 | 3.184 | 3.358 |
| 7.92 | 2.552 | 20.70 | 31.162 | P1 | 0.094 | 3.223 | 3.271 | 3.262 | 3.354 |
| 11.86 | 3.544 | 44.38 | 31.276 | P1 | 0.203 | 3.345 | 3.252 | 3.372 | 3.416 |
| 15.86 | 4.020 | 74.07 | 31.489 | P1 | 0.266 | 3.859 | 3.248 | 3.413 | 3.626 |

At step 4 the atoms were still moving when the relaxation stopped, with a force of 45 meV/Å, so that row is no relaxed state. In the relaxed steps the other five stresses stay within 0.009 GPa of the unstrained cell's. The first step's rise in stress over its strain is 35.0 GPa, where the elastic tensor, calculated separately, gives 36.4 for a very small one. The work of a step is the mean of stress times volume at its two ends, times its logarithmic strain, summed over the components. Up to step 3 that comes to 44.1 meV per atom, against a rise in energy of 44.4.

The stress was at its highest in the last relaxed step, and the next step did not settle, so that stress, 3.54 GPa at a strain of 11.9%, is only a lower bound on this path's strength.

### All the loads

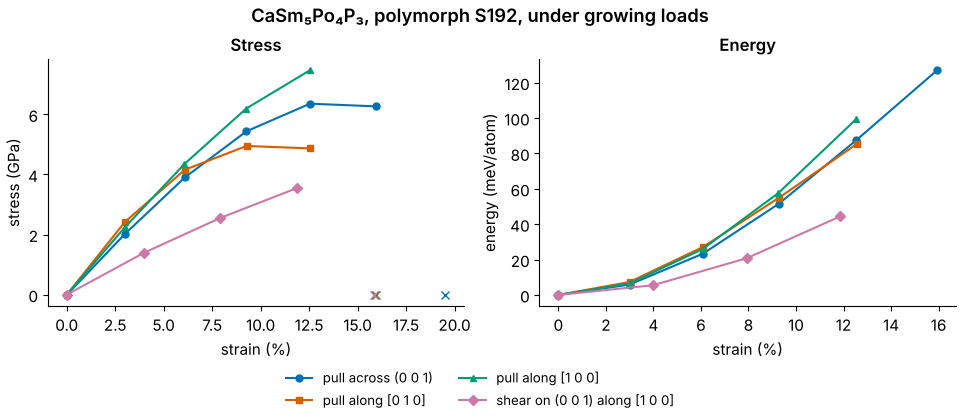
The stress (left) and the energy (right) of polymorph S192 along each load, with the other strains and the atoms relaxed at every step. A curve's peak, which lies near its highest point, is its ideal strength. A curve that ends without a peak gives only a lower bound on its strength. A cross at zero stress marks the strain of a further step, which isn't drawn since its atoms didn't settle.

In the pull across (0 0 1) the gap on the mesh is under 0.1 eV by a strain of 6.1%, while the mesh and the smearing stay an insulator's, so that strength is less certain than its range. In the pull across (0 0 1), step 5 stopped short of the limits, with a force of 25 meV/Å. In the pull across (0 0 1), the atoms were still moving when the last step stopped, with a force of 161 meV/Å. By then the volume had changed by +4.0% in that step, so the structure may have been changing into another. In the pull along [0 1 0], step 4 stopped short of the limits, with a force of 14 meV/Å. In the pull along [0 1 0], the atoms were still moving when the last step stopped, with a force of 65 meV/Å. In the pull along [1 0 0] the gap on the mesh is under 0.1 eV by a strain of 12.5%, while the mesh and the smearing stay an insulator's, so that strength is less certain than its range. In the pull along [1 0 0], the atoms were still moving when the last step stopped, with a force of 162 meV/Å. In the shear on (0 0 1) along [1 0 0] the gap on the mesh is under 0.1 eV by a strain of 4.0%, while the mesh and the smearing stay an insulator's, so that strength is less certain than its range. In the shear on (0 0 1) along [1 0 0], the atoms were still moving when the last step stopped, with a force of 45 meV/Å. These strengths are for a perfect crystal at 0 K, with its symmetry kept, and along these loads alone. The weakest direction may be another, and vibrations and flaws would lower them all. Their ranges come from the steps' size alone, and leave out the k-mesh and the functional's error.

## Vibrations at the zone centre, in DFT: polymorph S192 of CaSm5Po4P3

### The relaxed cell

Frequencies are curvatures of the energy at its minimum, and a low one moves a lot with a small error in the structure. So the cell and the atoms were relaxed again with the settings that give the forces: r²SCAN+rVV10 in our DFT code, with projector-augmented waves up to 500 eV and a mesh of 5×4×3 k-points through Γ. All the runs here are without spin polarisation or spin–orbit coupling. Our DFT code's steps follow, between which the energy can also shift slightly as the basis follows the cell. The aim was forces under 0.004 eV/Å and stresses under 0.01 GPa.

| Step | Energy above the lowest (meV/atom) | Largest force component (eV/Å) | Pressure (GPa) |
| --- | --- | --- | --- |
| 1 | 0.730 | 0.0619 | -0.213 |
| 2 | 0.003 | 0.0185 | 0.009 |
| 3 | 0.027 | 0.0116 | -0.014 |
| 4 | 0.005 | 0.0059 | -0.003 |
| 5 | 0.000 | 0.0018 | -0.001 |
| 6 | 0.361 | 0.0018 | -0.025 |
| 7 | 0.315 | 0.0014 | -0.002 |
| 8 | 0.353 | 0.0014 | -0.003 |

The volume went from 31.102 to 30.979 Å³ per atom. The total energy at rest is -8282.2335 eV per atom, which compares only with runs of the same build and settings. The space group is P1 and the point group 1. The gap on this mesh is 0.17 eV. The primitive cell that it returned, averaged over that symmetry, has these vectors, as rows in Å. They fix the Cartesian axes x, y and z of every tensor below:

```
 7.4409   0.0029  -0.0045
-2.5587   9.4540   0.0186
-0.0704  -0.1105  11.4484
```

| Atom | Fractional coordinates in the primitive cell |
| --- | --- |
| P1 | 0.56679 0.48097 0.68766 |
| P2 | 0.71533 0.87331 0.53408 |
| P3 | 0.86635 0.33044 0.38241 |
| P4 | 0.71669 0.40044 0.03505 |
| P5 | 0.14354 0.67916 0.61051 |
| P6 | 0.42870 0.53700 0.31710 |
| Ca1 | 0.77958 0.59247 0.47472 |
| Ca2 | 0.22407 0.41353 0.52945 |
| Sm1 | 0.63528 0.65949 0.11976 |
| Sm2 | 0.38214 0.33844 0.87895 |
| Sm3 | 0.90639 0.05619 0.35280 |
| Sm4 | 0.90284 0.53352 0.80537 |
| Sm5 | 0.37302 0.79892 0.41266 |
| Sm6 | 0.49993 0.74465 0.73033 |
| Sm7 | 0.77706 0.13112 0.96891 |
| Sm8 | 0.05179 0.93553 0.66391 |
| Sm9 | 0.06904 0.46099 0.19367 |
| Sm10 | 0.53417 0.28296 0.25729 |
| Po1 | 0.14998 0.17101 0.11063 |
| Po2 | 0.27497 0.61960 0.96517 |
| Po3 | 0.55318 0.96311 0.18089 |
| Po4 | 0.41631 0.03209 0.82503 |
| Po5 | 0.01192 0.76557 0.25140 |
| Po6 | 0.98611 0.24370 0.73718 |
| Po7 | 0.31355 0.11266 0.47359 |
| Po8 | 0.86349 0.83034 0.90420 |

The PAW data set of Sm is a trivalent one, with the 4f shell in the core. That fixes the shell's number of electrons, and leaves it with no bands and no magnetic moment in this calculation. So transitions from or to 4f levels are in none of the results, and nor is any coupling of those transitions to the vibrations.

On the 5×4×3 k-mesh, r²SCAN+rVV10 gives this structure a gap of only 0.17 eV, and the bands may come closer or overlap between the mesh's points. The levels are filled with a Gaussian smearing of 0.05 eV, which can leave those at the gap's edges partly filled, so the frequencies can depend on that width. The response to an electric field wasn't calculated, as that is done here only for gaps above 0.3 eV.

### Displaced cells and force constants

Each atom that symmetry doesn't relate to an earlier one was moved by 0.015 Å, in as many directions as its site's symmetry needs, and in both senses unless symmetry turns one into the other. That takes 156 cells, where there would be 156 without symmetry. Our DFT code returned these energies in eV (at zero smearing) and forces along x, y and z in eV/Å, with the shifts in Å:

```
at rest; energy -215338.072054
P1 -0.00007 0.00000 -0.00057
P2 0.00029 -0.00090 -0.00034
P3 0.00080 0.00068 0.00047
P4 0.00020 0.00098 -0.00041
P5 -0.00014 0.00003 -0.00034
P6 0.00065 0.00089 0.00058
Ca1 0.00006 -0.00055 0.00007
Ca2 0.00004 -0.00067 -0.00025
Sm1 -0.00075 -0.00054 -0.00010
Sm2 0.00007 0.00010 0.00057
Sm3 -0.00022 0.00028 -0.00069
Sm4 -0.00006 -0.00097 0.00025
Sm5 -0.00038 0.00022 -0.00074
Sm6 0.00041 0.00049 0.00026
Sm7 0.00074 -0.00012 0.00048
Sm8 0.00006 0.00140 0.00038
Sm9 0.00012 -0.00045 0.00000
Sm10 0.00017 -0.00028 -0.00030
Po1 -0.00006 -0.00046 -0.00025
Po2 0.00003 0.00019 0.00031
Po3 -0.00010 -0.00047 0.00003
Po4 -0.00048 -0.00109 -0.00075
Po5 0.00035 0.00057 0.00048
Po6 -0.00074 0.00054 0.00020
Po7 -0.00103 -0.00005 0.00052
Po8 0.00003 0.00018 0.00013

P1 moved by 0.01500 0.00001 -0.00001; energy -215338.071296
P1 -0.10127 -0.00439 -0.00481
P2 -0.00144 -0.00164 0.00037
P3 0.00309 -0.00053 0.00008
P4 -0.00135 -0.00069 0.00330
P5 0.01204 0.00167 -0.00297
P6 0.00004 0.00068 0.00282
Ca1 0.00694 0.00205 -0.00387
Ca2 0.00573 -0.00024 0.00116
Sm1 0.00042 -0.00069 -0.00139
Sm2 0.01271 0.00758 -0.01050
Sm3 -0.00084 0.00041 -0.00069
Sm4 0.03515 0.00776 0.02064
Sm5 -0.00119 -0.00021 -0.00019
Sm6 0.01311 -0.01421 -0.00222
Sm7 0.00130 -0.00107 0.00053
Sm8 -0.00112 0.00071 0.00158
Sm9 -0.00160 -0.00049 0.00023
Sm10 0.00124 0.00011 -0.00153
Po1 0.00197 0.00083 -0.00213
Po2 0.00821 0.00001 -0.00026
Po3 0.00007 0.00008 0.00014
Po4 0.00148 -0.00283 -0.00197
Po5 0.00126 0.00095 0.00011
Po6 0.00646 -0.00131 -0.00124
Po7 -0.00119 0.00106 0.00109
Po8 -0.00121 0.00442 0.00174

P1 moved by -0.01500 -0.00001 0.00001; energy -215338.071309
P1 0.09902 0.00358 0.00220
P2 0.00202 -0.00020 -0.00102
P3 -0.00150 0.00190 0.00088
P4 0.00173 0.00263 -0.00412
P5 -0.01232 -0.00155 0.00225
P6 0.00127 0.00110 -0.00167
Ca1 -0.00676 -0.00303 0.00376
Ca2 -0.00614 -0.00123 -0.00209
Sm1 -0.00191 -0.00039 0.00119
Sm2 -0.01257 -0.00760 0.01201
Sm3 0.00041 0.00015 -0.00068
Sm4 -0.03277 -0.00905 -0.01843
Sm5 0.00041 0.00062 -0.00127
Sm6 -0.01230 0.01566 0.00283
Sm7 0.00022 0.00087 0.00042
Sm8 0.00124 0.00206 -0.00080
Sm9 0.00186 -0.00039 -0.00021
Sm10 -0.00090 -0.00067 0.00093
Po1 -0.00208 -0.00174 0.00158
Po2 -0.00809 0.00037 0.00090
Po3 -0.00028 -0.00102 -0.00008
Po4 -0.00245 0.00065 0.00043
Po5 -0.00055 0.00019 0.00085
Po6 -0.00793 0.00235 0.00167
Po7 -0.00086 -0.00117 -0.00007
Po8 0.00125 -0.00407 -0.00147

P1 moved by -0.00392 0.01448 0.00003; energy -215338.071372
P1 0.02329 -0.08854 0.01064
P2 0.00225 0.00717 -0.00692
P3 -0.00004 0.00133 0.00089
P4 -0.00138 0.00046 -0.00379
P5 -0.00655 -0.00026 -0.00127
P6 0.00067 -0.00036 -0.00049
Ca1 0.00093 0.00543 -0.00197
Ca2 -0.00098 0.00409 -0.00127
Sm1 -0.00084 0.00088 -0.00003
Sm2 0.00516 0.00802 -0.00878
Sm3 -0.00177 -0.00273 0.00163
Sm4 -0.00027 0.00676 -0.00180
Sm5 0.00162 -0.00043 0.00195
Sm6 -0.01712 0.04308 0.00700
Sm7 -0.00049 -0.00284 0.00092
Sm8 -0.00168 -0.00280 -0.00092
Sm9 0.00146 0.00050 0.00019
Sm10 -0.00026 -0.00002 0.00053
Po1 0.00150 0.00170 -0.00288
Po2 -0.00224 -0.00061 0.00200
Po3 0.00010 0.00001 -0.00067
Po4 -0.00349 0.01078 0.00244
Po5 0.00025 0.00087 0.00004
Po6 -0.00091 0.00298 -0.00097
Po7 -0.00047 0.00202 0.00058
Po8 0.00127 0.00253 0.00296

P1 moved by 0.00392 -0.01448 -0.00003; energy -215338.071388
P1 -0.02144 0.08548 -0.01268
P2 -0.00164 -0.00891 0.00617
P3 0.00165 0.00004 0.00007
P4 0.00178 0.00153 0.00297
P5 0.00617 0.00025 0.00058
P6 0.00063 0.00214 0.00168
Ca1 -0.00078 -0.00655 0.00207
Ca2 0.00106 -0.00542 0.00078
Sm1 -0.00064 -0.00196 -0.00019
Sm2 -0.00523 -0.00784 0.01026
Sm3 0.00133 0.00326 -0.00299
Sm4 -0.00004 -0.00869 0.00220
Sm5 -0.00236 0.00087 -0.00342
Sm6 0.01639 -0.03901 -0.00574
Sm7 0.00196 0.00260 0.00002
Sm8 0.00180 0.00559 0.00169
Sm9 -0.00122 -0.00140 -0.00018
Sm10 0.00060 -0.00055 -0.00114
Po1 -0.00159 -0.00261 0.00235
Po2 0.00225 0.00096 -0.00140
Po3 -0.00031 -0.00096 0.00073
Po4 0.00251 -0.01289 -0.00391
Po5 0.00045 0.00027 0.00092
Po6 -0.00054 -0.00189 0.00137
Po7 -0.00159 -0.00213 0.00045
Po8 -0.00120 -0.00217 -0.00267

P1 moved by -0.00009 -0.00014 0.01500; energy -215338.071280
P1 -0.00298 0.01275 -0.10287
P2 -0.00044 -0.00698 0.00034
P3 0.00005 0.00275 0.00569
P4 0.00302 0.00002 0.00677
P5 0.00091 -0.00266 -0.00439
P6 0.00238 0.00045 0.00863
Ca1 -0.00221 -0.00455 0.00887
Ca2 -0.00002 -0.00218 0.00475
Sm1 -0.00074 -0.00106 -0.00414
Sm2 -0.01436 -0.01606 0.03857
Sm3 0.00050 0.00098 -0.00332
Sm4 0.02289 0.00280 0.02455
Sm5 -0.00132 0.00161 -0.00245
Sm6 -0.00392 0.01143 0.01271
Sm7 0.00061 0.00022 -0.00004
Sm8 0.00076 0.00314 0.00510
Sm9 -0.00107 -0.00118 -0.00565
Sm10 0.00023 -0.00099 -0.00462
Po1 -0.00197 -0.00224 0.00514
Po2 -0.00068 0.00175 0.00561
Po3 -0.00027 -0.00080 0.00093
Po4 -0.00021 -0.00484 -0.00163
Po5 0.00008 0.00082 0.00261
Po6 -0.00108 -0.00059 -0.00228
Po7 -0.00043 0.00193 0.00128
Po8 0.00029 0.00347 -0.00016

P1 moved by 0.00009 0.00014 -0.01500; energy -215338.071297
P1 0.00281 -0.01173 0.10091
P2 0.00104 0.00521 -0.00098
P3 0.00157 -0.00140 -0.00476
P4 -0.00258 0.00190 -0.00756
P5 -0.00116 0.00269 0.00377
P6 -0.00111 0.00134 -0.00754
Ca1 0.00281 0.00389 -0.00956
Ca2 -0.00022 0.00075 -0.00547
Sm1 -0.00074 -0.00003 0.00398
Sm2 0.01349 0.01491 -0.03562
Sm3 -0.00094 -0.00042 0.00195
Sm4 -0.02215 -0.00459 -0.02383
Sm5 0.00058 -0.00121 0.00097
Sm6 0.00477 -0.01054 -0.01233
Sm7 0.00089 -0.00040 0.00103
Sm8 -0.00066 -0.00033 -0.00436
Sm9 0.00131 0.00027 0.00568
Sm10 0.00012 0.00046 0.00402
Po1 0.00184 0.00130 -0.00565
Po2 0.00068 -0.00136 -0.00503
Po3 0.00006 -0.00016 -0.00087
Po4 -0.00073 0.00261 0.00007
Po5 0.00063 0.00032 -0.00166
Po6 -0.00043 0.00169 0.00267
Po7 -0.00163 -0.00206 -0.00024
Po8 -0.00023 -0.00312 0.00040

P2 moved by 0.01500 0.00001 -0.00001; energy -215338.071263
P1 -0.00181 0.00158 -0.00134
P2 -0.10563 -0.02590 -0.01565
P3 0.00084 0.00209 -0.00030
P4 0.00060 0.00196 0.00015
P5 0.01388 -0.00196 -0.00412
P6 -0.00068 0.00585 0.00423
Ca1 0.00757 -0.00497 -0.00045
Ca2 -0.00086 -0.00112 0.00073
Sm1 0.00082 0.00023 -0.00271
Sm2 -0.00084 -0.00129 0.00042
Sm3 0.01037 0.00529 -0.00435
Sm4 -0.00001 -0.00159 0.00089
Sm5 0.02220 0.00729 0.01149
Sm6 0.01071 0.00630 -0.00555
Sm7 0.00163 -0.00004 -0.00185
Sm8 0.02189 0.00838 0.01211
Sm9 -0.00190 -0.00117 0.00039
Sm10 0.00115 -0.00175 0.00049
Po1 0.00154 0.00070 -0.00107
Po2 0.00228 0.00183 -0.00145
Po3 -0.00086 -0.00232 0.00245
Po4 0.00568 -0.00041 0.00192
Po5 0.00753 -0.00073 0.00058
Po6 -0.00089 0.00284 0.00207
Po7 0.00579 0.00006 -0.00197
Po8 -0.00100 -0.00117 0.00289

P2 moved by -0.01500 -0.00001 0.00001; energy -215338.071253
P1 0.00165 -0.00152 0.00014
P2 0.10649 0.02446 0.01482
P3 0.00080 -0.00076 0.00127
P4 -0.00019 -0.00001 -0.00097
P5 -0.01415 0.00192 0.00347
P6 0.00202 -0.00407 -0.00307
Ca1 -0.00741 0.00367 0.00055
Ca2 0.00093 -0.00019 -0.00123
Sm1 -0.00232 -0.00130 0.00251
Sm2 0.00098 0.00148 0.00073
Sm3 -0.01079 -0.00453 0.00277
Sm4 -0.00008 -0.00031 -0.00040
Sm5 -0.02483 -0.00751 -0.01424
Sm6 -0.01007 -0.00556 0.00649
Sm7 -0.00014 -0.00020 0.00280
Sm8 -0.02010 -0.00508 -0.01008
Sm9 0.00216 0.00027 -0.00038
Sm10 -0.00083 0.00119 -0.00109
Po1 -0.00167 -0.00164 0.00059
Po2 -0.00222 -0.00144 0.00204
Po3 0.00066 0.00139 -0.00242
Po4 -0.00660 -0.00176 -0.00341
Po5 -0.00689 0.00189 0.00038
Po6 -0.00059 -0.00175 -0.00165
Po7 -0.00785 -0.00013 0.00298
Po8 0.00104 0.00152 -0.00260

P2 moved by -0.00392 0.01448 0.00003; energy -215338.071604
P1 -0.00032 0.00743 -0.00618
P2 0.00334 -0.05994 0.01905
P3 -0.00131 0.00785 -0.00003
P4 0.00044 0.00185 -0.00109
P5 -0.00217 -0.00012 -0.00072
P6 0.00206 0.00389 0.00389
Ca1 -0.00482 0.01246 0.00073
Ca2 -0.00101 -0.00334 -0.00103
Sm1 -0.00079 0.00041 0.00003
Sm2 -0.00174 -0.00319 0.00276
Sm3 0.00390 0.00863 -0.00847
Sm4 0.00207 -0.00216 0.00220
Sm5 0.00055 0.00703 -0.00250
Sm6 0.00250 0.00853 -0.00487
Sm7 0.00095 0.00048 0.00110
Sm8 -0.00066 0.00874 -0.00181
Sm9 -0.00099 -0.00298 0.00026
Sm10 0.00082 -0.00269 0.00090
Po1 0.00131 0.00216 -0.00336
Po2 0.00079 0.00211 -0.00128
Po3 -0.00067 -0.00112 -0.00213
Po4 -0.00132 -0.00044 -0.00072
Po5 -0.00074 0.00119 0.00227
Po6 -0.00028 0.00293 0.00216
Po7 -0.00175 0.00103 0.00005
Po8 -0.00019 -0.00074 -0.00121

P2 moved by 0.00392 -0.01448 -0.00003; energy -215338.071629
P1 0.00017 -0.00747 0.00507
P2 -0.00348 0.05903 -0.01906
P3 0.00292 -0.00649 0.00096
P4 -0.00004 0.00010 0.00027
P5 0.00193 0.00021 0.00005
P6 -0.00078 -0.00210 -0.00274
Ca1 0.00549 -0.01473 -0.00094
Ca2 0.00108 0.00201 0.00052
Sm1 -0.00072 -0.00150 -0.00022
Sm2 0.00186 0.00342 -0.00161
Sm3 -0.00408 -0.00789 0.00667
Sm4 -0.00220 0.00022 -0.00169
Sm5 -0.00109 -0.00651 0.00114
Sm6 -0.00179 -0.00753 0.00550
Sm7 0.00056 -0.00069 -0.00014
Sm8 0.00056 -0.00598 0.00243
Sm9 0.00123 0.00206 -0.00023
Sm10 -0.00047 0.00215 -0.00149
Po1 -0.00142 -0.00307 0.00283
Po2 -0.00072 -0.00173 0.00187
Po3 0.00046 0.00015 0.00218
Po4 0.00032 -0.00177 -0.00082
Po5 0.00149 -0.00003 -0.00129
Po6 -0.00119 -0.00183 -0.00173
Po7 -0.00033 -0.00114 0.00100
Po8 0.00024 0.00111 0.00147

P2 moved by -0.00009 -0.00014 0.01500; energy -215338.071298
P1 0.00065 -0.00669 0.00007
P2 -0.01395 0.01568 -0.10040
P3 0.00207 -0.00424 0.00015
P4 0.00038 0.00107 0.00286
P5 0.00054 -0.00217 -0.00649
P6 0.00116 0.00482 0.00352
Ca1 -0.00092 0.00320 0.00886
Ca2 0.00063 0.00080 0.00303
Sm1 -0.00176 -0.00077 -0.00638
Sm2 0.00099 0.00043 -0.00340
Sm3 -0.00461 -0.00577 0.01803
Sm4 -0.00123 0.00005 -0.00124
Sm5 0.00990 0.00141 0.01738
Sm6 -0.00441 -0.00752 0.02167
Sm7 -0.00038 -0.00077 -0.00540
Sm8 0.01067 0.00185 0.01683
Sm9 0.00091 -0.00156 -0.00415
Sm10 -0.00026 -0.00005 -0.00167
Po1 -0.00100 -0.00194 0.00542
Po2 -0.00138 -0.00180 0.00673
Po3 0.00068 -0.00272 0.00607
Po4 0.00161 0.00301 0.00502
Po5 0.00025 0.00352 0.00685
Po6 -0.00058 0.00185 0.00186
Po7 -0.00014 -0.00055 -0.00159
Po8 0.00021 -0.00114 0.00637

P2 moved by 0.00009 0.00014 -0.01500; energy -215338.071311
P1 -0.00079 0.00668 -0.00126
P2 0.01480 -0.01759 0.09928
P3 -0.00048 0.00564 0.00083
P4 0.00002 0.00089 -0.00368
P5 -0.00091 0.00223 0.00578
P6 0.00013 -0.00302 -0.00231
Ca1 0.00105 -0.00436 -0.00868
Ca2 -0.00056 -0.00214 -0.00353
Sm1 0.00027 -0.00029 0.00614
Sm2 -0.00085 -0.00021 0.00455
Sm3 0.00473 0.00730 -0.02036
Sm4 0.00111 -0.00195 0.00174
Sm5 -0.01131 -0.00115 -0.01903
Sm6 0.00441 0.00766 -0.01987
Sm7 0.00188 0.00053 0.00638
Sm8 -0.00986 0.00113 -0.01582
Sm9 -0.00067 0.00065 0.00415
Sm10 0.00062 -0.00052 0.00107
Po1 0.00089 0.00101 -0.00594
Po2 0.00143 0.00217 -0.00609
Po3 -0.00092 0.00179 -0.00608
Po4 -0.00260 -0.00520 -0.00653
Po5 0.00050 -0.00237 -0.00588
Po6 -0.00089 -0.00078 -0.00146
Po7 -0.00186 0.00044 0.00263
Po8 -0.00014 0.00149 -0.00603

P3 moved by 0.01500 0.00001 -0.00001; energy -215338.071352
P1 0.00224 -0.00025 -0.00132
P2 0.00032 -0.00307 0.00090
P3 -0.09401 0.00207 -0.00092
P4 -0.00097 -0.00040 0.00517
P5 -0.00073 0.00146 0.00067
P6 0.01304 -0.00233 -0.00068
Ca1 0.00620 -0.00421 -0.00032
Ca2 0.00551 -0.00007 0.00084
Sm1 -0.00123 -0.00043 -0.00106
Sm2 -0.00230 -0.00022 0.00031
Sm3 0.01193 -0.01145 -0.00317
Sm4 0.00137 -0.00030 -0.00118
Sm5 -0.00097 0.00101 0.00100
Sm6 -0.00020 0.00052 0.00060
Sm7 0.00201 -0.00097 -0.00085
Sm8 -0.00017 0.00082 0.00081
Sm9 0.01395 0.00882 -0.01554
Sm10 0.02875 0.00490 0.01794
Po1 0.00766 -0.00019 -0.00113
Po2 0.00254 0.00181 -0.00244
Po3 -0.00122 0.00259 0.00047
Po4 0.00006 -0.00091 -0.00098
Po5 0.00079 -0.00078 -0.00018
Po6 -0.00084 0.00033 0.00239
Po7 0.00603 0.00078 -0.00157
Po8 0.00025 0.00047 0.00025

P3 moved by -0.01500 -0.00001 0.00001; energy -215338.071319
P1 -0.00235 0.00025 0.00018
P2 0.00027 0.00130 -0.00160
P3 0.09749 -0.00052 0.00352
P4 0.00142 0.00236 -0.00598
P5 0.00044 -0.00140 -0.00133
P6 -0.01175 0.00420 0.00184
Ca1 -0.00615 0.00335 0.00055
Ca2 -0.00493 -0.00108 -0.00095
Sm1 -0.00028 -0.00069 0.00087
Sm2 0.00242 0.00042 0.00083
Sm3 -0.01237 0.01163 0.00175
Sm4 -0.00149 -0.00163 0.00167
Sm5 0.00021 -0.00060 -0.00249
Sm6 0.00102 0.00045 -0.00009
Sm7 -0.00052 0.00075 0.00180
Sm8 0.00030 0.00198 -0.00004
Sm9 -0.01370 -0.00942 0.01504
Sm10 -0.03066 -0.00594 -0.02018
Po1 -0.00785 -0.00076 0.00060
Po2 -0.00248 -0.00145 0.00311
Po3 0.00102 -0.00352 -0.00040
Po4 -0.00102 -0.00127 -0.00053
Po5 -0.00009 0.00191 0.00117
Po6 -0.00063 0.00075 -0.00196
Po7 -0.00810 -0.00093 0.00262
Po8 -0.00019 -0.00011 0.00002

P3 moved by -0.00392 0.01448 0.00003; energy -215338.071311
P1 -0.00185 0.00038 0.00165
P2 0.00163 0.00721 -0.00531
P3 0.02654 -0.09537 0.00343
P4 -0.00046 -0.00060 -0.00329
P5 0.00154 0.00385 0.00180
P6 -0.00039 0.00289 -0.00074
Ca1 -0.00447 0.01009 0.00104
Ca2 -0.00130 0.00520 -0.00073
Sm1 -0.00078 -0.00328 0.00111
Sm2 0.00178 0.00162 -0.00053
Sm3 -0.01589 0.03506 0.00852
Sm4 -0.00035 -0.00046 0.00014
Sm5 -0.00223 -0.00464 -0.00138
Sm6 -0.00126 -0.00169 0.00151
Sm7 0.00002 0.00124 -0.00074
Sm8 0.00132 -0.00060 0.00237
Sm9 0.00591 0.01123 -0.01126
Sm10 -0.00129 0.01003 -0.00011
Po1 -0.00336 -0.00116 0.00239
Po2 0.00094 0.00208 -0.00153
Po3 0.00141 0.00263 0.00234
Po4 -0.00064 -0.00073 -0.00061
Po5 -0.00262 0.01317 0.00133
Po6 -0.00063 -0.00030 -0.00074
Po7 -0.00388 0.00163 -0.00032
Po8 0.00033 0.00054 -0.00035

P3 moved by 0.00392 -0.01448 -0.00003; energy -215338.071284
P1 0.00169 -0.00040 -0.00276
P2 -0.00110 -0.00902 0.00472
P3 -0.02609 0.09931 -0.00233
P4 0.00089 0.00251 0.00254
P5 -0.00181 -0.00381 -0.00244
P6 0.00163 -0.00117 0.00191
Ca1 0.00406 -0.01022 -0.00047
Ca2 0.00138 -0.00652 0.00025
Sm1 -0.00067 0.00222 -0.00128
Sm2 -0.00165 -0.00143 0.00166
Sm3 0.01686 -0.03787 -0.01051
Sm4 0.00023 -0.00145 0.00033
Sm5 0.00148 0.00507 -0.00011
Sm6 0.00210 0.00268 -0.00105
Sm7 0.00145 -0.00148 0.00170
Sm8 -0.00123 0.00337 -0.00163
Sm9 -0.00548 -0.01225 0.01108
Sm10 0.00174 -0.01061 -0.00042
Po1 0.00330 0.00028 -0.00290
Po2 -0.00092 -0.00172 0.00221
Po3 -0.00164 -0.00357 -0.00231
Po4 -0.00032 -0.00143 -0.00089
Po5 0.00333 -0.01201 -0.00039
Po6 -0.00085 0.00139 0.00114
Po7 0.00190 -0.00168 0.00135
Po8 -0.00027 -0.00018 0.00063

P3 moved by -0.00009 -0.00014 0.01500; energy -215338.071377
P1 -0.00048 0.00031 0.00464
P2 -0.00050 -0.00167 -0.00067
P3 -0.00116 0.00346 -0.09014
P4 0.00257 -0.00021 0.00653
P5 0.00143 0.00383 0.00226
P6 -0.00039 -0.00109 -0.00432
Ca1 0.00053 0.00114 0.00423
Ca2 -0.00017 -0.00097 0.00338
Sm1 -0.00036 0.00032 -0.00017
Sm2 -0.00121 -0.00032 -0.00400
Sm3 -0.00318 0.01134 0.00891
Sm4 -0.00014 -0.00134 -0.00365
Sm5 -0.00103 0.00121 0.00274
Sm6 0.00045 0.00030 -0.00198
Sm7 0.00099 -0.00088 -0.00226
Sm8 0.00042 0.00142 -0.00062
Sm9 -0.01639 -0.01723 0.03984
Sm10 0.02075 0.00406 0.02127
Po1 -0.00035 0.00154 0.00406
Po2 -0.00161 -0.00158 0.00577
Po3 -0.00011 0.00171 -0.00041
Po4 -0.00035 -0.00030 0.00023
Po5 0.00076 -0.00277 -0.00102
Po6 -0.00014 -0.00013 0.00526
Po7 -0.00006 -0.00211 -0.00081
Po8 -0.00025 -0.00003 0.00092

P3 moved by 0.00009 0.00014 -0.01500; energy -215338.071357
P1 0.00033 -0.00030 -0.00578
P2 0.00109 -0.00010 -0.00004
P3 0.00219 -0.00362 0.09280
P4 -0.00220 0.00219 -0.00739
P5 -0.00170 -0.00375 -0.00294
P6 0.00174 0.00286 0.00552
Ca1 -0.00047 -0.00212 -0.00408
Ca2 0.00052 -0.00026 -0.00375
Sm1 -0.00114 -0.00143 -0.00005
Sm2 0.00135 0.00055 0.00515
Sm3 0.00269 -0.01068 -0.01017
Sm4 0.00002 -0.00060 0.00416
Sm5 0.00026 -0.00079 -0.00421
Sm6 0.00036 0.00065 0.00249
Sm7 0.00050 0.00066 0.00320
Sm8 -0.00030 0.00137 0.00141
Sm9 0.01784 0.01763 -0.04162
Sm10 -0.02127 -0.00475 -0.02215
Po1 0.00028 -0.00248 -0.00455
Po2 0.00168 0.00196 -0.00517
Po3 -0.00010 -0.00267 0.00048
Po4 -0.00061 -0.00187 -0.00173
Po5 -0.00007 0.00394 0.00202
Po6 -0.00132 0.00120 -0.00481
Po7 -0.00199 0.00201 0.00183
Po8 0.00031 0.00040 -0.00065

P4 moved by 0.01500 0.00001 -0.00001; energy -215338.071491
P1 -0.00159 -0.00205 0.00220
P2 0.00069 -0.00054 -0.00015
P3 -0.00041 -0.00034 0.00283
P4 -0.07516 0.01321 0.00072
P5 0.00175 0.00098 -0.00205
P6 0.00785 0.00110 -0.00056
Ca1 0.00061 -0.00062 -0.00064
Ca2 -0.00100 -0.00106 -0.00011
Sm1 0.00712 -0.00577 -0.00158
Sm2 0.01210 0.00091 0.00432
Sm3 -0.00047 -0.00008 -0.00001
Sm4 0.00438 -0.00137 0.00120
Sm5 -0.00140 0.00020 -0.00031
Sm6 -0.00020 0.00028 0.00081
Sm7 0.00913 -0.00609 -0.00115
Sm8 -0.00112 0.00119 0.00098
Sm9 0.00347 -0.00209 -0.00094
Sm10 0.00680 0.00114 -0.00311
Po1 0.00933 0.00037 -0.00018
Po2 0.01006 0.00135 0.00038
Po3 0.00158 -0.00308 -0.00039
Po4 -0.00116 0.00091 -0.00029
Po5 -0.00011 0.00232 0.00121
Po6 0.00508 0.00033 -0.00080
Po7 0.00077 0.00097 -0.00155
Po8 0.00193 -0.00218 -0.00083

P4 moved by -0.01500 -0.00001 0.00001; energy -215338.071484
P1 0.00149 0.00206 -0.00333
P2 -0.00011 -0.00125 -0.00053
P3 0.00198 0.00171 -0.00189
P4 0.07582 -0.01118 -0.00136
P5 -0.00204 -0.00094 0.00139
P6 -0.00649 0.00070 0.00174
Ca1 -0.00049 -0.00048 0.00077
Ca2 0.00107 -0.00028 -0.00039
Sm1 -0.00871 0.00501 0.00153
Sm2 -0.01287 -0.00094 -0.00396
Sm3 0.00004 0.00063 -0.00138
Sm4 -0.00444 -0.00048 -0.00089
Sm5 0.00064 0.00023 -0.00119
Sm6 0.00102 0.00069 -0.00030
Sm7 -0.00756 0.00553 0.00200
Sm8 0.00123 0.00161 -0.00021
Sm9 -0.00259 0.00134 0.00146
Sm10 -0.00653 -0.00178 0.00276
Po1 -0.00944 -0.00136 -0.00030
Po2 -0.01000 -0.00091 0.00021
Po3 -0.00179 0.00211 0.00043
Po4 0.00021 -0.00310 -0.00122
Po5 0.00082 -0.00117 -0.00024
Po6 -0.00658 0.00074 0.00120
Po7 -0.00281 -0.00106 0.00258
Po8 -0.00188 0.00256 0.00111

P4 moved by -0.00392 0.01448 0.00003; energy -215338.071337
P1 -0.00125 -0.00045 -0.00219
P2 0.00114 0.00014 -0.00028
P3 -0.00022 -0.00095 -0.00133
P4 0.03168 -0.09140 -0.00970
P5 0.00046 0.00258 -0.00095
P6 -0.00240 -0.00005 0.00444
Ca1 -0.00037 0.00007 -0.00022
Ca2 0.00117 0.00009 -0.00101
Sm1 -0.00762 0.01535 0.00300
Sm2 -0.00119 0.01034 0.00115
Sm3 0.00000 -0.00161 -0.00015
Sm4 -0.00099 0.00493 0.00245
Sm5 -0.00191 -0.00222 -0.00138
Sm6 0.00047 -0.00171 0.00077
Sm7 -0.00690 0.01821 0.00453
Sm8 -0.00140 -0.00112 -0.00003
Sm9 -0.00095 0.00933 0.00047
Sm10 0.00052 0.00832 -0.00122
Po1 -0.00288 -0.00077 -0.00281
Po2 -0.00260 -0.00001 -0.00217
Po3 -0.00258 0.01014 -0.00174
Po4 0.00256 0.00197 0.00267
Po5 0.00282 0.00339 0.00373
Po6 -0.00340 0.00129 0.00267
Po7 -0.00109 0.00233 0.00052
Po8 -0.00305 0.01182 -0.00125

P4 moved by 0.00392 -0.01448 -0.00003; energy -215338.071306
P1 0.00113 0.00042 0.00109
P2 -0.00056 -0.00193 -0.00040
P3 0.00180 0.00235 0.00224
P4 -0.03141 0.09373 0.00886
P5 -0.00076 -0.00257 0.00031
P6 0.00363 0.00176 -0.00325
Ca1 0.00049 -0.00115 0.00034
Ca2 -0.00110 -0.00142 0.00051
Sm1 0.00523 -0.01471 -0.00248
Sm2 0.00131 -0.01015 -0.00003
Sm3 -0.00044 0.00213 -0.00124
Sm4 0.00096 -0.00678 -0.00210
Sm5 0.00115 0.00266 -0.00014
Sm6 0.00037 0.00272 -0.00025
Sm7 0.00938 -0.02058 -0.00427
Sm8 0.00151 0.00393 0.00083
Sm9 0.00128 -0.01020 -0.00042
Sm10 -0.00026 -0.00893 0.00076
Po1 0.00285 -0.00013 0.00231
Po2 0.00257 0.00037 0.00277
Po3 0.00236 -0.01107 0.00182
Po4 -0.00356 -0.00414 -0.00421
Po5 -0.00208 -0.00223 -0.00273
Po6 0.00199 -0.00017 -0.00227
Po7 -0.00094 -0.00240 0.00048
Po8 0.00312 -0.01147 0.00149

P4 moved by -0.00009 -0.00014 0.01500; energy -215338.071444
P1 0.00365 -0.00248 0.00656
P2 0.00084 -0.00147 0.00292
P3 0.00643 -0.00082 0.00748
P4 0.00179 -0.00727 -0.08091
P5 -0.00354 -0.00261 0.00677
P6 -0.00050 0.00516 0.00685
Ca1 0.00030 -0.00121 -0.00333
Ca2 -0.00092 -0.00148 -0.00549
Sm1 -0.00179 0.00325 0.01226
Sm2 0.00285 0.00090 0.01160
Sm3 0.00004 0.00216 -0.00153
Sm4 0.00247 0.00239 0.00296
Sm5 -0.00013 -0.00089 -0.00604
Sm6 0.00068 0.00154 -0.00011
Sm7 0.00016 0.00390 0.01317
Sm8 0.00017 0.00095 -0.00438
Sm9 -0.00242 -0.00153 0.00914
Sm10 -0.00205 -0.00271 0.01224
Po1 -0.00147 -0.00183 -0.00343
Po2 -0.00118 -0.00125 -0.00320
Po3 -0.00046 -0.00058 0.00068
Po4 0.00053 0.00232 0.00078
Po5 0.00125 0.00362 0.00230
Po6 -0.00176 0.00365 0.00543
Po7 -0.00484 -0.00265 0.00641
Po8 -0.00011 -0.00104 0.00087

P4 moved by 0.00009 0.00014 -0.01500; energy -215338.071460
P1 -0.00383 0.00250 -0.00775
P2 -0.00026 -0.00032 -0.00361
P3 -0.00477 0.00217 -0.00648
P4 -0.00092 0.00940 0.07973
P5 0.00328 0.00269 -0.00748
P6 0.00176 -0.00334 -0.00567
Ca1 -0.00019 0.00011 0.00347
Ca2 0.00100 0.00014 0.00499
Sm1 0.00021 -0.00417 -0.01246
Sm2 -0.00329 -0.00082 -0.01083
Sm3 -0.00047 -0.00159 0.00019
Sm4 -0.00228 -0.00396 -0.00321
Sm5 -0.00063 0.00132 0.00456
Sm6 0.00014 -0.00058 0.00060
Sm7 0.00137 -0.00423 -0.01220
Sm8 -0.00006 0.00184 0.00513
Sm9 0.00304 0.00072 -0.00887
Sm10 0.00184 0.00158 -0.01164
Po1 0.00136 0.00091 0.00288
Po2 0.00125 0.00163 0.00384
Po3 0.00026 -0.00043 -0.00064
Po4 -0.00147 -0.00450 -0.00227
Po5 -0.00055 -0.00246 -0.00136
Po6 0.00031 -0.00259 -0.00503
Po7 0.00276 0.00253 -0.00534
Po8 0.00014 0.00147 -0.00056

P5 moved by 0.01500 0.00001 -0.00001; energy -215338.071327
P1 0.01211 -0.00333 0.00052
P2 0.01432 0.00081 0.00047
P3 0.00023 0.00226 0.00205
P4 0.00209 0.00213 -0.00380
P5 -0.09667 0.00649 0.00116
P6 0.00395 -0.00105 -0.00214
Ca1 0.00797 0.00076 0.00240
Ca2 0.00699 -0.00503 -0.00320
Sm1 -0.00287 -0.00069 0.00120
Sm2 0.00076 -0.00039 0.00039
Sm3 -0.00024 -0.00091 -0.00034
Sm4 0.00432 -0.00066 0.00057
Sm5 0.00730 0.00316 -0.00753
Sm6 0.02257 0.00658 0.01175
Sm7 -0.00081 -0.00079 0.00160
Sm8 0.01014 -0.00999 -0.00440
Sm9 0.00144 -0.00006 -0.00040
Sm10 -0.00114 0.00014 0.00016
Po1 0.00024 -0.00005 -0.00035
Po2 -0.00017 -0.00059 0.00223
Po3 0.00180 0.00121 -0.00320
Po4 -0.00082 0.00097 0.00035
Po5 0.00025 0.00040 0.00182
Po6 0.00043 -0.00119 -0.00140
Po7 -0.00097 -0.00045 0.00077
Po8 0.00680 0.00031 -0.00067

P5 moved by -0.01500 -0.00001 0.00001; energy -215338.071339
P1 -0.01225 0.00325 -0.00164
P2 -0.01372 -0.00253 -0.00119
P3 0.00140 -0.00088 -0.00109
P4 -0.00169 -0.00017 0.00298
P5 0.09551 -0.00703 -0.00235
P6 -0.00267 0.00283 0.00331
Ca1 -0.00854 -0.00210 -0.00273
Ca2 -0.00685 0.00346 0.00262
Sm1 0.00138 -0.00039 -0.00140
Sm2 -0.00062 0.00062 0.00074
Sm3 -0.00020 0.00145 -0.00103
Sm4 -0.00462 -0.00145 0.00026
Sm5 -0.00784 -0.00248 0.00559
Sm6 -0.02014 -0.00512 -0.01022
Sm7 0.00231 0.00056 -0.00064
Sm8 -0.01022 0.01338 0.00533
Sm9 -0.00119 -0.00085 0.00041
Sm10 0.00147 -0.00069 -0.00077
Po1 -0.00035 -0.00087 -0.00016
Po2 0.00022 0.00096 -0.00162
Po3 -0.00201 -0.00217 0.00327
Po4 -0.00015 -0.00316 -0.00187
Po5 0.00046 0.00075 -0.00084
Po6 -0.00190 0.00225 0.00179
Po7 -0.00107 0.00033 0.00027
Po8 -0.00671 0.00007 0.00097

P5 moved by -0.00392 0.01448 0.00003; energy -215338.071305
P1 -0.00168 0.00105 -0.00344
P2 -0.00530 -0.00203 -0.00272
P3 0.00233 0.00448 0.00377
P4 0.00064 0.00351 -0.00204
P5 0.03205 -0.09539 -0.00472
P6 -0.00097 0.00031 0.00276
Ca1 -0.00154 0.00448 -0.00080
Ca2 -0.00548 0.01088 0.00161
Sm1 0.00090 0.00034 -0.00054
Sm2 -0.00037 -0.00272 0.00195
Sm3 0.00045 -0.00241 0.00073
Sm4 -0.00145 0.00507 0.00099
Sm5 0.00239 0.01154 -0.00466
Sm6 0.00144 0.01065 0.00060
Sm7 -0.00065 -0.00250 0.00038
Sm8 -0.01455 0.03449 0.00754
Sm9 0.00009 0.00043 -0.00007
Sm10 -0.00156 -0.00237 0.00052
Po1 0.00029 -0.00017 -0.00048
Po2 -0.00114 0.00025 -0.00178
Po3 -0.00015 0.00091 -0.00054
Po4 0.00182 0.00248 0.00234
Po5 -0.00031 -0.00047 -0.00093
Po6 -0.00323 0.01118 -0.00047
Po7 -0.00154 0.00597 -0.00226
Po8 -0.00245 0.00005 0.00226

P5 moved by 0.00392 -0.01448 -0.00003; energy -215338.071306
P1 0.00159 -0.00102 0.00229
P2 0.00577 0.00018 0.00202
P3 -0.00074 -0.00310 -0.00283
P4 -0.00022 -0.00155 0.00121
P5 -0.03133 0.09415 0.00377
P6 0.00229 0.00149 -0.00162
Ca1 0.00165 -0.00558 0.00095
Ca2 0.00617 -0.01335 -0.00256
Sm1 -0.00241 -0.00141 0.00034
Sm2 0.00049 0.00291 -0.00081
Sm3 -0.00087 0.00299 -0.00210
Sm4 0.00123 -0.00703 -0.00034
Sm5 -0.00306 -0.01108 0.00309
Sm6 -0.00068 -0.00969 -0.00016
Sm7 0.00215 0.00230 0.00054
Sm8 0.01322 -0.02920 -0.00602
Sm9 0.00016 -0.00135 0.00009
Sm10 0.00189 0.00181 -0.00110
Po1 -0.00041 -0.00074 -0.00003
Po2 0.00117 0.00015 0.00237
Po3 -0.00006 -0.00191 0.00062
Po4 -0.00276 -0.00464 -0.00382
Po5 0.00104 0.00162 0.00193
Po6 0.00175 -0.01010 0.00092
Po7 -0.00048 -0.00607 0.00325
Po8 0.00247 0.00025 -0.00200

P5 moved by -0.00009 -0.00014 0.01500; energy -215338.071430
P1 -0.00281 -0.00163 -0.00470
P2 -0.00353 -0.00232 -0.00646
P3 0.00180 0.00310 0.00308
P4 -0.00154 -0.00020 0.00675
P5 0.00183 -0.00288 -0.08287
P6 -0.00192 0.00430 0.00716
Ca1 0.00275 -0.00041 0.00882
Ca2 -0.00186 0.00184 0.00733
Sm1 -0.00281 -0.00180 -0.00809
Sm2 0.00011 0.00066 -0.00103
Sm3 0.00000 0.00078 -0.00064
Sm4 -0.00114 -0.00234 0.01003
Sm5 -0.00412 -0.00454 0.01404
Sm6 0.01075 0.00237 0.01541
Sm7 0.00098 -0.00060 -0.00374
Sm8 -0.00315 0.00833 0.01176
Sm9 0.00013 -0.00106 -0.00448
Sm10 0.00068 -0.00073 -0.00321
Po1 0.00024 -0.00066 0.00134
Po2 0.00342 -0.00115 0.00752
Po3 -0.00232 -0.00285 0.00562
Po4 0.00042 0.00185 0.00082
Po5 0.00480 0.00088 0.00723
Po6 -0.00063 -0.00100 0.00156
Po7 -0.00059 -0.00191 0.00087
Po8 -0.00146 0.00198 0.00588

P5 moved by 0.00009 0.00014 -0.01500; energy -215338.071437
P1 0.00259 0.00165 0.00349
P2 0.00420 0.00052 0.00585
P3 -0.00018 -0.00173 -0.00209
P4 0.00194 0.00213 -0.00754
P5 -0.00267 0.00284 0.08266
P6 0.00324 -0.00256 -0.00600
Ca1 -0.00294 -0.00079 -0.00881
Ca2 0.00200 -0.00327 -0.00784
Sm1 0.00132 0.00073 0.00790
Sm2 0.00003 -0.00043 0.00219
Sm3 -0.00043 -0.00022 -0.00075
Sm4 0.00048 -0.00009 -0.00877
Sm5 0.00418 0.00565 -0.01669
Sm6 -0.00936 -0.00127 -0.01476
Sm7 0.00051 0.00039 0.00471
Sm8 0.00322 -0.00549 -0.01107
Sm9 0.00013 0.00018 0.00449
Sm10 -0.00035 0.00019 0.00259
Po1 -0.00036 -0.00027 -0.00185
Po2 -0.00334 0.00150 -0.00685
Po3 0.00212 0.00191 -0.00559
Po4 -0.00138 -0.00403 -0.00235
Po5 -0.00413 0.00028 -0.00632
Po6 -0.00082 0.00203 -0.00118
Po7 -0.00147 0.00180 0.00019
Po8 0.00148 -0.00162 -0.00561

P6 moved by 0.01500 0.00001 -0.00001; energy -215338.071411
P1 -0.00069 -0.00015 0.00116
P2 -0.00107 0.00020 0.00017
P3 0.01320 0.00296 -0.00046
P4 0.00734 -0.00021 -0.00153
P5 0.00318 -0.00076 -0.00291
P6 -0.08622 0.00610 0.01467
Ca1 0.00657 -0.00024 0.00098
Ca2 0.00601 0.00082 -0.00435
Sm1 0.00830 0.00534 -0.01092
Sm2 0.00086 0.00020 0.00019
Sm3 -0.00066 0.00051 -0.00080
Sm4 -0.00175 -0.00121 0.00148
Sm5 0.00733 -0.00432 -0.00339
Sm6 0.00149 0.00067 0.00014
Sm7 -0.00052 -0.00031 0.00087
Sm8 -0.00097 0.00180 0.00122
Sm9 0.01516 0.00144 0.00706
Sm10 0.00899 -0.00876 -0.00352
Po1 -0.00007 0.00142 0.00092
Po2 -0.00068 -0.00031 0.00204
Po3 0.00208 -0.00333 -0.00038
Po4 -0.00052 -0.00089 -0.00076
Po5 0.01073 -0.00046 0.00165
Po6 0.00014 0.00059 -0.00097
Po7 0.00013 -0.00249 0.00048
Po8 0.00165 0.00142 -0.00303

P6 moved by -0.01500 -0.00001 0.00001; energy -215338.071388
P1 0.00054 0.00015 -0.00232
P2 0.00164 -0.00201 -0.00086
P3 -0.01159 -0.00166 0.00147
P4 -0.00700 0.00216 0.00067
P5 -0.00343 0.00082 0.00224
P6 0.08820 -0.00381 -0.01272
Ca1 -0.00592 -0.00075 -0.00044
Ca2 -0.00598 -0.00226 0.00404
Sm1 -0.00969 -0.00621 0.01026
Sm2 -0.00073 0.00001 0.00097
Sm3 0.00022 0.00006 -0.00059
Sm4 0.00163 -0.00073 -0.00097
Sm5 -0.00815 0.00503 0.00201
Sm6 -0.00067 0.00031 0.00037
Sm7 0.00201 0.00011 0.00009
Sm8 0.00109 0.00100 -0.00045
Sm9 -0.01626 -0.00277 -0.00795
Sm10 -0.00843 0.00767 0.00274
Po1 -0.00003 -0.00234 -0.00142
Po2 0.00074 0.00069 -0.00141
Po3 -0.00230 0.00237 0.00046
Po4 -0.00044 -0.00129 -0.00075
Po5 -0.01004 0.00168 -0.00070
Po6 -0.00162 0.00049 0.00138
Po7 -0.00217 0.00238 0.00056
Po8 -0.00160 -0.00107 0.00333

P6 moved by -0.00392 0.01448 0.00003; energy -215338.071323
P1 -0.00012 -0.00127 -0.00148
P2 0.00546 0.00311 0.00340
P3 -0.00552 0.00130 -0.00118
P4 -0.00146 0.00045 0.00398
P5 -0.00290 -0.00090 0.00367
P6 0.02801 -0.09430 -0.00337
Ca1 -0.00103 0.00579 0.00108
Ca2 0.00069 0.00640 -0.00174
Sm1 0.00242 0.01029 -0.00719
Sm2 -0.00059 0.00096 -0.00043
Sm3 -0.00043 -0.00457 0.00039
Sm4 0.00173 0.00026 -0.00144
Sm5 -0.00861 0.01831 0.00345
Sm6 0.00004 0.00127 -0.00105
Sm7 -0.00085 -0.00325 -0.00045
Sm8 -0.00200 -0.00104 -0.00017
Sm9 -0.00193 0.00945 -0.00212
Sm10 -0.00858 0.01973 0.00502
Po1 0.00334 0.00222 0.00309
Po2 -0.00069 -0.00084 -0.00062
Po3 -0.00159 0.01107 -0.00098
Po4 -0.00005 -0.00065 -0.00038
Po5 -0.00257 0.00165 -0.00014
Po6 -0.00073 0.00152 0.00030
Po7 -0.00215 0.01086 -0.00133
Po8 0.00012 0.00221 -0.00032

P6 moved by 0.00392 -0.01448 -0.00003; energy -215338.071296
P1 -0.00004 0.00127 0.00029
P2 -0.00483 -0.00490 -0.00405
P3 0.00727 0.00016 0.00216
P4 0.00191 0.00155 -0.00481
P5 0.00259 0.00089 -0.00428
P6 -0.02729 0.09633 0.00432
Ca1 0.00118 -0.00688 -0.00091
Ca2 -0.00068 -0.00770 0.00133
Sm1 -0.00377 -0.01140 0.00684
Sm2 0.00072 -0.00077 0.00158
Sm3 0.00000 0.00513 -0.00177
Sm4 -0.00184 -0.00218 0.00193
Sm5 0.00702 -0.01609 -0.00410
Sm6 0.00078 -0.00028 0.00152
Sm7 0.00233 0.00304 0.00143
Sm8 0.00213 0.00384 0.00090
Sm9 0.00216 -0.01038 0.00215
Sm10 0.01015 -0.02230 -0.00633
Po1 -0.00347 -0.00315 -0.00362
Po2 0.00076 0.00121 0.00128
Po3 0.00140 -0.01205 0.00102
Po4 -0.00091 -0.00152 -0.00112
Po5 0.00319 -0.00052 0.00109
Po6 -0.00074 -0.00044 0.00012
Po7 0.00008 -0.01096 0.00239
Po8 -0.00009 -0.00189 0.00064

P6 moved by -0.00009 -0.00014 0.01500; energy -215338.071341
P1 0.00219 -0.00052 0.00753
P2 0.00390 0.00348 0.00258
P3 -0.00052 -0.00105 -0.00445
P4 -0.00098 0.00464 0.00587
P5 -0.00288 0.00157 0.00623
P6 0.01464 0.00139 -0.09520
Ca1 0.00027 -0.00008 0.00542
Ca2 -0.00374 -0.00470 0.01105
Sm1 -0.01112 -0.01087 0.02716
Sm2 0.00005 0.00015 -0.00290
Sm3 0.00010 0.00039 0.00260
Sm4 -0.00154 -0.00112 -0.00571
Sm5 -0.00184 0.00302 0.00839
Sm6 0.00049 -0.00012 -0.00384
Sm7 0.00083 -0.00144 -0.00241
Sm8 0.00009 0.00068 -0.00388
Sm9 0.00813 0.00106 0.01542
Sm10 -0.00351 0.00618 0.01094
Po1 0.00135 0.00227 0.00059
Po2 0.00253 0.00026 0.00635
Po3 -0.00012 -0.00207 -0.00047
Po4 0.00030 -0.00051 0.00003
Po5 -0.00159 -0.00102 -0.00261
Po6 -0.00204 0.00045 0.00331
Po7 -0.00259 -0.00013 0.00117
Po8 -0.00240 -0.00192 0.00683

P6 moved by 0.00009 0.00014 -0.01500; energy -215338.071324
P1 -0.00231 0.00051 -0.00864
P2 -0.00331 -0.00525 -0.00329
P3 0.00209 0.00242 0.00539
P4 0.00142 -0.00271 -0.00664
P5 0.00257 -0.00150 -0.00689
P6 -0.01365 -0.00028 0.09699
Ca1 0.00014 -0.00093 -0.00508
Ca2 0.00333 0.00290 -0.01073
Sm1 0.01065 0.01074 -0.02893
Sm2 0.00008 0.00007 0.00402
Sm3 -0.00053 0.00016 -0.00397
Sm4 0.00144 -0.00080 0.00621
Sm5 0.00100 -0.00234 -0.00983
Sm6 0.00032 0.00108 0.00435
Sm7 0.00066 0.00121 0.00333
Sm8 0.00003 0.00212 0.00465
Sm9 -0.00838 -0.00209 -0.01560
Sm10 0.00390 -0.00678 -0.01149
Po1 -0.00144 -0.00319 -0.00106
Po2 -0.00250 0.00012 -0.00578
Po3 -0.00011 0.00115 0.00056
Po4 -0.00125 -0.00167 -0.00154
Po5 0.00232 0.00214 0.00359
Po6 0.00056 0.00063 -0.00288
Po7 0.00055 0.00000 -0.00013
Po8 0.00245 0.00230 -0.00658

Ca1 moved by 0.01500 0.00001 -0.00001; energy -215338.071613
P1 0.00674 0.00272 -0.00292
P2 0.00775 -0.00412 -0.00130
P3 0.00702 -0.00214 0.00094
P4 0.00075 0.00068 -0.00016
P5 0.00846 0.00072 0.00275
P6 0.00663 0.00140 0.00052
Ca1 -0.05880 0.00088 0.00425
Ca2 0.00999 -0.00080 -0.00127
Sm1 -0.00417 -0.00333 0.00256
Sm2 0.00100 0.00162 -0.00157
Sm3 0.00010 -0.00209 0.00088
Sm4 -0.00433 -0.00380 0.00486
Sm5 0.01092 -0.00271 -0.00302
Sm6 0.00783 -0.00181 -0.00236
Sm7 0.00081 0.00022 0.00064
Sm8 -0.00364 0.00610 0.00110
Sm9 0.00612 -0.00062 -0.00291
Sm10 -0.00430 0.00481 0.00081
Po1 -0.00068 -0.00101 -0.00008
Po2 -0.00063 0.00044 -0.00006
Po3 0.00005 -0.00024 0.00022
Po4 -0.00077 -0.00180 -0.00096
Po5 0.00504 0.00433 -0.00362
Po6 -0.00081 0.00059 0.00011
Po7 -0.00119 -0.00038 0.00068
Po8 0.00014 0.00036 -0.00012

Ca1 moved by -0.01500 -0.00001 0.00001; energy -215338.071611
P1 -0.00697 -0.00279 0.00198
P2 -0.00723 0.00248 0.00066
P3 -0.00533 0.00334 -0.00008
P4 -0.00035 0.00128 -0.00065
P5 -0.00805 -0.00044 -0.00304
P6 -0.00587 0.00031 0.00030
Ca1 0.05890 -0.00212 -0.00426
Ca2 -0.00993 -0.00068 0.00082
Sm1 0.00270 0.00225 -0.00276
Sm2 -0.00087 -0.00141 0.00272
Sm3 -0.00053 0.00262 -0.00225
Sm4 0.00416 0.00186 -0.00438
Sm5 -0.01174 0.00333 0.00148
Sm6 -0.00698 0.00283 0.00297
Sm7 0.00068 -0.00045 0.00031
Sm8 0.00372 -0.00331 -0.00035
Sm9 -0.00589 -0.00031 0.00285
Sm10 0.00470 -0.00535 -0.00139
Po1 0.00057 0.00009 -0.00043
Po2 0.00068 -0.00007 0.00067
Po3 -0.00026 -0.00072 -0.00016
Po4 -0.00019 -0.00037 -0.00055
Po5 -0.00431 -0.00314 0.00449
Po6 -0.00067 0.00050 0.00030
Po7 -0.00085 0.00028 0.00036
Po8 -0.00008 0.00000 0.00039

Ca1 moved by -0.00392 0.01448 0.00003; energy -215338.071590
P1 0.00056 0.00595 -0.00388
P2 -0.00611 0.01303 0.00383
P3 -0.00420 0.01008 0.00176
P4 -0.00001 0.00164 -0.00110
P5 -0.00093 0.00528 -0.00085
P6 -0.00073 0.00715 0.00104
Ca1 0.01696 -0.05894 -0.00727
Ca2 -0.00251 -0.00087 -0.00186
Sm1 -0.00242 -0.00113 -0.00139
Sm2 0.00031 0.00134 0.00003
Sm3 -0.00089 0.01015 -0.00379
Sm4 -0.00165 -0.00229 -0.00199
Sm5 -0.00685 0.00180 -0.00369
Sm6 -0.00304 -0.00151 0.00668
Sm7 0.00116 0.00023 0.00044
Sm8 0.00567 0.00713 0.00573
Sm9 -0.00250 -0.00465 0.00442
Sm10 0.00685 0.00412 0.00644
Po1 0.00001 -0.00073 -0.00064
Po2 0.00017 0.00052 -0.00027
Po3 -0.00031 -0.00176 0.00038
Po4 -0.00051 -0.00202 -0.00133
Po5 0.00268 0.00648 -0.00415
Po6 -0.00084 -0.00002 0.00031
Po7 -0.00086 -0.00171 0.00132
Po8 -0.00001 0.00070 -0.00018

Ca1 moved by 0.00392 -0.01448 -0.00003; energy -215338.071608
P1 -0.00073 -0.00592 0.00279
P2 0.00616 -0.01361 -0.00421
P3 0.00634 -0.00968 -0.00128
P4 0.00042 0.00031 0.00030
P5 0.00062 -0.00522 0.00015
P6 0.00204 -0.00536 0.00013
Ca1 -0.01676 0.05743 0.00764
Ca2 0.00266 -0.00044 0.00137
Sm1 0.00093 0.00003 0.00121
Sm2 -0.00017 -0.00111 0.00109
Sm3 0.00049 -0.00960 0.00236
Sm4 0.00151 0.00038 0.00245
Sm5 0.00595 -0.00136 0.00218
Sm6 0.00381 0.00244 -0.00610
Sm7 0.00033 -0.00045 0.00051
Sm8 -0.00547 -0.00426 -0.00486
Sm9 0.00276 0.00377 -0.00443
Sm10 -0.00658 -0.00472 -0.00714
Po1 -0.00013 -0.00020 0.00014
Po2 -0.00011 -0.00015 0.00089
Po3 0.00010 0.00082 -0.00031
Po4 -0.00046 -0.00017 -0.00018
Po5 -0.00193 -0.00532 0.00504
Po6 -0.00064 0.00111 0.00010
Po7 -0.00120 0.00162 -0.00028
Po8 0.00006 -0.00033 0.00044

Ca1 moved by -0.00009 -0.00014 0.01500; energy -215338.071519
P1 -0.00417 -0.00340 0.00906
P2 -0.00021 -0.00029 0.00840
P3 0.00039 0.00123 0.00460
P4 -0.00051 0.00050 -0.00382
P5 0.00249 -0.00022 0.00855
P6 0.00120 0.00202 0.00574
Ca1 0.00469 -0.00635 -0.07142
Ca2 -0.00135 -0.00260 -0.00538
Sm1 0.00231 -0.00079 0.00863
Sm2 -0.00182 -0.00284 0.00669
Sm3 0.00037 0.00127 -0.00295
Sm4 0.00575 -0.00202 0.01348
Sm5 -0.00230 -0.00305 -0.00872
Sm6 -0.00243 0.00654 0.00537
Sm7 0.00117 0.00020 0.00276
Sm8 0.00037 0.00678 0.00224
Sm9 -0.00174 0.00292 0.00742
Sm10 0.00244 0.00672 0.00490
Po1 -0.00010 -0.00086 -0.00231
Po2 -0.00039 0.00006 -0.00317
Po3 0.00008 -0.00017 -0.00014
Po4 -0.00084 -0.00127 -0.00163
Po5 -0.00393 -0.00519 0.01163
Po6 -0.00048 0.00138 -0.00046
Po7 -0.00109 -0.00045 0.00164
Po8 0.00011 -0.00015 -0.00111

Ca1 moved by 0.00009 0.00014 -0.01500; energy -215338.071519
P1 0.00358 0.00305 -0.00938
P2 0.00079 -0.00150 -0.00909
P3 0.00125 0.00008 -0.00368
P4 0.00092 0.00146 0.00299
P5 -0.00252 0.00036 -0.00908
P6 -0.00013 -0.00027 -0.00479
Ca1 -0.00446 0.00536 0.07120
Ca2 0.00143 0.00129 0.00485
Sm1 -0.00387 -0.00026 -0.00900
Sm2 0.00192 0.00300 -0.00547
Sm3 -0.00081 -0.00071 0.00158
Sm4 -0.00577 0.00004 -0.01268
Sm5 0.00157 0.00347 0.00727
Sm6 0.00318 -0.00550 -0.00479
Sm7 0.00033 -0.00043 -0.00179
Sm8 -0.00025 -0.00394 -0.00148
Sm9 0.00206 -0.00389 -0.00751
Sm10 -0.00212 -0.00738 -0.00553
Po1 -0.00002 -0.00006 0.00180
Po2 0.00044 0.00030 0.00379
Po3 -0.00028 -0.00078 0.00019
Po4 -0.00012 -0.00090 0.00013
Po5 0.00491 0.00669 -0.01118
Po6 -0.00100 -0.00028 0.00086
Po7 -0.00096 0.00034 -0.00061
Po8 -0.00005 0.00050 0.00138

Ca2 moved by 0.01500 0.00001 -0.00001; energy -215338.071697
P1 0.00612 0.00063 -0.00023
P2 -0.00060 -0.00223 0.00023
P3 0.00576 0.00063 -0.00002
P4 -0.00083 0.00187 -0.00136
P5 0.00674 -0.00402 -0.00222
P6 0.00668 0.00327 -0.00300
Ca1 0.01002 -0.00045 -0.00128
Ca2 -0.04753 -0.00043 0.01022
Sm1 0.00069 0.00050 -0.00178
Sm2 -0.00228 -0.00308 0.00480
Sm3 -0.00222 0.00595 -0.00024
Sm4 0.00747 -0.00179 -0.00104
Sm5 -0.00218 0.00096 0.00090
Sm6 -0.00282 0.00600 0.00099
Sm7 0.00175 0.00060 -0.00026
Sm8 0.00066 0.00024 0.00151
Sm9 -0.00308 -0.00370 0.00530
Sm10 0.00754 -0.00131 -0.00187
Po1 0.00038 -0.00030 -0.00057
Po2 0.00042 0.00032 0.00003
Po3 -0.00052 -0.00133 0.00047
Po4 -0.00029 -0.00090 -0.00075
Po5 0.00027 0.00095 0.00044
Po6 0.00404 0.00683 -0.00882
Po7 0.00403 -0.00841 -0.00180
Po8 -0.00020 -0.00082 0.00034

Ca2 moved by -0.01500 -0.00001 0.00001; energy -215338.071696
P1 -0.00574 -0.00047 -0.00051
P2 0.00118 0.00042 -0.00091
P3 -0.00468 0.00058 0.00061
P4 0.00124 0.00008 0.00055
P5 -0.00710 0.00428 0.00164
P6 -0.00531 -0.00142 0.00396
Ca1 -0.00989 -0.00049 0.00137
Ca2 0.04760 -0.00095 -0.01076
Sm1 -0.00219 -0.00158 0.00158
Sm2 0.00239 0.00327 -0.00366
Sm3 0.00181 -0.00541 -0.00114
Sm4 -0.00753 -0.00011 0.00162
Sm5 0.00141 -0.00059 -0.00236
Sm6 0.00361 -0.00503 -0.00050
Sm7 -0.00025 -0.00083 0.00121
Sm8 -0.00053 0.00257 -0.00074
Sm9 0.00337 0.00281 -0.00529
Sm10 -0.00726 0.00073 0.00117
Po1 -0.00050 -0.00063 0.00007
Po2 -0.00036 0.00005 0.00058
Po3 0.00032 0.00039 -0.00041
Po4 -0.00068 -0.00127 -0.00075
Po5 0.00044 0.00018 0.00053
Po6 -0.00551 -0.00586 0.00942
Po7 -0.00607 0.00809 0.00278
Po8 0.00025 0.00118 -0.00008

Ca2 moved by -0.00392 0.01448 0.00003; energy -215338.071511
P1 -0.00116 0.00474 -0.00197
P2 0.00008 -0.00336 0.00091
P3 -0.00006 0.00666 0.00029
P4 0.00010 0.00139 -0.00095
P5 -0.00636 0.01269 0.00296
P6 0.00058 0.00773 -0.00212
Ca1 -0.00264 -0.00080 -0.00148
Ca2 0.01284 -0.07067 0.00122
Sm1 -0.00007 0.00019 -0.00095
Sm2 -0.00186 -0.00091 -0.00047
Sm3 0.00488 0.00436 0.00305
Sm4 -0.00207 -0.00470 0.00433
Sm5 0.00064 0.01530 -0.00750
Sm6 0.00615 0.00533 0.00540
Sm7 0.00113 0.00068 0.00021
Sm8 -0.00128 0.00966 -0.00128
Sm9 -0.00173 -0.00149 -0.00141
Sm10 -0.00179 -0.00351 0.00414
Po1 -0.00025 -0.00010 -0.00015
Po2 -0.00020 0.00061 0.00010
Po3 0.00010 -0.00150 -0.00035
Po4 -0.00074 -0.00203 -0.00110
Po5 0.00023 -0.00032 0.00045
Po6 0.00372 0.00654 -0.00709
Po7 -0.01031 0.01397 0.00395
Po8 0.00009 -0.00046 -0.00021

Ca2 moved by 0.00392 -0.01448 -0.00003; energy -215338.071535
P1 0.00099 -0.00473 0.00082
P2 0.00049 0.00155 -0.00159
P3 0.00169 -0.00531 0.00068
P4 0.00031 0.00056 0.00013
P5 0.00548 -0.01149 -0.00317
P6 0.00077 -0.00595 0.00319
Ca1 0.00269 -0.00033 0.00160
Ca2 -0.01264 0.06902 -0.00185
Sm1 -0.00143 -0.00129 0.00076
Sm2 0.00199 0.00114 0.00160
Sm3 -0.00540 -0.00384 -0.00451
Sm4 0.00193 0.00274 -0.00382
Sm5 -0.00136 -0.01462 0.00586
Sm6 -0.00526 -0.00431 -0.00480
Sm7 0.00037 -0.00090 0.00074
Sm8 0.00135 -0.00682 0.00212
Sm9 0.00200 0.00057 0.00145
Sm10 0.00216 0.00300 -0.00478
Po1 0.00014 -0.00083 -0.00034
Po2 0.00024 -0.00023 0.00050
Po3 -0.00031 0.00055 0.00042
Po4 -0.00022 -0.00016 -0.00042
Po5 0.00049 0.00148 0.00054
Po6 -0.00526 -0.00545 0.00759
Po7 0.00883 -0.01518 -0.00317
Po8 -0.00003 0.00083 0.00046

Ca2 moved by -0.00009 -0.00014 0.01500; energy -215338.071545
P1 0.00164 -0.00066 0.00468
P2 0.00128 -0.00141 0.00292
P3 0.00156 0.00032 0.00396
P4 0.00035 0.00023 -0.00564
P5 -0.00307 0.00133 0.00725
P6 -0.00337 -0.00174 0.01107
Ca1 -0.00105 -0.00251 -0.00503
Ca2 0.01079 0.00456 -0.06759
Sm1 -0.00315 -0.00230 0.00635
Sm2 0.00343 -0.00074 0.00946
Sm3 0.00066 0.00572 0.00027
Sm4 -0.00058 0.00298 0.00632
Sm5 0.00101 -0.00639 -0.00493
Sm6 0.00159 0.00709 0.00300
Sm7 -0.00068 -0.00070 0.00532
Sm8 0.00042 0.00095 -0.00260
Sm9 0.00448 -0.00147 0.01177
Sm10 -0.00081 0.00367 0.00585
Po1 -0.00101 -0.00070 -0.00248
Po2 -0.00099 0.00006 -0.00205
Po3 0.00031 -0.00047 -0.00142
Po4 -0.00016 -0.00076 -0.00071
Po5 0.00066 0.00101 0.00056
Po6 -0.01009 -0.00923 0.01308
Po7 -0.00380 0.00111 0.00231
Po8 0.00060 0.00006 -0.00170

Ca2 moved by 0.00009 0.00014 -0.01500; energy -215338.071549
P1 -0.00153 0.00072 -0.00558
P2 -0.00070 -0.00039 -0.00361
P3 -0.00016 0.00098 -0.00319
P4 0.00006 0.00173 0.00483
P5 0.00275 -0.00121 -0.00789
P6 0.00512 0.00394 -0.01073
Ca1 0.00117 0.00139 0.00520
Ca2 -0.01071 -0.00597 0.06723
Sm1 0.00170 0.00126 -0.00661
Sm2 -0.00320 0.00093 -0.00815
Sm3 -0.00111 -0.00519 -0.00165
Sm4 0.00043 -0.00485 -0.00575
Sm5 -0.00178 0.00683 0.00351
Sm6 -0.00074 -0.00605 -0.00247
Sm7 0.00216 0.00045 -0.00436
Sm8 -0.00029 0.00183 0.00335
Sm9 -0.00436 0.00060 -0.01201
Sm10 0.00119 -0.00427 -0.00652
Po1 0.00090 -0.00021 0.00197
Po2 0.00105 0.00031 0.00268
Po3 -0.00052 -0.00049 0.00149
Po4 -0.00080 -0.00141 -0.00080
Po5 0.00005 0.00012 0.00041
Po6 0.00818 0.00982 -0.01206
Po7 0.00173 -0.00117 -0.00123
Po8 -0.00055 0.00030 0.00197

Sm1 moved by 0.01500 0.00001 -0.00001; energy -215338.071263
P1 0.00108 0.00022 -0.00055
P2 0.00188 -0.00051 -0.00134
P3 0.00034 0.00051 0.00085
P4 0.00821 -0.00369 -0.00148
P5 -0.00227 0.00117 -0.00240
P6 0.00956 0.00647 -0.01001
Ca1 -0.00339 -0.00322 0.00312
Ca2 0.00149 0.00043 -0.00266
Sm1 -0.10483 -0.01122 -0.00976
Sm2 -0.00541 0.00716 0.00126
Sm3 -0.00429 0.00584 -0.00059
Sm4 0.00711 -0.00202 -0.00198
Sm5 0.00912 -0.00191 -0.00332
Sm6 -0.00331 -0.00326 0.00485
Sm7 0.00120 -0.00382 0.00142
Sm8 0.00121 0.00267 -0.00145
Sm9 0.02265 -0.00262 -0.00312
Sm10 -0.00288 -0.00017 0.00335
Po1 -0.00152 -0.00060 0.00006
Po2 0.02703 0.00126 0.01588
Po3 0.00537 -0.00914 -0.00238
Po4 0.00016 -0.00111 -0.00046
Po5 0.03090 0.01296 0.01732
Po6 -0.00151 -0.00064 0.00068
Po7 -0.00246 -0.00162 0.00130
Po8 0.00459 0.00686 -0.00860

Sm1 moved by -0.01500 -0.00001 0.00001; energy -215338.071285
P1 -0.00126 -0.00021 -0.00057
P2 -0.00127 -0.00129 0.00065
P3 0.00128 0.00089 0.00008
P4 -0.00762 0.00531 0.00053
P5 0.00198 -0.00112 0.00173
P6 -0.00843 -0.00488 0.01157
Ca1 0.00348 0.00211 -0.00296
Ca2 -0.00139 -0.00177 0.00216
Sm1 0.10322 0.01008 0.00924
Sm2 0.00559 -0.00695 -0.00010
Sm3 0.00384 -0.00525 -0.00076
Sm4 -0.00721 0.00008 0.00244
Sm5 -0.00988 0.00235 0.00191
Sm6 0.00415 0.00425 -0.00438
Sm7 0.00026 0.00360 -0.00047
Sm8 -0.00108 0.00013 0.00222
Sm9 -0.02241 0.00140 0.00330
Sm10 0.00316 -0.00026 -0.00402
Po1 0.00143 -0.00031 -0.00056
Po2 -0.02833 -0.00112 -0.01636
Po3 -0.00556 0.00838 0.00248
Po4 -0.00112 -0.00107 -0.00106
Po5 -0.02870 -0.01115 -0.01528
Po6 0.00005 0.00172 -0.00027
Po7 0.00041 0.00151 -0.00027
Po8 -0.00458 -0.00643 0.00876

Sm1 moved by -0.00392 0.01448 0.00003; energy -215338.071411
P1 -0.00051 0.00132 -0.00105
P2 0.00061 0.00017 -0.00032
P3 0.00102 -0.00199 0.00118
P4 -0.00661 0.01485 0.00319
P5 0.00027 0.00056 -0.00101
P6 0.00377 0.01175 -0.00672
Ca1 -0.00174 -0.00115 -0.00102
Ca2 0.00067 0.00007 -0.00133
Sm1 0.01606 -0.08384 0.00894
Sm2 0.00711 0.00554 0.00827
Sm3 0.00450 0.00281 0.00304
Sm4 -0.00214 -0.00631 0.00606
Sm5 -0.00342 -0.00493 0.00572
Sm6 -0.00158 -0.00029 -0.00091
Sm7 -0.00224 0.01549 -0.00198
Sm8 0.00072 0.00293 -0.00029
Sm9 -0.00590 -0.00034 -0.00410
Sm10 -0.00121 0.02369 -0.01257
Po1 0.00092 -0.00102 0.00093
Po2 -0.00533 0.00008 -0.00424
Po3 -0.01188 0.01568 0.00384
Po4 -0.00114 -0.00277 -0.00157
Po5 0.00448 0.00461 0.00426
Po6 -0.00070 -0.00171 -0.00047
Po7 -0.00087 -0.00187 0.00000
Po8 0.00516 0.00667 -0.00786

Sm1 moved by 0.00392 -0.01448 -0.00003; energy -215338.071417
P1 0.00040 -0.00133 -0.00006
P2 -0.00003 -0.00194 -0.00038
P3 0.00053 0.00334 -0.00026
P4 0.00797 -0.01476 -0.00476
P5 -0.00055 -0.00052 0.00036
P6 -0.00262 -0.00999 0.00809
Ca1 0.00184 0.00007 0.00111
Ca2 -0.00057 -0.00138 0.00079
Sm1 -0.01781 0.08371 -0.00901
Sm2 -0.00704 -0.00536 -0.00721
Sm3 -0.00485 -0.00224 -0.00434
Sm4 0.00206 0.00443 -0.00558
Sm5 0.00260 0.00524 -0.00713
Sm6 0.00238 0.00125 0.00144
Sm7 0.00380 -0.01573 0.00280
Sm8 -0.00060 -0.00013 0.00105
Sm9 0.00636 -0.00048 0.00416
Sm10 0.00147 -0.02452 0.01224
Po1 -0.00101 0.00010 -0.00144
Po2 0.00553 0.00024 0.00496
Po3 0.01097 -0.01521 -0.00348
Po4 0.00018 0.00062 0.00006
Po5 -0.00397 -0.00356 -0.00340
Po6 -0.00078 0.00276 0.00091
Po7 -0.00119 0.00175 0.00102
Po8 -0.00505 -0.00635 0.00808

Sm1 moved by -0.00009 -0.00014 0.01500; energy -215338.071309
P1 -0.00137 -0.00027 -0.00464
P2 -0.00234 -0.00148 -0.00660
P3 -0.00017 0.00170 0.00041
P4 -0.00130 0.00318 0.01192
P5 0.00117 -0.00008 -0.00827
P6 -0.01054 -0.00994 0.02948
Ca1 0.00280 -0.00117 0.00895
Ca2 -0.00167 -0.00205 0.00625
Sm1 -0.00927 0.00760 -0.09936
Sm2 0.00106 0.00781 0.00580
Sm3 -0.00037 0.00298 0.00160
Sm4 -0.00122 0.00383 0.00929
Sm5 -0.00243 0.00801 0.01202
Sm6 0.00284 0.00033 0.00831
Sm7 0.00081 -0.00083 -0.00471
Sm8 -0.00200 0.00018 0.00850
Sm9 -0.00455 -0.00607 -0.01290
Sm10 0.00454 -0.01121 -0.00415
Po1 0.00120 -0.00013 0.00358
Po2 0.01725 0.00043 0.01388
Po3 -0.00297 -0.00025 0.00309
Po4 0.00000 -0.00095 -0.00054
Po5 0.01750 0.00795 0.00996
Po6 0.00027 -0.00032 -0.00228
Po7 0.00034 -0.00030 -0.00201
Po8 -0.00960 -0.00893 0.01240

Sm1 moved by 0.00009 0.00014 -0.01500; energy -215338.071314
P1 0.00123 0.00028 0.00350
P2 0.00292 -0.00033 0.00595
P3 0.00176 -0.00031 0.00054
P4 0.00179 -0.00139 -0.01277
P5 -0.00145 0.00012 0.00765
P6 0.01083 0.01076 -0.02663
Ca1 -0.00263 0.00005 -0.00867
Ca2 0.00173 0.00069 -0.00673
Sm1 0.00832 -0.00814 0.09843
Sm2 -0.00094 -0.00772 -0.00469
Sm3 -0.00006 -0.00240 -0.00298
Sm4 0.00120 -0.00585 -0.00889
Sm5 0.00155 -0.00752 -0.01345
Sm6 -0.00208 0.00066 -0.00794
Sm7 0.00064 0.00067 0.00570
Sm8 0.00217 0.00267 -0.00778
Sm9 0.00475 0.00521 0.01287
Sm10 -0.00418 0.01067 0.00344
Po1 -0.00130 -0.00080 -0.00409
Po2 -0.01779 -0.00013 -0.01346
Po3 0.00282 -0.00080 -0.00306
Po4 -0.00096 -0.00125 -0.00098
Po5 -0.01627 -0.00664 -0.00885
Po6 -0.00176 0.00141 0.00270
Po7 -0.00240 0.00019 0.00305
Po8 0.01012 0.00988 -0.01286

Sm2 moved by 0.01500 0.00001 -0.00001; energy -215338.071364
P1 0.01260 0.00899 -0.01455
P2 -0.00062 -0.00300 0.00054
P3 -0.00156 0.00182 -0.00081
P4 0.01320 0.00319 0.00316
P5 0.00054 -0.00024 -0.00029
P6 0.00145 0.00043 0.00056
Ca1 0.00098 -0.00005 -0.00178
Ca2 -0.00228 -0.00329 0.00301
Sm1 -0.00626 0.00527 0.00091
Sm2 -0.09221 0.00214 0.00648
Sm3 0.00068 0.00175 -0.00233
Sm4 0.02407 0.00336 -0.00537
Sm5 -0.00031 0.00106 -0.00072
Sm6 -0.00091 0.00033 0.00270
Sm7 0.02084 -0.00589 -0.00075
Sm8 -0.00399 0.00607 0.00037
Sm9 0.00721 -0.00074 -0.00029
Sm10 -0.00352 -0.00344 0.00403
Po1 0.00051 0.00290 -0.00212
Po2 0.00906 -0.01292 -0.00394
Po3 -0.00032 -0.00112 0.00034
Po4 0.00360 -0.01291 -0.00194
Po5 -0.00010 -0.00027 0.00035
Po6 0.01789 0.00589 0.01202
Po7 -0.00001 -0.00035 0.00029
Po8 -0.00052 0.00102 0.00013

Sm2 moved by -0.01500 -0.00001 0.00001; energy -215338.071361
P1 -0.01267 -0.00869 0.01302
P2 0.00120 0.00122 -0.00125
P3 0.00317 -0.00046 0.00175
P4 -0.01178 -0.00097 -0.00318
P5 -0.00084 0.00028 -0.00037
P6 -0.00014 0.00135 0.00058
Ca1 -0.00089 -0.00106 0.00195
Ca2 0.00240 0.00198 -0.00353
Sm1 0.00474 -0.00641 -0.00115
Sm2 0.09216 -0.00220 -0.00511
Sm3 -0.00112 -0.00121 0.00096
Sm4 -0.02410 -0.00494 0.00566
Sm5 -0.00043 -0.00063 -0.00075
Sm6 0.00176 0.00057 -0.00220
Sm7 -0.01930 0.00541 0.00184
Sm8 0.00414 -0.00333 0.00039
Sm9 -0.00698 -0.00011 0.00037
Sm10 0.00387 0.00289 -0.00464
Po1 -0.00062 -0.00385 0.00161
Po2 -0.00908 0.01357 0.00467
Po3 0.00011 0.00019 -0.00029
Po4 -0.00459 0.01054 0.00040
Po5 0.00081 0.00141 0.00061
Po6 -0.02035 -0.00514 -0.01226
Po7 -0.00205 0.00027 0.00077
Po8 0.00057 -0.00067 0.00015

Sm2 moved by -0.00392 0.01448 0.00003; energy -215338.071254
P1 0.00403 0.00766 -0.01186
P2 -0.00079 -0.00400 -0.00030
P3 0.00113 0.00182 0.00038
P4 -0.00217 0.01091 -0.00027
P5 -0.00080 -0.00284 0.00015
P6 0.00052 0.00191 0.00062
Ca1 0.00127 0.00093 -0.00222
Ca2 -0.00240 -0.00184 -0.00192
Sm1 0.00755 0.00524 0.00729
Sm2 0.02615 -0.10306 0.00211
Sm3 0.00075 0.00137 -0.00163
Sm4 0.00088 0.00003 -0.00178
Sm5 0.00037 0.00140 -0.00129
Sm6 -0.00175 0.02128 -0.00424
Sm7 -0.01168 0.00049 -0.00599
Sm8 0.00740 0.00401 0.00476
Sm9 -0.00250 -0.00481 0.00517
Sm10 -0.00239 -0.00149 -0.00145
Po1 0.00281 0.00350 -0.00425
Po2 -0.01517 0.02674 0.00849
Po3 -0.00085 -0.00192 0.00042
Po4 -0.01195 0.02888 0.00606
Po5 0.00000 -0.00069 -0.00048
Po6 -0.00025 0.00652 0.00071
Po7 -0.00114 0.00039 0.00054
Po8 0.00100 -0.00244 0.00099

Sm2 moved by 0.00392 -0.01448 -0.00003; energy -215338.071253
P1 -0.00397 -0.00756 0.01042
P2 0.00140 0.00222 -0.00035
P3 0.00051 -0.00046 0.00055
P4 0.00256 -0.00898 -0.00053
P5 0.00053 0.00292 -0.00081
P6 0.00076 -0.00010 0.00053
Ca1 -0.00116 -0.00205 0.00237
Ca2 0.00250 0.00050 0.00144
Sm1 -0.00896 -0.00629 -0.00740
Sm2 -0.02635 0.10370 -0.00075
Sm3 -0.00118 -0.00083 0.00024
Sm4 -0.00119 -0.00203 0.00224
Sm5 -0.00114 -0.00098 -0.00020
Sm6 0.00260 -0.02012 0.00454
Sm7 0.01342 -0.00066 0.00706
Sm8 -0.00739 -0.00128 -0.00408
Sm9 0.00268 0.00389 -0.00514
Sm10 0.00275 0.00095 0.00080
Po1 -0.00294 -0.00441 0.00374
Po2 0.01430 -0.02477 -0.00723
Po3 0.00065 0.00098 -0.00036
Po4 0.01185 -0.03341 -0.00820
Po5 0.00070 0.00184 0.00145
Po6 -0.00106 -0.00539 -0.00018
Po7 -0.00092 -0.00050 0.00053
Po8 -0.00096 0.00282 -0.00070

Sm2 moved by -0.00009 -0.00014 0.01500; energy -215338.071423
P1 -0.01094 -0.01243 0.03559
P2 0.00015 0.00138 -0.00432
P3 0.00056 -0.00054 -0.00412
P4 0.00448 0.00263 0.01100
P5 -0.00031 0.00144 -0.00194
P6 0.00025 -0.00026 -0.00289
Ca1 -0.00209 -0.00169 0.00616
Ca2 0.00429 -0.00056 0.00850
Sm1 -0.00009 0.00760 0.00517
Sm2 0.00600 0.00371 -0.08405
Sm3 -0.00173 -0.00241 0.00463
Sm4 -0.01038 -0.00609 -0.01132
Sm5 0.00004 -0.00018 0.00296
Sm6 0.00490 -0.00853 -0.00205
Sm7 0.00008 -0.00680 -0.01096
Sm8 0.00030 0.00336 0.00258
Sm9 0.00111 0.00504 0.00517
Sm10 0.00261 -0.00042 0.00771
Po1 -0.00142 -0.00575 0.00808
Po2 -0.00445 0.00876 0.00965
Po3 0.00066 -0.00038 -0.00043
Po4 -0.00190 0.00805 0.00175
Po5 0.00010 -0.00032 -0.00106
Po6 0.00905 0.00252 0.01239
Po7 -0.00060 0.00043 -0.00126
Po8 -0.00067 0.00146 0.00305

Sm2 moved by 0.00009 0.00014 -0.01500; energy -215338.071405
P1 0.01184 0.01384 -0.03869
P2 0.00043 -0.00317 0.00361
P3 0.00104 0.00190 0.00503
P4 -0.00363 -0.00056 -0.01146
P5 0.00004 -0.00140 0.00127
P6 0.00105 0.00203 0.00405
Ca1 0.00222 0.00063 -0.00603
Ca2 -0.00428 -0.00074 -0.00914
Sm1 -0.00138 -0.00856 -0.00532
Sm2 -0.00661 -0.00478 0.08634
Sm3 0.00128 0.00293 -0.00599
Sm4 0.01019 0.00410 0.01186
Sm5 -0.00079 0.00061 -0.00442
Sm6 -0.00411 0.00955 0.00258
Sm7 0.00131 0.00657 0.01180
Sm8 -0.00018 -0.00059 -0.00180
Sm9 -0.00090 -0.00585 -0.00509
Sm10 -0.00219 -0.00016 -0.00813
Po1 0.00106 0.00446 -0.00806
Po2 0.00450 -0.00837 -0.00912
Po3 -0.00087 -0.00057 0.00049
Po4 0.00095 -0.01019 -0.00319
Po5 0.00062 0.00145 0.00201
Po6 -0.01086 -0.00152 -0.01211
Po7 -0.00145 -0.00050 0.00229
Po8 0.00073 -0.00111 -0.00277

Sm3 moved by 0.01500 0.00001 -0.00001; energy -215338.071328
P1 -0.00069 -0.00179 0.00013
P2 0.01083 0.00599 -0.00476
P3 0.01293 -0.01274 -0.00252
P4 -0.00006 0.00113 -0.00014
P5 -0.00017 0.00072 -0.00011
P6 0.00021 0.00055 0.00089
Ca1 0.00038 -0.00117 0.00066
Ca2 -0.00200 0.00414 0.00067
Sm1 -0.00482 0.00320 -0.00025
Sm2 0.00096 0.00135 -0.00092
Sm3 -0.09637 -0.00038 -0.02161
Sm4 0.00005 -0.00064 0.00017
Sm5 0.01301 0.00397 -0.00482
Sm6 0.00215 0.00217 -0.00300
Sm7 -0.00279 -0.00341 0.00380
Sm8 -0.00424 -0.00487 0.00982
Sm9 -0.00110 -0.00089 0.00339
Sm10 0.01561 -0.00563 -0.00082
Po1 0.00556 0.00164 -0.00598
Po2 -0.00019 -0.00073 0.00036
Po3 0.02130 0.00611 0.01547
Po4 -0.00178 -0.00077 -0.00238
Po5 0.00474 -0.00482 -0.00219
Po6 -0.00048 0.00043 0.00017
Po7 0.02669 0.00630 0.01402
Po8 0.00027 0.00015 -0.00004

Sm3 moved by -0.01500 -0.00001 0.00001; energy -215338.071339
P1 0.00055 0.00177 -0.00127
P2 -0.01032 -0.00803 0.00434
P3 -0.01136 0.01455 0.00347
P4 0.00046 0.00081 -0.00066
P5 -0.00012 -0.00064 -0.00055
P6 0.00109 0.00124 0.00027
Ca1 -0.00025 0.00008 -0.00052
Ca2 0.00202 -0.00542 -0.00117
Sm1 0.00331 -0.00428 0.00004
Sm2 -0.00083 -0.00113 0.00206
Sm3 0.09565 0.00085 0.02028
Sm4 -0.00017 -0.00129 0.00033
Sm5 -0.01381 -0.00379 0.00342
Sm6 -0.00129 -0.00117 0.00346
Sm7 0.00427 0.00317 -0.00284
Sm8 0.00421 0.00759 -0.00904
Sm9 0.00131 -0.00008 -0.00332
Sm10 -0.01533 0.00537 0.00010
Po1 -0.00562 -0.00251 0.00535
Po2 0.00025 0.00109 0.00026
Po3 -0.02235 -0.00745 -0.01633
Po4 0.00081 -0.00140 0.00087
Po5 -0.00400 0.00587 0.00314
Po6 -0.00099 0.00065 0.00024
Po7 -0.02725 -0.00608 -0.01225
Po8 -0.00022 0.00022 0.00034

Sm3 moved by -0.00392 0.01448 0.00003; energy -215338.071358
P1 0.00022 -0.00248 -0.00012
P2 0.00213 0.00667 -0.00509
P3 -0.01423 0.03945 0.01243
P4 -0.00006 -0.00102 0.00133
P5 -0.00127 -0.00317 0.00005
P6 0.00097 -0.00380 0.00058
Ca1 -0.00232 0.00887 0.00097
Ca2 0.00609 0.00368 0.00489
Sm1 0.00563 0.00242 0.00257
Sm2 0.00125 0.00125 -0.00157
Sm3 0.02496 -0.09031 0.00465
Sm4 0.00017 0.00059 -0.00067
Sm5 0.00285 0.00254 -0.00105
Sm6 0.00383 0.00446 -0.00515
Sm7 -0.00251 -0.00174 -0.00036
Sm8 -0.00707 0.00005 -0.00776
Sm9 0.00244 0.01726 -0.00958
Sm10 -0.01424 0.00113 -0.00647
Po1 0.00059 -0.00184 0.00271
Po2 -0.00107 -0.00172 0.00175
Po3 0.00194 0.00642 0.00137
Po4 -0.00025 0.00027 0.00086
Po5 -0.00595 0.00486 0.00527
Po6 -0.00052 0.00073 -0.00023
Po7 -0.00355 0.00537 -0.00258
Po8 -0.00003 0.00005 0.00119

Sm3 moved by 0.00392 -0.01448 -0.00003; energy -215338.071362
P1 -0.00036 0.00251 -0.00104
P2 -0.00180 -0.00874 0.00483
P3 0.01445 -0.03458 -0.01096
P4 0.00048 0.00299 -0.00212
P5 0.00098 0.00320 -0.00073
P6 0.00030 0.00559 0.00060
Ca1 0.00239 -0.00997 -0.00078
Ca2 -0.00594 -0.00498 -0.00533
Sm1 -0.00719 -0.00357 -0.00285
Sm2 -0.00113 -0.00108 0.00274
Sm3 -0.02406 0.08807 -0.00664
Sm4 -0.00029 -0.00251 0.00117
Sm5 -0.00353 -0.00207 -0.00040
Sm6 -0.00302 -0.00350 0.00569
Sm7 0.00401 0.00149 0.00135
Sm8 0.00718 0.00279 0.00852
Sm9 -0.00213 -0.01804 0.00943
Sm10 0.01439 -0.00169 0.00580
Po1 -0.00074 0.00096 -0.00318
Po2 0.00112 0.00210 -0.00109
Po3 -0.00203 -0.00725 -0.00119
Po4 -0.00072 -0.00244 -0.00238
Po5 0.00710 -0.00452 -0.00467
Po6 -0.00096 0.00036 0.00061
Po7 0.00138 -0.00543 0.00354
Po8 0.00009 0.00030 -0.00091

Sm3 moved by -0.00009 -0.00014 0.01500; energy -215338.071412
P1 -0.00007 0.00243 -0.00318
P2 -0.00367 -0.01041 0.01938
P3 -0.00162 0.00958 0.00992
P4 0.00089 0.00174 -0.00129
P5 0.00021 0.00161 -0.00026
P6 0.00054 0.00204 0.00387
Ca1 0.00165 -0.00341 -0.00224
Ca2 0.00044 0.00329 0.00068
Sm1 -0.00069 0.00320 0.00220
Sm2 -0.00158 -0.00134 0.00589
Sm3 -0.02047 0.00206 -0.08496
Sm4 -0.00016 -0.00053 0.00225
Sm5 -0.00617 -0.00331 -0.01165
Sm6 -0.00374 -0.00340 0.00837
Sm7 0.00486 -0.00082 0.00958
Sm8 0.01007 -0.00336 0.01991
Sm9 0.00219 -0.00662 -0.00117
Sm10 0.00113 -0.00509 -0.00680
Po1 -0.00547 -0.00103 0.00958
Po2 -0.00026 0.00132 -0.00184
Po3 0.01669 0.00500 0.01691
Po4 -0.00273 -0.00308 -0.00469
Po5 -0.00219 0.00777 0.00548
Po6 -0.00037 0.00007 -0.00307
Po7 0.01016 0.00195 0.00947
Po8 0.00036 0.00034 -0.00234

Sm3 moved by 0.00009 0.00014 -0.01500; energy -215338.071434
P1 -0.00006 -0.00244 0.00206
P2 0.00366 0.00756 -0.01898
P3 0.00322 -0.00826 -0.00912
P4 -0.00049 0.00021 0.00044
P5 -0.00050 -0.00155 -0.00040
P6 0.00076 -0.00023 -0.00272
Ca1 -0.00152 0.00228 0.00235
Ca2 -0.00037 -0.00460 -0.00121
Sm1 -0.00081 -0.00435 -0.00241
Sm2 0.00175 0.00156 -0.00476
Sm3 0.02029 -0.00045 0.08340
Sm4 0.00002 -0.00137 -0.00175
Sm5 0.00549 0.00381 0.01018
Sm6 0.00456 0.00434 -0.00787
Sm7 -0.00346 0.00062 -0.00881
Sm8 -0.00981 0.00600 -0.01888
Sm9 -0.00200 0.00579 0.00126
Sm10 -0.00067 0.00457 0.00633
Po1 0.00574 0.00040 -0.01080
Po2 0.00030 -0.00095 0.00247
Po3 -0.01749 -0.00615 -0.01716
Po4 0.00179 0.00091 0.00322
Po5 0.00289 -0.00666 -0.00445
Po6 -0.00111 0.00097 0.00342
Po7 -0.01189 -0.00202 -0.00842
Po8 -0.00030 0.00003 0.00260

Sm4 moved by 0.01500 0.00001 -0.00001; energy -215338.071253
P1 0.03259 0.00874 0.02142
P2 0.00032 0.00131 -0.00148
P3 0.00224 0.00078 0.00041
P4 0.00455 0.00113 0.00208
P5 0.00442 -0.00008 -0.00124
P6 -0.00105 0.00229 -0.00091
Ca1 -0.00417 -0.00334 0.00578
Ca2 0.00754 -0.00073 -0.00074
Sm1 0.00645 -0.00077 -0.00124
Sm2 0.02408 0.00756 -0.00943
Sm3 -0.00010 0.00055 -0.00078
Sm4 -0.10646 0.00303 -0.01977
Sm5 0.00294 0.00186 -0.00461
Sm6 0.02027 -0.00753 -0.00153
Sm7 -0.00077 -0.00139 0.00318
Sm8 -0.00145 0.00192 0.00244
Sm9 -0.00351 -0.00408 0.00306
Sm10 0.00123 0.00069 -0.00289
Po1 -0.00076 -0.00031 0.00059
Po2 0.01275 0.00785 0.01174
Po3 -0.00087 -0.00117 0.00089
Po4 -0.00240 0.00009 -0.00106
Po5 0.00061 0.00033 0.00057
Po6 0.00297 -0.01177 -0.00531
Po7 -0.00212 -0.00121 0.00178
Po8 0.00068 -0.00572 -0.00296

Sm4 moved by -0.01500 -0.00001 0.00001; energy -215338.071244
P1 -0.03534 -0.00932 -0.02422
P2 0.00026 -0.00314 0.00082
P3 -0.00062 0.00060 0.00054
P4 -0.00427 0.00077 -0.00273
P5 -0.00451 0.00027 0.00034
P6 0.00233 -0.00050 0.00206
Ca1 0.00432 0.00224 -0.00561
Ca2 -0.00746 -0.00063 0.00018
Sm1 -0.00787 -0.00029 0.00110
Sm2 -0.02408 -0.00766 0.01070
Sm3 -0.00033 0.00001 -0.00060
Sm4 0.10832 -0.00449 0.02137
Sm5 -0.00370 -0.00143 0.00310
Sm6 -0.01952 0.00873 0.00188
Sm7 0.00229 0.00121 -0.00223
Sm8 0.00155 0.00082 -0.00162
Sm9 0.00373 0.00316 -0.00301
Sm10 -0.00090 -0.00125 0.00227
Po1 0.00064 -0.00060 -0.00111
Po2 -0.01193 -0.00719 -0.01049
Po3 0.00066 0.00022 -0.00083
Po4 0.00140 -0.00223 -0.00046
Po5 0.00011 0.00081 0.00040
Po6 -0.00444 0.01260 0.00563
Po7 0.00006 0.00111 -0.00075
Po8 -0.00067 0.00618 0.00328

Sm4 moved by -0.00392 0.01448 0.00003; energy -215338.071282
P1 -0.00072 0.00757 -0.00269
P2 -0.00032 -0.00282 0.00093
P3 0.00107 0.00133 0.00016
P4 -0.00138 0.00665 0.00212
P5 -0.00087 0.00626 -0.00119
P6 0.00086 0.00168 0.00080
Ca1 -0.00156 -0.00191 -0.00240
Ca2 -0.00270 -0.00457 0.00360
Sm1 -0.00365 -0.00614 0.00486
Sm2 -0.00215 0.00029 -0.00170
Sm3 0.00007 0.00184 -0.00024
Sm4 0.03143 -0.09692 -0.00625
Sm5 0.00125 0.00203 -0.00315
Sm6 -0.00775 0.00325 -0.00355
Sm7 0.00164 0.01632 -0.00726
Sm8 0.00022 0.02028 -0.00731
Sm9 -0.00207 -0.00163 -0.00086
Sm10 0.00115 0.00076 -0.00187
Po1 -0.00053 -0.00093 0.00019
Po2 0.00376 0.00174 0.00216
Po3 0.00037 -0.00224 -0.00004
Po4 0.00180 -0.00396 -0.00092
Po5 0.00027 0.00129 0.00097
Po6 -0.01298 0.02854 0.01196
Po7 -0.00006 -0.00203 0.00010
Po8 -0.00717 0.02335 0.01157

Sm4 moved by 0.00392 -0.01448 -0.00003; energy -215338.071310
P1 0.00074 -0.00755 0.00170
P2 0.00093 0.00105 -0.00157
P3 0.00054 0.00003 0.00082
P4 0.00178 -0.00474 -0.00288
P5 0.00071 -0.00616 0.00041
P6 0.00044 0.00010 0.00033
Ca1 0.00168 0.00078 0.00259
Ca2 0.00283 0.00329 -0.00412
Sm1 0.00212 0.00501 -0.00501
Sm2 0.00246 0.00004 0.00284
Sm3 -0.00050 -0.00128 -0.00114
Sm4 -0.03196 0.09527 0.00677
Sm5 -0.00203 -0.00161 0.00169
Sm6 0.00829 -0.00231 0.00394
Sm7 -0.00019 -0.01676 0.00844
Sm8 -0.00006 -0.01719 0.00785
Sm9 0.00231 0.00072 0.00084
Sm10 -0.00081 -0.00131 0.00126
Po1 0.00041 -0.00001 -0.00070
Po2 -0.00388 -0.00146 -0.00168
Po3 -0.00057 0.00130 0.00008
Po4 -0.00274 0.00180 -0.00058
Po5 0.00041 -0.00013 -0.00003
Po6 0.01254 -0.02956 -0.01226
Po7 -0.00200 0.00191 0.00094
Po8 0.00656 -0.02124 -0.01053

Sm4 moved by -0.00009 -0.00014 0.01500; energy -215338.071509
P1 0.01870 0.00294 0.02343
P2 0.00095 0.00129 -0.00181
P3 -0.00065 0.00021 -0.00344
P4 0.00111 0.00340 0.00302
P5 0.00024 0.00094 0.00864
P6 0.00188 -0.00053 -0.00540
Ca1 0.00467 -0.00156 0.01301
Ca2 -0.00128 0.00321 0.00578
Sm1 -0.00301 0.00499 0.00905
Sm2 -0.00565 -0.00350 -0.01105
Sm3 -0.00029 -0.00073 0.00130
Sm4 -0.01986 -0.01233 -0.07285
Sm5 -0.00400 -0.00180 0.00837
Sm6 -0.00243 -0.00532 -0.00845
Sm7 0.00299 -0.00758 -0.00208
Sm8 0.00367 -0.00654 -0.00254
Sm9 0.00323 -0.00032 0.00579
Sm10 -0.00224 -0.00204 0.00680
Po1 0.00047 0.00033 -0.00003
Po2 0.01143 0.00547 0.01262
Po3 0.00075 -0.00046 -0.00252
Po4 0.00055 -0.00027 0.00148
Po5 -0.00137 -0.00002 -0.00157
Po6 -0.00567 0.00953 0.00567
Po7 -0.00010 0.00049 -0.00136
Po8 -0.00407 0.01022 0.00814

Sm4 moved by 0.00009 0.00014 -0.01500; energy -215338.071501
P1 -0.01979 -0.00308 -0.02490
P2 -0.00035 -0.00309 0.00113
P3 0.00223 0.00119 0.00439
P4 -0.00094 -0.00174 -0.00313
P5 0.00000 -0.00035 -0.01021
P6 -0.00059 0.00231 0.00651
Ca1 -0.00468 0.00052 -0.01313
Ca2 0.00145 -0.00457 -0.00628
Sm1 0.00146 -0.00596 -0.00913
Sm2 0.00577 0.00374 0.01205
Sm3 -0.00013 0.00126 -0.00267
Sm4 0.02007 0.01010 0.07384
Sm5 0.00326 0.00226 -0.00989
Sm6 0.00331 0.00623 0.00896
Sm7 -0.00146 0.00729 0.00296
Sm8 -0.00358 0.00935 0.00336
Sm9 -0.00291 -0.00058 -0.00566
Sm10 0.00252 0.00143 -0.00731
Po1 -0.00057 -0.00124 -0.00048
Po2 -0.01101 -0.00499 -0.01185
Po3 -0.00094 -0.00050 0.00256
Po4 -0.00152 -0.00191 -0.00298
Po5 0.00207 0.00116 0.00255
Po6 0.00422 -0.00846 -0.00517
Po7 -0.00194 -0.00059 0.00238
Po8 0.00407 -0.00976 -0.00792

Sm5 moved by 0.01500 0.00001 -0.00001; energy -215338.071328
P1 -0.00088 0.00186 -0.00152
P2 0.02479 0.00663 0.01112
P3 0.00023 -0.00140 -0.00019
P4 -0.00081 -0.00088 -0.00018
P5 0.00731 0.00481 -0.00419
P6 0.00847 -0.00524 -0.00093
Ca1 0.01140 -0.00420 -0.00178
Ca2 -0.00175 -0.00007 0.00112
Sm1 0.00871 -0.00112 -0.00208
Sm2 0.00013 0.00090 0.00099
Sm3 0.01324 0.00734 -0.00639
Sm4 0.00327 0.00165 -0.00334
Sm5 -0.09660 -0.00454 -0.01288
Sm6 -0.00773 -0.00604 0.01120
Sm7 0.00171 0.00112 -0.00156
Sm8 0.01885 -0.00042 0.00044
Sm9 -0.00481 0.00672 0.00147
Sm10 0.00148 -0.00250 0.00161
Po1 -0.00055 -0.00136 0.00008
Po2 0.00023 0.00005 -0.00054
Po3 -0.00090 0.00163 -0.00459
Po4 -0.00026 -0.00147 -0.00091
Po5 0.01740 0.00133 0.01411
Po6 -0.00136 -0.00073 0.00097
Po7 -0.00055 -0.00519 -0.00190
Po8 -0.00102 0.00112 -0.00014

Sm5 moved by -0.01500 -0.00001 0.00001; energy -215338.071343
P1 0.00072 -0.00183 0.00035
P2 -0.02224 -0.00777 -0.01052
P3 0.00142 0.00277 0.00115
P4 0.00123 0.00284 -0.00063
P5 -0.00783 -0.00496 0.00394
P6 -0.00703 0.00673 0.00194
Ca1 -0.01126 0.00292 0.00200
Ca2 0.00184 -0.00118 -0.00166
Sm1 -0.01030 -0.00001 0.00180
Sm2 0.00000 -0.00070 0.00015
Sm3 -0.01357 -0.00655 0.00497
Sm4 -0.00337 -0.00357 0.00385
Sm5 0.09493 0.00478 0.01072
Sm6 0.00844 0.00701 -0.01080
Sm7 -0.00023 -0.00135 0.00251
Sm8 -0.01870 0.00326 0.00052
Sm9 0.00512 -0.00769 -0.00149
Sm10 -0.00118 0.00198 -0.00221
Po1 0.00043 0.00044 -0.00058
Po2 -0.00019 0.00033 0.00117
Po3 0.00068 -0.00258 0.00463
Po4 -0.00069 -0.00071 -0.00060
Po5 -0.01770 -0.00031 -0.01398
Po6 -0.00012 0.00181 -0.00056
Po7 -0.00147 0.00512 0.00294
Po8 0.00108 -0.00077 0.00041

Sm5 moved by -0.00392 0.01448 0.00003; energy -215338.071435
P1 -0.00028 -0.00124 0.00099
P2 0.00128 0.00592 -0.00182
P3 0.00175 -0.00341 0.00159
P4 0.00046 -0.00099 -0.00155
P5 0.00054 0.01076 -0.00395
P6 -0.00547 0.01749 0.00326
Ca1 -0.00575 0.00119 -0.00257
Ca2 0.00121 0.01425 -0.00676
Sm1 -0.00527 -0.00603 0.00784
Sm2 0.00086 0.00130 0.00010
Sm3 -0.00002 0.00174 -0.00260
Sm4 0.00068 0.00062 -0.00075
Sm5 0.02002 -0.07996 0.00560
Sm6 -0.00271 -0.00215 -0.00460
Sm7 0.00146 0.00193 -0.00053
Sm8 -0.00496 -0.00388 0.00911
Sm9 0.00887 0.00396 0.00562
Sm10 -0.00310 0.01316 -0.00221
Po1 -0.00126 -0.00226 -0.00049
Po2 -0.00022 0.00047 0.00011
Po3 0.00304 0.00660 -0.00929
Po4 -0.00071 -0.00077 -0.00057
Po5 -0.00461 0.00210 -0.00196
Po6 -0.00019 -0.00046 -0.00044
Po7 -0.00618 0.01880 0.00698
Po8 0.00057 0.00085 -0.00115

Sm5 moved by 0.00392 -0.01448 -0.00003; energy -215338.071424
P1 0.00010 0.00124 -0.00219
P2 -0.00076 -0.00773 0.00103
P3 -0.00013 0.00480 -0.00063
P4 -0.00005 0.00292 0.00077
P5 -0.00092 -0.01079 0.00343
P6 0.00763 -0.01760 -0.00296
Ca1 0.00601 -0.00225 0.00278
Ca2 -0.00121 -0.01578 0.00644
Sm1 0.00380 0.00497 -0.00807
Sm2 -0.00074 -0.00110 0.00104
Sm3 -0.00048 -0.00127 0.00123
Sm4 -0.00074 -0.00251 0.00120
Sm5 -0.02107 0.08129 -0.00656
Sm6 0.00349 0.00318 0.00497
Sm7 0.00004 -0.00215 0.00146
Sm8 0.00490 0.00656 -0.00828
Sm9 -0.00869 -0.00492 -0.00569
Sm10 0.00351 -0.01375 0.00150
Po1 0.00115 0.00136 -0.00002
Po2 0.00029 -0.00010 0.00055
Po3 -0.00318 -0.00757 0.00923
Po4 -0.00026 -0.00139 -0.00094
Po5 0.00549 -0.00095 0.00305
Po6 -0.00128 0.00152 0.00087
Po7 0.00362 -0.01748 -0.00564
Po8 -0.00052 -0.00050 0.00145

Sm5 moved by -0.00009 -0.00014 0.01500; energy -215338.071219
P1 0.00047 0.00294 -0.00227
P2 0.01334 0.00064 0.01802
P3 0.00255 0.00055 0.00396
P4 0.00064 0.00050 -0.00569
P5 -0.00721 -0.00631 0.01566
P6 -0.00201 0.00383 0.00965
Ca1 -0.00226 -0.00415 -0.00794
Ca2 0.00168 -0.00728 -0.00450
Sm1 -0.00334 0.00538 0.01253
Sm2 0.00007 -0.00048 0.00426
Sm3 -0.00446 -0.00125 -0.01152
Sm4 -0.00395 -0.00458 0.00937
Sm5 -0.01161 0.00453 -0.11066
Sm6 0.01132 -0.00292 0.02753
Sm7 -0.00034 -0.00102 0.00855
Sm8 -0.00130 0.01018 0.01122
Sm9 0.00270 0.00615 0.00534
Sm10 0.00020 0.00069 -0.00262
Po1 0.00017 -0.00049 -0.00139
Po2 -0.00179 0.00066 -0.00360
Po3 -0.00561 -0.00950 0.01962
Po4 -0.00252 -0.00302 -0.00293
Po5 0.01445 0.00325 0.01236
Po6 0.00031 0.00069 -0.00325
Po7 -0.00293 0.00126 0.00431
Po8 0.00145 -0.00027 -0.00601

Sm5 moved by 0.00009 0.00014 -0.01500; energy -215338.071245
P1 -0.00063 -0.00291 0.00110
P2 -0.01196 -0.00222 -0.01842
P3 -0.00094 0.00081 -0.00300
P4 -0.00025 0.00146 0.00490
P5 0.00605 0.00564 -0.01502
P6 0.00339 -0.00223 -0.00856
Ca1 0.00234 0.00309 0.00806
Ca2 -0.00159 0.00597 0.00393
Sm1 0.00195 -0.00660 -0.01290
Sm2 0.00005 0.00069 -0.00311
Sm3 0.00402 0.00177 0.01025
Sm4 0.00383 0.00263 -0.00885
Sm5 0.01081 -0.00382 0.10855
Sm6 -0.01025 0.00380 -0.02654
Sm7 0.00185 0.00081 -0.00764
Sm8 0.00128 -0.00733 -0.01044
Sm9 -0.00246 -0.00715 -0.00536
Sm10 0.00009 -0.00121 0.00205
Po1 -0.00028 -0.00042 0.00088
Po2 0.00185 -0.00030 0.00419
Po3 0.00582 0.00925 -0.02060
Po4 0.00157 0.00083 0.00142
Po5 -0.01424 -0.00215 -0.01157
Po6 -0.00178 0.00039 0.00367
Po7 0.00090 -0.00141 -0.00334
Po8 -0.00142 0.00063 0.00633

Sm6 moved by 0.01500 0.00001 -0.00001; energy -215338.071281
P1 0.01270 -0.01412 -0.00501
P2 0.01081 0.00428 -0.00487
P3 0.00020 -0.00122 0.00050
P4 -0.00040 0.00087 -0.00015
P5 0.02041 0.00666 0.00946
P6 0.00173 0.00081 0.00068
Ca1 0.00746 -0.00212 -0.00276
Ca2 -0.00315 0.00436 0.00095
Sm1 -0.00447 -0.00361 0.00231
Sm2 -0.00126 -0.00248 0.00502
Sm3 0.00150 0.00428 -0.00479
Sm4 0.01989 -0.00404 -0.00247
Sm5 -0.00839 -0.00519 0.00998
Sm6 -0.10356 0.00748 -0.00570
Sm7 -0.00390 0.00392 -0.00001
Sm8 0.02480 0.00006 -0.00292
Sm9 0.00106 0.00033 -0.00170
Sm10 0.00040 0.00006 -0.00011
Po1 -0.00047 -0.00150 0.00012
Po2 0.00597 0.00433 -0.00833
Po3 0.00040 -0.00061 0.00017
Po4 0.00412 -0.00905 -0.00241
Po5 -0.00105 0.00118 -0.00036
Po6 -0.00102 0.00147 0.00035
Po7 -0.00116 -0.00010 0.00034
Po8 0.01743 0.00398 0.01171

Sm6 moved by -0.01500 -0.00001 0.00001; energy -215338.071265
P1 -0.01272 0.01365 0.00379
P2 -0.00998 -0.00582 0.00375
P3 0.00141 0.00260 0.00046
P4 0.00082 0.00110 -0.00067
P5 -0.02231 -0.00706 -0.01104
P6 -0.00044 0.00099 0.00049
Ca1 -0.00735 0.00098 0.00279
Ca2 0.00328 -0.00570 -0.00144
Sm1 0.00299 0.00253 -0.00250
Sm2 0.00141 0.00275 -0.00392
Sm3 -0.00194 -0.00376 0.00343
Sm4 -0.01990 0.00178 0.00307
Sm5 0.00778 0.00564 -0.01135
Sm6 0.10460 -0.00613 0.00683
Sm7 0.00539 -0.00413 0.00098
Sm8 -0.02465 0.00305 0.00352
Sm9 -0.00082 -0.00123 0.00170
Sm10 -0.00006 -0.00063 -0.00049
Po1 0.00036 0.00058 -0.00064
Po2 -0.00593 -0.00403 0.00908
Po3 -0.00061 -0.00034 -0.00015
Po4 -0.00512 0.00701 0.00093
Po5 0.00176 -0.00003 0.00133
Po6 -0.00047 -0.00039 0.00005
Po7 -0.00088 -0.00002 0.00070
Po8 -0.01664 -0.00336 -0.01073

Sm6 moved by -0.00392 0.01448 0.00003; energy -215338.071260
P1 -0.01705 0.03916 0.01114
P2 0.00336 0.00735 -0.00645
P3 0.00100 -0.00100 0.00028
P4 0.00016 -0.00127 0.00051
P5 -0.00001 0.00993 -0.00104
P6 0.00054 0.00173 -0.00001
Ca1 -0.00408 -0.00270 0.00654
Ca2 0.00615 0.00426 0.00583
Sm1 -0.00339 -0.00148 -0.00092
Sm2 0.00028 0.02136 -0.00903
Sm3 0.00092 0.00361 -0.00326
Sm4 -0.01301 0.00046 -0.00464
Sm5 -0.00453 -0.00276 -0.00675
Sm6 0.03371 -0.10079 -0.00164
Sm7 0.00858 0.00236 0.00482
Sm8 -0.00431 0.00169 -0.00314
Sm9 0.00103 0.00081 -0.00190
Sm10 0.00093 0.00046 -0.00064
Po1 -0.00121 -0.00222 0.00063
Po2 0.00354 0.00020 -0.00159
Po3 -0.00019 -0.00012 0.00034
Po4 -0.01190 0.01455 0.00623
Po5 0.00077 0.00106 0.00127
Po6 0.00018 -0.00207 0.00089
Po7 -0.00187 -0.00112 0.00105
Po8 0.00040 0.00655 0.00151

Sm6 moved by 0.00392 -0.01448 -0.00003; energy -215338.071233
P1 0.01848 -0.04237 -0.01298
P2 -0.00262 -0.00917 0.00561
P3 0.00060 0.00235 0.00067
P4 0.00024 0.00320 -0.00135
P5 -0.00017 -0.00989 0.00045
P6 0.00076 0.00004 0.00120
Ca1 0.00427 0.00165 -0.00648
Ca2 -0.00618 -0.00563 -0.00643
Sm1 0.00190 0.00042 0.00071
Sm2 -0.00017 -0.02136 0.01036
Sm3 -0.00138 -0.00311 0.00193
Sm4 0.01309 -0.00238 0.00518
Sm5 0.00380 0.00314 0.00538
Sm6 -0.03391 0.10397 0.00241
Sm7 -0.00702 -0.00252 -0.00378
Sm8 0.00415 0.00104 0.00382
Sm9 -0.00079 -0.00169 0.00191
Sm10 -0.00057 -0.00102 0.00004
Po1 0.00108 0.00130 -0.00117
Po2 -0.00345 0.00024 0.00213
Po3 -0.00002 -0.00082 -0.00031
Po4 0.01025 -0.01533 -0.00711
Po5 -0.00006 0.00007 -0.00032
Po6 -0.00162 0.00314 -0.00048
Po7 -0.00017 0.00102 -0.00001
Po8 -0.00048 -0.00629 -0.00137

Sm6 moved by -0.00009 -0.00014 0.01500; energy -215338.071252
P1 -0.00254 0.00565 0.01195
P2 -0.00538 -0.00762 0.01969
P3 0.00114 0.00214 -0.00174
P4 0.00076 0.00168 -0.00076
P5 0.01036 0.00314 0.01467
P6 0.00052 -0.00045 -0.00352
Ca1 -0.00258 0.00534 0.00514
Ca2 0.00074 0.00469 0.00248
Sm1 0.00397 -0.00050 0.00812
Sm2 0.00255 -0.00400 -0.00175
Sm3 -0.00344 -0.00627 0.00739
Sm4 -0.00185 -0.00529 -0.00850
Sm5 0.01065 -0.00168 0.02608
Sm6 -0.00537 -0.00230 -0.10717
Sm7 0.00197 0.00358 0.00334
Sm8 -0.00552 -0.00379 -0.01221
Sm9 -0.00233 -0.00166 0.00601
Sm10 0.00025 -0.00051 0.00170
Po1 -0.00013 0.00083 -0.00279
Po2 -0.00986 -0.00605 0.01844
Po3 -0.00008 0.00017 -0.00241
Po4 -0.00264 0.00786 0.00244
Po5 -0.00121 -0.00072 -0.00402
Po6 -0.00138 0.00059 0.00257
Po7 -0.00058 0.00093 0.00017
Po8 0.01198 0.00425 0.01467

Sm6 moved by 0.00009 0.00014 -0.01500; energy -215338.071238
P1 0.00237 -0.00554 -0.01300
P2 0.00689 0.00672 -0.02185
P3 0.00045 -0.00078 0.00268
P4 -0.00035 0.00027 -0.00005
P5 -0.01124 -0.00322 -0.01554
P6 0.00077 0.00226 0.00468
Ca1 0.00279 -0.00651 -0.00503
Ca2 -0.00068 -0.00608 -0.00296
Sm1 -0.00538 -0.00060 -0.00817
Sm2 -0.00237 0.00414 0.00281
Sm3 0.00305 0.00686 -0.00881
Sm4 0.00165 0.00334 0.00887
Sm5 -0.01161 0.00222 -0.02803
Sm6 0.00611 0.00291 0.10864
Sm7 -0.00047 -0.00375 -0.00237
Sm8 0.00559 0.00649 0.01298
Sm9 0.00255 0.00075 -0.00596
Sm10 0.00011 -0.00007 -0.00230
Po1 0.00001 -0.00175 0.00225
Po2 0.00937 0.00594 -0.01686
Po3 -0.00013 -0.00113 0.00249
Po4 0.00170 -0.01001 -0.00405
Po5 0.00190 0.00186 0.00496
Po6 -0.00011 0.00049 -0.00215
Po7 -0.00145 -0.00105 0.00088
Po8 -0.01150 -0.00375 -0.01414

Sm7 moved by 0.01500 0.00001 -0.00001; energy -215338.071300
P1 0.00045 -0.00114 -0.00071
P2 0.00116 -0.00046 -0.00146
P3 0.00210 0.00028 0.00071
P4 0.00846 -0.00500 -0.00097
P5 -0.00170 -0.00185 -0.00012
P6 -0.00063 -0.00110 0.00064
Ca1 0.00013 -0.00010 0.00049
Ca2 0.00103 0.00000 -0.00167
Sm1 -0.00026 -0.00355 -0.00004
Sm2 0.02011 -0.00730 -0.00006
Sm3 -0.00376 -0.00408 0.00343
Sm4 -0.00157 -0.00046 0.00249
Sm5 0.00059 0.00122 -0.00183
Sm6 -0.00423 0.00729 0.00150
Sm7 -0.10095 -0.00633 -0.00759
Sm8 0.00823 0.00106 0.00140
Sm9 -0.00461 0.00775 0.00141
Sm10 0.00843 -0.00214 -0.00441
Po1 0.03055 0.00077 0.01532
Po2 -0.00106 -0.00008 0.00093
Po3 0.00608 0.00815 -0.01178
Po4 0.02658 0.00861 0.01733
Po5 0.00111 0.00034 0.00061
Po6 0.00195 0.00602 -0.01305
Po7 -0.00287 0.00123 -0.00060
Po8 0.00468 -0.00917 -0.00198

Sm7 moved by -0.01500 -0.00001 0.00001; energy -215338.071280
P1 -0.00062 0.00111 -0.00042
P2 -0.00061 -0.00134 0.00077
P3 -0.00044 0.00108 0.00022
P4 -0.00823 0.00732 0.00027
P5 0.00142 0.00190 -0.00054
P6 0.00191 0.00288 0.00052
Ca1 -0.00001 -0.00099 -0.00036
Ca2 -0.00097 -0.00134 0.00115
Sm1 -0.00120 0.00244 -0.00016
Sm2 -0.02003 0.00783 0.00107
Sm3 0.00330 0.00460 -0.00475
Sm4 0.00148 -0.00153 -0.00194
Sm5 -0.00135 -0.00079 0.00033
Sm6 0.00506 -0.00634 -0.00102
Sm7 0.10267 0.00619 0.00873
Sm8 -0.00809 0.00172 -0.00067
Sm9 0.00480 -0.00861 -0.00139
Sm10 -0.00806 0.00161 0.00386
Po1 -0.02915 -0.00145 -0.01479
Po2 0.00109 0.00043 -0.00033
Po3 -0.00624 -0.00922 0.01202
Po4 -0.02902 -0.01148 -0.02008
Po5 -0.00041 0.00080 0.00036
Po6 -0.00345 -0.00488 0.01329
Po7 0.00081 -0.00133 0.00164
Po8 -0.00465 0.00939 0.00221

Sm7 moved by -0.00392 0.01448 0.00003; energy -215338.071447
P1 -0.00112 -0.00266 -0.00025
P2 0.00014 -0.00042 -0.00067
P3 -0.00038 0.00194 -0.00035
P4 -0.00812 0.02161 0.00420
P5 -0.00038 -0.00205 -0.00089
P6 0.00078 -0.00177 -0.00076
Ca1 0.00036 -0.00024 0.00027
Ca2 0.00046 0.00012 -0.00041
Sm1 -0.00449 0.01489 -0.00066
Sm2 -0.01074 0.00116 -0.00583
Sm3 -0.00245 -0.00106 -0.00249
Sm4 -0.00087 0.01514 -0.00745
Sm5 0.00055 0.00232 -0.00130
Sm6 0.00546 0.00219 0.00348
Sm7 0.02163 -0.07764 0.00588
Sm8 -0.00188 -0.00265 0.00544
Sm9 0.00793 0.00463 0.00679
Sm10 -0.00339 -0.00489 0.00840
Po1 -0.00608 -0.00042 -0.00466
Po2 0.00097 -0.00010 0.00158
Po3 0.00647 0.00753 -0.01026
Po4 0.00307 0.00404 0.00389
Po5 -0.00034 -0.00126 -0.00063
Po6 0.00269 0.00426 -0.00614
Po7 -0.00051 0.00063 -0.00024
Po8 -0.00974 0.01472 0.00304

Sm7 moved by 0.00392 -0.01448 -0.00003; energy -215338.071466
P1 0.00102 0.00269 -0.00086
P2 0.00045 -0.00140 0.00001
P3 0.00195 -0.00055 0.00127
P4 0.00749 -0.01737 -0.00431
P5 0.00010 0.00212 0.00025
P6 0.00052 0.00358 0.00190
Ca1 -0.00025 -0.00086 -0.00014
Ca2 -0.00039 -0.00147 -0.00008
Sm1 0.00292 -0.01595 0.00060
Sm2 0.01067 -0.00099 0.00691
Sm3 0.00204 0.00162 0.00109
Sm4 0.00084 -0.01698 0.00777
Sm5 -0.00132 -0.00187 -0.00019
Sm6 -0.00474 -0.00123 -0.00306
Sm7 -0.01955 0.07626 -0.00537
Sm8 0.00206 0.00553 -0.00474
Sm9 -0.00758 -0.00551 -0.00671
Sm10 0.00370 0.00428 -0.00898
Po1 0.00581 -0.00045 0.00406
Po2 -0.00094 0.00046 -0.00096
Po3 -0.00677 -0.00848 0.01043
Po4 -0.00385 -0.00612 -0.00529
Po5 0.00105 0.00239 0.00160
Po6 -0.00416 -0.00324 0.00660
Po7 -0.00155 -0.00073 0.00128
Po8 0.01050 -0.01571 -0.00311

Sm7 moved by -0.00009 -0.00014 0.01500; energy -215338.071315
P1 0.00000 0.00051 -0.00110
P2 -0.00205 -0.00088 -0.00625
P3 -0.00052 -0.00096 -0.00228
P4 -0.00139 0.00499 0.01226
P5 0.00098 0.00029 -0.00454
P6 0.00104 0.00007 -0.00227
Ca1 0.00022 -0.00054 0.00234
Ca2 -0.00070 -0.00116 0.00458
Sm1 0.00025 -0.00292 -0.00534
Sm2 -0.00125 -0.00692 -0.01077
Sm3 0.00319 0.00031 0.00859
Sm4 0.00266 -0.00850 -0.00224
Sm5 -0.00243 -0.00142 0.00733
Sm6 -0.00010 0.00470 0.00310
Sm7 -0.00676 0.00451 -0.09882
Sm8 0.00100 0.00714 0.00919
Sm9 0.00118 0.00697 0.00339
Sm10 -0.00299 0.00702 0.01027
Po1 0.01587 -0.00057 0.01053
Po2 0.00087 0.00035 0.00405
Po3 -0.01292 -0.01281 0.01742
Po4 0.01858 0.00739 0.01176
Po5 0.00083 0.00066 0.00032
Po6 -0.01329 -0.01020 0.03096
Po7 0.00106 0.00021 -0.00557
Po8 -0.00334 0.00176 0.00309

Sm7 moved by 0.00009 0.00014 -0.01500; energy -215338.071299
P1 -0.00013 -0.00052 -0.00004
P2 0.00262 -0.00091 0.00554
P3 0.00213 0.00230 0.00322
P4 0.00173 -0.00293 -0.01309
P5 -0.00129 -0.00023 0.00389
P6 0.00025 0.00171 0.00345
Ca1 -0.00011 -0.00054 -0.00220
Ca2 0.00079 -0.00017 -0.00510
Sm1 -0.00170 0.00175 0.00510
Sm2 0.00149 0.00714 0.01200
Sm3 -0.00356 0.00021 -0.00980
Sm4 -0.00280 0.00662 0.00280
Sm5 0.00166 0.00182 -0.00882
Sm6 0.00092 -0.00377 -0.00260
Sm7 0.00827 -0.00479 0.10023
Sm8 -0.00082 -0.00443 -0.00847
Sm9 -0.00092 -0.00779 -0.00337
Sm10 0.00320 -0.00743 -0.01079
Po1 -0.01550 -0.00031 -0.01095
Po2 -0.00084 0.00003 -0.00344
Po3 0.01212 0.01109 -0.01640
Po4 -0.02021 -0.00982 -0.01351
Po5 -0.00012 0.00050 0.00065
Po6 0.01265 0.01204 -0.03211
Po7 -0.00313 -0.00031 0.00659
Po8 0.00330 -0.00125 -0.00276

Sm8 moved by 0.01500 0.00001 -0.00001; energy -215338.071346
P1 -0.00125 -0.00210 0.00010
P2 0.02041 0.00387 0.00948
P3 0.00058 0.00192 0.00084
P4 -0.00097 -0.00085 -0.00032
P5 0.01017 -0.01184 -0.00365
P6 -0.00038 -0.00152 0.00058
Ca1 -0.00360 0.00423 0.00041
Ca2 0.00062 -0.00187 0.00009
Sm1 0.00041 0.00047 -0.00217
Sm2 -0.00401 0.00668 0.00087
Sm3 -0.00440 -0.00825 0.00914
Sm4 -0.00155 -0.00118 0.00386
Sm5 0.01836 0.00014 -0.00201
Sm6 0.02510 0.00263 -0.00507
Sm7 0.00894 0.00006 0.00147
Sm8 -0.09435 -0.00409 0.00314
Sm9 0.00055 0.00096 0.00051
Sm10 0.00169 0.00121 -0.00212
Po1 0.00013 -0.00067 -0.00124
Po2 -0.00089 -0.00151 0.00073
Po3 -0.00169 0.00101 0.00005
Po4 0.01370 0.00172 0.00972
Po5 0.00110 -0.00001 0.00041
Po6 0.00199 -0.00655 -0.00091
Po7 0.00864 0.01141 -0.01319
Po8 0.00071 0.00415 -0.01071

Sm8 moved by -0.01500 -0.00001 0.00001; energy -215338.071341
P1 0.00111 0.00215 -0.00126
P2 -0.02158 -0.00620 -0.01141
P3 0.00105 -0.00058 0.00010
P4 0.00138 0.00279 -0.00051
P5 -0.01019 0.01137 0.00283
P6 0.00168 0.00332 0.00059
Ca1 0.00375 -0.00532 -0.00026
Ca2 -0.00056 0.00053 -0.00060
Sm1 -0.00188 -0.00153 0.00198
Sm2 0.00413 -0.00644 0.00031
Sm3 0.00405 0.00883 -0.01049
Sm4 0.00145 -0.00067 -0.00337
Sm5 -0.01919 0.00020 0.00035
Sm6 -0.02434 -0.00202 0.00568
Sm7 -0.00738 -0.00026 -0.00045
Sm8 0.09501 0.00756 -0.00153
Sm9 -0.00030 -0.00186 -0.00050
Sm10 -0.00136 -0.00177 0.00153
Po1 -0.00024 -0.00024 0.00072
Po2 0.00094 0.00188 -0.00014
Po3 0.00148 -0.00196 0.00001
Po4 -0.01387 -0.00357 -0.01052
Po5 -0.00041 0.00116 0.00057
Po6 -0.00345 0.00773 0.00136
Po7 -0.01058 -0.01125 0.01385
Po8 -0.00067 -0.00383 0.01117

Sm8 moved by -0.00392 0.01448 0.00003; energy -215338.071380
P1 -0.00038 -0.00381 0.00089
P2 0.00135 0.00689 -0.00255
P3 0.00031 -0.00176 0.00039
P4 0.00031 -0.00115 -0.00092
P5 -0.01337 0.03051 0.00705
P6 0.00131 -0.00083 -0.00015
Ca1 0.00552 0.00510 0.00520
Ca2 -0.00121 0.00758 -0.00075
Sm1 0.00018 0.00108 -0.00073
Sm2 0.00571 0.00229 0.00253
Sm3 -0.00512 -0.00053 -0.00779
Sm4 0.00081 0.01792 -0.00809
Sm5 -0.00699 -0.00544 0.00798
Sm6 -0.00741 -0.00016 -0.00333
Sm7 -0.00172 -0.00436 0.00583
Sm8 0.01865 -0.08889 0.00784
Sm9 0.00061 0.00017 -0.00004
Sm10 0.00133 0.00171 -0.00142
Po1 0.00006 -0.00008 -0.00003
Po2 -0.00103 -0.00092 0.00005
Po3 0.00023 0.00080 -0.00074
Po4 0.00105 0.00280 0.00241
Po5 -0.00030 0.00100 -0.00019
Po6 -0.00939 0.01585 0.00259
Po7 0.00676 0.01037 -0.01012
Po8 0.00274 0.00387 -0.00592

Sm8 moved by 0.00392 -0.01448 -0.00003; energy -215338.071333
P1 0.00030 0.00383 -0.00204
P2 -0.00070 -0.00871 0.00189
P3 0.00130 0.00316 0.00059
P4 0.00009 0.00306 0.00006
P5 0.01458 -0.03313 -0.00847
P6 -0.00001 0.00258 0.00130
Ca1 -0.00550 -0.00626 -0.00517
Ca2 0.00134 -0.00891 0.00016
Sm1 -0.00167 -0.00213 0.00052
Sm2 -0.00549 -0.00204 -0.00129
Sm3 0.00467 0.00101 0.00643
Sm4 -0.00102 -0.01997 0.00879
Sm5 0.00635 0.00594 -0.00945
Sm6 0.00842 0.00119 0.00384
Sm7 0.00316 0.00408 -0.00478
Sm8 -0.01971 0.09336 -0.00647
Sm9 -0.00035 -0.00107 0.00005
Sm10 -0.00100 -0.00226 0.00081
Po1 -0.00019 -0.00083 -0.00051
Po2 0.00106 0.00127 0.00054
Po3 -0.00043 -0.00176 0.00077
Po4 -0.00219 -0.00506 -0.00407
Po5 0.00102 0.00014 0.00119
Po6 0.00733 -0.01354 -0.00183
Po7 -0.00867 -0.01049 0.01100
Po8 -0.00269 -0.00346 0.00615

Sm8 moved by -0.00009 -0.00014 0.01500; energy -215338.071242
P1 0.00114 -0.00098 0.00414
P2 0.01080 -0.00034 0.01584
P3 0.00125 0.00288 -0.00052
P4 0.00082 0.00073 -0.00517
P5 -0.00494 0.00546 0.01110
P6 0.00148 0.00061 -0.00368
Ca1 0.00076 0.00501 0.00194
Ca2 0.00115 -0.00217 -0.00322
Sm1 -0.00261 -0.00177 0.00806
Sm2 0.00004 0.00462 0.00279
Sm3 0.00920 -0.00549 0.01854
Sm4 0.00200 -0.00847 -0.00274
Sm5 -0.00045 0.00920 0.01009
Sm6 -0.00297 -0.00398 -0.01240
Sm7 0.00173 0.00552 0.00935
Sm8 0.00321 0.01064 -0.10859
Sm9 0.00012 -0.00010 0.00317
Sm10 -0.00243 -0.00239 0.00667
Po1 -0.00196 -0.00034 -0.00450
Po2 0.00099 -0.00002 -0.00019
Po3 0.00118 -0.00063 -0.00643
Po4 0.01196 0.00348 0.00777
Po5 -0.00137 -0.00057 -0.00123
Po6 -0.00390 0.00295 0.00160
Po7 -0.01497 -0.01312 0.01511
Po8 -0.01222 -0.01072 0.03252

Sm8 moved by 0.00009 0.00014 -0.01500; energy -215338.071232
P1 -0.00128 0.00098 -0.00527
P2 -0.01101 -0.00164 -0.01683
P3 0.00038 -0.00153 0.00147
P4 -0.00039 0.00121 0.00432
P5 0.00468 -0.00546 -0.01168
P6 -0.00019 0.00117 0.00483
Ca1 -0.00065 -0.00615 -0.00179
Ca2 -0.00110 0.00089 0.00273
Sm1 0.00109 0.00069 -0.00822
Sm2 0.00010 -0.00436 -0.00163
Sm3 -0.00986 0.00618 -0.02023
Sm4 -0.00206 0.00650 0.00316
Sm5 -0.00019 -0.00888 -0.01159
Sm6 0.00376 0.00496 0.01276
Sm7 -0.00026 -0.00564 -0.00831
Sm8 -0.00264 -0.00782 0.10901
Sm9 0.00014 -0.00082 -0.00315
Sm10 0.00277 0.00184 -0.00723
Po1 0.00184 -0.00058 0.00401
Po2 -0.00093 0.00038 0.00080
Po3 -0.00137 -0.00032 0.00645
Po4 -0.01251 -0.00549 -0.00910
Po5 0.00207 0.00174 0.00222
Po6 0.00247 -0.00201 -0.00123
Po7 0.01364 0.01382 -0.01489
Po8 0.01149 0.01035 -0.03060

Sm9 moved by 0.01500 0.00001 -0.00001; energy -215338.071374
P1 -0.00180 0.00092 -0.00176
P2 -0.00175 -0.00260 0.00042
P3 0.01458 0.01023 -0.01625
P4 0.00289 0.00059 -0.00333
P5 0.00118 0.00034 -0.00033
P6 0.01706 0.00320 0.00935
Ca1 0.00607 -0.00164 -0.00178
Ca2 -0.00321 -0.00349 0.00412
Sm1 0.02179 -0.00065 -0.00467
Sm2 0.00713 -0.00069 0.00158
Sm3 -0.00143 0.00235 0.00141
Sm4 -0.00367 -0.00421 0.00325
Sm5 -0.00537 0.00798 0.00188
Sm6 0.00135 0.00169 -0.00217
Sm7 -0.00393 0.00665 0.00157
Sm8 0.00048 0.00201 0.00038
Sm9 -0.09066 -0.00356 0.02036
Sm10 0.02826 0.00064 -0.00535
Po1 0.00909 -0.01312 -0.00425
Po2 0.00112 0.00573 -0.00477
Po3 -0.00086 0.00039 -0.00002
Po4 -0.00114 -0.00205 -0.00111
Po5 0.00429 -0.00978 -0.00044
Po6 -0.00073 0.00030 -0.00003
Po7 -0.00033 -0.00053 0.00094
Po8 -0.00040 -0.00070 0.00097

Sm9 moved by -0.01500 -0.00001 0.00001; energy -215338.071374
P1 0.00166 -0.00092 0.00062
P2 0.00231 0.00080 -0.00110
P3 -0.01307 -0.00916 0.01768
P4 -0.00317 0.00124 0.00210
P5 -0.00145 -0.00030 -0.00036
P6 -0.01437 -0.00105 -0.00739
Ca1 -0.00594 0.00056 0.00197
Ca2 0.00324 0.00214 -0.00462
Sm1 -0.02326 -0.00016 0.00435
Sm2 -0.00705 0.00086 -0.00051
Sm3 0.00099 -0.00175 -0.00280
Sm4 0.00357 0.00230 -0.00277
Sm5 0.00456 -0.00752 -0.00337
Sm6 -0.00052 -0.00072 0.00269
Sm7 0.00548 -0.00687 -0.00060
Sm8 -0.00037 0.00078 0.00039
Sm9 0.09050 0.00278 -0.02124
Sm10 -0.02808 -0.00156 0.00495
Po1 -0.00915 0.01197 0.00366
Po2 -0.00108 -0.00533 0.00535
Po3 0.00066 -0.00134 0.00008
Po4 0.00019 -0.00013 -0.00040
Po5 -0.00361 0.01112 0.00146
Po6 -0.00076 0.00078 0.00046
Po7 -0.00170 0.00044 0.00010
Po8 0.00045 0.00105 -0.00070

Sm9 moved by -0.00392 0.01448 0.00003; energy -215338.071239
P1 0.00033 0.00070 -0.00095
P2 0.00012 -0.00316 -0.00165
P3 0.00589 0.01231 -0.01159
P4 -0.00224 0.01039 -0.00068
P5 -0.00011 0.00094 -0.00094
P6 -0.00146 0.01080 0.00002
Ca1 -0.00168 -0.00455 0.00384
Ca2 -0.00226 -0.00180 -0.00243
Sm1 -0.00868 -0.00096 -0.00443
Sm2 -0.00206 -0.00411 0.00550
Sm3 -0.00032 0.01716 -0.00696
Sm4 -0.00261 -0.00224 -0.00044
Sm5 0.00795 0.00454 0.00516
Sm6 0.00092 0.00162 -0.00024
Sm7 0.00983 0.00531 0.00740
Sm8 0.00131 0.00223 0.00076
Sm9 0.02089 -0.10649 0.00525
Sm10 -0.00273 0.00059 -0.00321
Po1 -0.01492 0.02889 0.00820
Po2 0.00523 0.00635 -0.00912
Po3 0.00101 -0.00327 0.00119
Po4 -0.00087 -0.00278 -0.00200
Po5 -0.01026 0.02927 0.00632
Po6 -0.00099 0.00165 -0.00003
Po7 -0.00160 -0.00257 0.00090
Po8 -0.00067 -0.00080 0.00015

Sm9 moved by 0.00392 -0.01448 -0.00003; energy -215338.071252
P1 -0.00048 -0.00070 -0.00017
P2 0.00045 0.00136 0.00095
P3 -0.00441 -0.01088 0.01266
P4 0.00266 -0.00842 -0.00012
P5 -0.00018 -0.00088 0.00025
P6 0.00266 -0.00901 0.00106
Ca1 0.00176 0.00338 -0.00366
Ca2 0.00232 0.00048 0.00188
Sm1 0.00699 -0.00018 0.00419
Sm2 0.00224 0.00436 -0.00440
Sm3 -0.00016 -0.01685 0.00578
Sm4 0.00248 0.00030 0.00096
Sm5 -0.00857 -0.00405 -0.00654
Sm6 -0.00009 -0.00065 0.00076
Sm7 -0.00843 -0.00558 -0.00653
Sm8 -0.00119 0.00057 0.00001
Sm9 -0.02052 0.10567 -0.00527
Sm10 0.00329 -0.00107 0.00265
Po1 0.01572 -0.03166 -0.00939
Po2 -0.00513 -0.00604 0.00969
Po3 -0.00121 0.00231 -0.00113
Po4 -0.00009 0.00061 0.00048
Po5 0.01011 -0.02610 -0.00483
Po6 -0.00048 -0.00058 0.00046
Po7 -0.00044 0.00245 0.00012
Po8 0.00071 0.00117 0.00011

Sm9 moved by -0.00009 -0.00014 0.01500; energy -215338.071282
P1 0.00016 0.00024 -0.00618
P2 0.00070 -0.00049 -0.00446
P3 -0.01524 -0.01599 0.04221
P4 -0.00111 0.00099 0.00851
P5 -0.00056 -0.00019 -0.00481
P6 0.00828 0.00062 0.01620
Ca1 -0.00290 0.00332 0.00755
Ca2 0.00544 -0.00072 0.01176
Sm1 -0.00404 -0.00566 -0.01290
Sm2 -0.00029 0.00535 0.00565
Sm3 0.00316 -0.00887 -0.00192
Sm4 0.00300 -0.00099 0.00591
Sm5 0.00108 0.00638 0.00459
Sm6 -0.00128 -0.00196 0.00621
Sm7 0.00209 0.00708 0.00385
Sm8 0.00054 0.00148 0.00354
Sm9 0.02168 0.01231 -0.10292
Sm10 -0.00836 -0.00510 -0.01195
Po1 -0.00409 0.00830 0.00857
Po2 -0.00558 -0.01190 0.01811
Po3 -0.00055 0.00060 0.00248
Po4 -0.00075 -0.00210 -0.00190
Po5 0.00002 0.00605 0.00300
Po6 -0.00077 0.00005 -0.00124
Po7 -0.00132 0.00080 0.00024
Po8 0.00070 0.00040 -0.00009

Sm9 moved by 0.00009 0.00014 -0.01500; energy -215338.071288
P1 -0.00030 -0.00025 0.00510
P2 -0.00011 -0.00130 0.00381
P3 0.01565 0.01601 -0.03930
P4 0.00128 0.00092 -0.00955
P5 0.00029 0.00021 0.00416
P6 -0.00650 0.00127 -0.01477
Ca1 0.00293 -0.00437 -0.00738
Ca2 -0.00526 -0.00065 -0.01205
Sm1 0.00262 0.00457 0.01284
Sm2 0.00045 -0.00524 -0.00459
Sm3 -0.00358 0.00937 0.00054
Sm4 -0.00318 -0.00093 -0.00553
Sm5 -0.00181 -0.00590 -0.00609
Sm6 0.00213 0.00297 -0.00574
Sm7 -0.00061 -0.00742 -0.00292
Sm8 -0.00044 0.00133 -0.00279
Sm9 -0.02100 -0.01244 0.10158
Sm10 0.00874 0.00462 0.01133
Po1 0.00397 -0.00922 -0.00899
Po2 0.00606 0.01291 -0.01838
Po3 0.00034 -0.00155 -0.00244
Po4 -0.00023 -0.00006 0.00040
Po5 0.00068 -0.00497 -0.00206
Po6 -0.00071 0.00104 0.00164
Po7 -0.00075 -0.00089 0.00080
Po8 -0.00065 -0.00004 0.00036

Sm10 moved by 0.01500 0.00001 -0.00001; energy -215338.071254
P1 0.00100 -0.00016 -0.00051
P2 0.00129 0.00005 -0.00077
P3 0.03169 0.00735 0.02251
P4 0.00694 0.00324 -0.00242
P5 -0.00145 -0.00212 0.00015
P6 0.00924 -0.00619 -0.00308
Ca1 -0.00446 0.00517 0.00237
Ca2 0.00744 -0.00070 -0.00117
Sm1 -0.00377 -0.00281 0.00424
Sm2 -0.00361 -0.00355 0.00289
Sm3 0.01531 -0.01046 0.00028
Sm4 0.00101 0.00034 -0.00211
Sm5 0.00095 -0.00283 -0.00071
Sm6 0.00064 0.00133 0.00034
Sm7 0.00895 -0.00156 -0.00264
Sm8 0.00159 0.00302 -0.00218
Sm9 0.02834 0.00425 -0.00837
Sm10 -0.10704 -0.00416 -0.01178
Po1 0.01137 0.00738 0.00972
Po2 -0.00113 -0.00031 0.00149
Po3 -0.00093 -0.00201 -0.00125
Po4 -0.00026 -0.00137 -0.00041
Po5 -0.00109 0.00093 0.00052
Po6 -0.00158 0.00165 -0.00034
Po7 0.00021 0.00402 -0.00754
Po8 -0.00066 -0.00049 0.00077

Sm10 moved by -0.01500 -0.00001 0.00001; energy -215338.071258
P1 -0.00114 0.00016 -0.00064
P2 -0.00069 -0.00182 0.00008
P3 -0.02773 -0.00551 -0.02000
P4 -0.00640 -0.00120 0.00136
P5 0.00117 0.00217 -0.00082
P6 -0.00818 0.00846 0.00438
Ca1 0.00454 -0.00629 -0.00225
Ca2 -0.00737 -0.00061 0.00074
Sm1 0.00227 0.00158 -0.00441
Sm2 0.00378 0.00379 -0.00179
Sm3 -0.01563 0.01083 -0.00151
Sm4 -0.00113 -0.00228 0.00263
Sm5 -0.00170 0.00328 -0.00078
Sm6 0.00018 -0.00035 0.00018
Sm7 -0.00754 0.00132 0.00349
Sm8 -0.00147 -0.00023 0.00298
Sm9 -0.02799 -0.00480 0.00828
Sm10 0.10575 0.00300 0.01018
Po1 -0.01228 -0.00868 -0.01081
Po2 0.00119 0.00066 -0.00086
Po3 0.00074 0.00104 0.00131
Po4 -0.00072 -0.00081 -0.00109
Po5 0.00181 0.00018 0.00046
Po6 0.00011 -0.00056 0.00075
Po7 -0.00224 -0.00418 0.00865
Po8 0.00071 0.00086 -0.00050

Sm10 moved by -0.00392 0.01448 0.00003; energy -215338.071309
P1 0.00002 0.00042 -0.00131
P2 -0.00139 -0.00395 -0.00006
P3 -0.00173 0.01074 -0.00068
P4 -0.00012 0.00943 -0.00196
P5 0.00061 -0.00138 -0.00094
P6 -0.01023 0.02276 0.00831
Ca1 0.00619 0.00370 0.00642
Ca2 -0.00291 -0.00419 0.00380
Sm1 0.00010 0.02429 -0.01171
Sm2 -0.00200 -0.00098 -0.00017
Sm3 -0.00944 0.00303 -0.00557
Sm4 0.00058 -0.00004 -0.00075
Sm5 -0.00293 0.01391 0.00034
Sm6 0.00068 0.00109 0.00004
Sm7 -0.00319 -0.00477 0.00816
Sm8 0.00108 0.00335 -0.00092
Sm9 -0.00628 -0.00057 -0.00251
Sm10 0.02494 -0.09575 -0.00115
Po1 0.00579 0.00281 0.00308
Po2 -0.00036 -0.00005 0.00067
Po3 -0.00311 0.01380 0.00635
Po4 -0.00074 -0.00035 -0.00057
Po5 0.00163 -0.00181 0.00023
Po6 -0.00054 0.00088 0.00012
Po7 0.00310 0.00502 -0.00961
Po8 0.00027 -0.00139 0.00038

Sm10 moved by 0.00392 -0.01448 -0.00003; energy -215338.071329
P1 -0.00017 -0.00040 0.00012
P2 0.00196 0.00214 -0.00065
P3 0.00326 -0.00938 0.00154
P4 0.00057 -0.00742 0.00096
P5 -0.00087 0.00146 0.00024
P6 0.01022 -0.01881 -0.00647
Ca1 -0.00598 -0.00479 -0.00619
Ca2 0.00293 0.00283 -0.00430
Sm1 -0.00155 -0.02509 0.01123
Sm2 0.00216 0.00120 0.00136
Sm3 0.00927 -0.00246 0.00432
Sm4 -0.00072 -0.00193 0.00130
Sm5 0.00209 -0.01343 -0.00169
Sm6 0.00014 -0.00013 0.00048
Sm7 0.00474 0.00464 -0.00730
Sm8 -0.00098 -0.00055 0.00172
Sm9 0.00634 -0.00044 0.00253
Sm10 -0.02381 0.09396 0.00033
Po1 -0.00579 -0.00362 -0.00348
Po2 0.00043 0.00044 -0.00004
Po3 0.00330 -0.01617 -0.00673
Po4 -0.00020 -0.00183 -0.00093
Po5 -0.00097 0.00294 0.00072
Po6 -0.00094 0.00020 0.00029
Po7 -0.00522 -0.00512 0.01074
Po8 -0.00022 0.00177 -0.00010

Sm10 moved by -0.00009 -0.00014 0.01500; energy -215338.071406
P1 -0.00131 0.00052 -0.00488
P2 0.00109 0.00059 -0.00168
P3 0.02009 0.00588 0.02234
P4 -0.00255 -0.00071 0.01094
P5 0.00032 0.00103 -0.00320
P6 -0.00248 0.00582 0.01178
Ca1 0.00115 0.00672 0.00528
Ca2 -0.00156 0.00359 0.00594
Sm1 0.00294 -0.01260 -0.00385
Sm2 0.00442 0.00015 0.00841
Sm3 -0.00076 -0.00610 -0.00729
Sm4 -0.00262 -0.00330 0.00726
Sm5 0.00157 -0.00133 -0.00311
Sm6 0.00059 0.00018 0.00225
Sm7 -0.00336 0.00775 0.01093
Sm8 -0.00178 -0.00031 0.00735
Sm9 -0.00521 -0.00491 -0.01155
Sm10 -0.01039 -0.00290 -0.08651
Po1 0.00882 0.00457 0.01026
Po2 0.00085 0.00084 0.00097
Po3 -0.00203 0.00499 0.00518
Po4 -0.00242 -0.00226 -0.00239
Po5 0.00125 0.00099 0.00279
Po6 0.00055 -0.00004 -0.00459
Po7 -0.00822 -0.00996 0.02011
Po8 0.00105 0.00082 -0.00276

Sm10 moved by 0.00009 0.00014 -0.01500; energy -215338.071410
P1 0.00118 -0.00055 0.00375
P2 -0.00050 -0.00236 0.00102
P3 -0.01755 -0.00436 -0.02106
P4 0.00343 0.00320 -0.01294
P5 -0.00061 -0.00097 0.00257
P6 0.00372 -0.00390 -0.01063
Ca1 -0.00101 -0.00773 -0.00514
Ca2 0.00155 -0.00487 -0.00643
Sm1 -0.00448 0.01154 0.00378
Sm2 -0.00437 0.00008 -0.00746
Sm3 0.00025 0.00670 0.00589
Sm4 0.00255 0.00141 -0.00683
Sm5 -0.00228 0.00168 0.00157
Sm6 0.00022 0.00081 -0.00175
Sm7 0.00497 -0.00810 -0.01013
Sm8 0.00190 0.00308 -0.00657
Sm9 0.00547 0.00399 0.01169
Sm10 0.01024 0.00226 0.08591
Po1 -0.00922 -0.00560 -0.01086
Po2 -0.00079 -0.00047 -0.00036
Po3 0.00181 -0.00589 -0.00502
Po4 0.00147 0.00009 0.00087
Po5 -0.00054 0.00017 -0.00183
Po6 -0.00202 0.00113 0.00504
Po7 0.00562 0.00913 -0.01814
Po8 -0.00102 -0.00044 0.00306

Po1 moved by 0.01500 0.00001 -0.00001; energy -215338.071353
P1 0.00195 0.00215 -0.00244
P2 0.00190 0.00096 -0.00126
P3 0.00862 -0.00067 0.00021
P4 0.00961 0.00061 -0.00178
P5 0.00016 0.00047 -0.00003
P6 0.00062 0.00441 0.00202
Ca1 -0.00057 -0.00064 0.00002
Ca2 0.00048 -0.00075 -0.00121
Sm1 -0.00222 0.00004 0.00114
Sm2 0.00066 0.00329 -0.00072
Sm3 0.00534 0.00243 -0.00611
Sm4 -0.00076 -0.00165 0.00077
Sm5 -0.00086 -0.00116 -0.00053
Sm6 0.00000 -0.00081 0.00017
Sm7 0.02984 0.00166 0.01578
Sm8 0.00025 0.00158 -0.00151
Sm9 0.00922 -0.01367 -0.00404
Sm10 0.01239 0.00914 0.00922
Po1 -0.09311 -0.00603 -0.01627
Po2 0.00074 0.00079 -0.00046
Po3 0.00902 -0.00189 -0.00069
Po4 0.00648 -0.00112 0.00014
Po5 0.00266 -0.00042 0.00047
Po6 -0.00106 -0.00027 0.00182
Po7 -0.00154 -0.00125 0.00344
Po8 0.00019 0.00281 0.00184

Po1 moved by -0.01500 -0.00001 0.00001; energy -215338.071354
P1 -0.00210 -0.00216 0.00131
P2 -0.00131 -0.00275 0.00057
P3 -0.00690 0.00204 0.00078
P4 -0.00916 0.00145 0.00093
P5 -0.00044 -0.00042 -0.00064
P6 0.00067 -0.00262 -0.00085
Ca1 0.00068 -0.00045 0.00011
Ca2 -0.00040 -0.00059 0.00070
Sm1 0.00073 -0.00115 -0.00135
Sm2 -0.00047 -0.00299 0.00170
Sm3 -0.00585 -0.00199 0.00500
Sm4 0.00063 -0.00029 -0.00025
Sm5 0.00012 0.00160 -0.00096
Sm6 0.00083 0.00179 0.00034
Sm7 -0.02985 -0.00212 -0.01599
Sm8 -0.00013 0.00122 0.00228
Sm9 -0.00902 0.01309 0.00416
Sm10 -0.01126 -0.00922 -0.00914
Po1 0.09353 0.00472 0.01597
Po2 -0.00069 -0.00045 0.00109
Po3 -0.00916 0.00079 0.00081
Po4 -0.00746 -0.00109 -0.00169
Po5 -0.00193 0.00155 0.00048
Po6 -0.00042 0.00135 -0.00139
Po7 -0.00052 0.00114 -0.00240
Po8 -0.00014 -0.00245 -0.00157

Po1 moved by -0.00392 0.01448 0.00003; energy -215338.071578
P1 0.00063 0.00192 -0.00175
P2 0.00101 0.00154 -0.00148
P3 -0.00096 0.00039 0.00248
P4 -0.00143 0.00099 -0.00138
P5 0.00018 0.00030 -0.00059
P6 0.00248 0.00316 0.00290
Ca1 -0.00031 -0.00093 -0.00032
Ca2 0.00008 -0.00024 -0.00024
Sm1 -0.00049 -0.00129 -0.00010
Sm2 0.00321 0.00413 -0.00402
Sm3 0.00032 -0.00116 0.00010
Sm4 0.00027 -0.00120 0.00087
Sm5 -0.00112 -0.00147 -0.00087
Sm6 -0.00049 -0.00122 0.00149
Sm7 -0.00589 -0.00033 -0.00373
Sm8 -0.00021 0.00166 0.00098
Sm9 -0.01485 0.03090 0.01011
Sm10 0.00482 0.00260 0.00231
Po1 0.01950 -0.06041 -0.00347
Po2 0.00024 0.00431 -0.00225
Po3 -0.00214 0.00251 -0.00193
Po4 -0.00208 0.00055 0.00055
Po5 -0.00196 0.00974 -0.00006
Po6 -0.00095 -0.00007 -0.00031
Po7 -0.00123 0.00051 -0.00163
Po8 0.00140 0.00310 0.00236

Po1 moved by 0.00392 -0.01448 -0.00003; energy -215338.071597
P1 -0.00078 -0.00193 0.00061
P2 -0.00042 -0.00333 0.00080
P3 0.00254 0.00096 -0.00155
P4 0.00180 0.00096 0.00056
P5 -0.00046 -0.00025 -0.00007
P6 -0.00116 -0.00135 -0.00171
Ca1 0.00043 -0.00017 0.00045
Ca2 0.00000 -0.00110 -0.00026
Sm1 -0.00098 0.00021 -0.00010
Sm2 -0.00299 -0.00391 0.00504
Sm3 -0.00074 0.00171 -0.00148
Sm4 -0.00038 -0.00071 -0.00037
Sm5 0.00036 0.00189 -0.00063
Sm6 0.00131 0.00217 -0.00098
Sm7 0.00751 0.00005 0.00475
Sm8 0.00031 0.00113 -0.00022
Sm9 0.01418 -0.03008 -0.00937
Sm10 -0.00454 -0.00324 -0.00295
Po1 -0.01887 0.05797 0.00233
Po2 -0.00019 -0.00388 0.00283
Po3 0.00201 -0.00348 0.00201
Po4 0.00116 -0.00271 -0.00205
Po5 0.00265 -0.00866 0.00109
Po6 -0.00052 0.00114 0.00075
Po7 -0.00082 -0.00060 0.00267
Po8 -0.00138 -0.00278 -0.00213

Po1 moved by -0.00009 -0.00014 0.01500; energy -215338.071498
P1 -0.00194 -0.00324 0.00479
P2 -0.00056 -0.00439 0.00534
P3 -0.00014 0.00321 0.00478
P4 0.00020 -0.00165 -0.00355
P5 -0.00024 -0.00024 0.00126
P6 0.00180 0.00464 0.00140
Ca1 0.00024 -0.00089 -0.00199
Ca2 -0.00029 -0.00066 -0.00246
Sm1 -0.00043 0.00077 0.00374
Sm2 -0.00166 -0.00440 0.00834
Sm3 -0.00618 0.00162 0.00988
Sm4 0.00079 -0.00027 0.00047
Sm5 -0.00004 0.00009 -0.00188
Sm6 0.00081 0.00155 -0.00227
Sm7 0.01532 -0.00064 0.01114
Sm8 -0.00093 0.00139 -0.00390
Sm9 -0.00378 0.00742 0.00873
Sm10 0.01050 0.00585 0.01033
Po1 -0.01543 -0.00712 -0.07423
Po2 -0.00068 -0.00273 0.00024
Po3 0.00042 -0.00229 -0.00134
Po4 0.00072 0.00258 0.00572
Po5 -0.00017 -0.00105 0.00135
Po6 0.00041 -0.00049 0.00490
Po7 0.00040 -0.00232 0.00683
Po8 0.00087 0.00328 0.00237

Po1 moved by 0.00009 0.00014 -0.01500; energy -215338.071502
P1 0.00181 0.00327 -0.00597
P2 0.00114 0.00257 -0.00599
P3 0.00169 -0.00182 -0.00383
P4 0.00021 0.00360 0.00277
P5 -0.00004 0.00029 -0.00193
P6 -0.00050 -0.00283 -0.00026
Ca1 -0.00013 -0.00020 0.00212
Ca2 0.00037 -0.00068 0.00198
Sm1 -0.00107 -0.00185 -0.00394
Sm2 0.00213 0.00506 -0.00780
Sm3 0.00525 -0.00137 -0.01053
Sm4 -0.00091 -0.00167 0.00002
Sm5 -0.00072 0.00034 0.00040
Sm6 0.00003 -0.00059 0.00276
Sm7 -0.01440 0.00032 -0.01032
Sm8 0.00103 0.00141 0.00461
Sm9 0.00399 -0.00824 -0.00881
Sm10 -0.00973 -0.00624 -0.01083
Po1 0.01561 0.00603 0.07379
Po2 0.00074 0.00309 0.00040
Po3 -0.00062 0.00134 0.00138
Po4 -0.00162 -0.00479 -0.00728
Po5 0.00089 0.00213 -0.00038
Po6 -0.00191 0.00160 -0.00458
Po7 -0.00240 0.00219 -0.00568
Po8 -0.00083 -0.00295 -0.00210

Po2 moved by 0.01500 0.00001 -0.00001; energy -215338.071351
P1 0.00802 -0.00012 -0.00122
P2 0.00254 0.00049 -0.00171
P3 0.00332 0.00234 -0.00115
P4 0.01022 0.00097 -0.00154
P5 -0.00033 -0.00123 0.00302
P6 -0.00007 -0.00006 0.00308
Ca1 -0.00059 -0.00057 -0.00035
Ca2 0.00043 -0.00078 -0.00126
Sm1 0.02758 0.00139 0.01819
Sm2 0.00918 -0.01287 -0.00404
Sm3 -0.00044 -0.00092 -0.00097
Sm4 0.01190 0.00613 0.01123
Sm5 -0.00017 0.00001 -0.00257
Sm6 0.00636 0.00580 -0.00943
Sm7 -0.00034 0.00060 0.00133
Sm8 -0.00086 0.00006 0.00133
Sm9 0.00121 0.00518 -0.00568
Sm10 -0.00099 -0.00100 0.00049
Po1 0.00066 -0.00003 -0.00097
Po2 -0.09372 -0.00771 -0.00954
Po3 0.00009 0.00186 0.00124
Po4 0.00198 -0.00327 -0.00090
Po5 0.00664 0.00051 0.00068
Po6 -0.00105 0.00313 0.00141
Po7 -0.00083 0.00064 0.00071
Po8 0.00927 -0.00054 -0.00136

Po2 moved by -0.01500 -0.00001 0.00001; energy -215338.071353
P1 -0.00828 0.00012 0.00005
P2 -0.00196 -0.00230 0.00105
P3 -0.00170 -0.00095 0.00209
P4 -0.00985 0.00088 0.00076
P5 0.00006 0.00128 -0.00370
P6 0.00135 0.00184 -0.00193
Ca1 0.00071 -0.00052 0.00049
Ca2 -0.00035 -0.00055 0.00077
Sm1 -0.02778 -0.00227 -0.01723
Sm2 -0.00896 0.01270 0.00505
Sm3 0.00000 0.00147 -0.00039
Sm4 -0.01278 -0.00842 -0.01151
Sm5 -0.00060 0.00042 0.00107
Sm6 -0.00553 -0.00470 0.00963
Sm7 0.00181 -0.00079 -0.00037
Sm8 0.00096 0.00273 -0.00056
Sm9 -0.00097 -0.00618 0.00586
Sm10 0.00134 0.00046 -0.00112
Po1 -0.00077 -0.00087 0.00045
Po2 0.09333 0.00846 0.01007
Po3 -0.00030 -0.00281 -0.00117
Po4 -0.00294 0.00110 -0.00060
Po5 -0.00592 0.00066 0.00032
Po6 -0.00042 -0.00205 -0.00101
Po7 -0.00122 -0.00074 0.00033
Po8 -0.00926 0.00104 0.00158

Po2 moved by -0.00392 0.01448 0.00003; energy -215338.071619
P1 -0.00235 -0.00079 0.00110
P2 0.00127 0.00108 -0.00184
P3 0.00172 0.00259 -0.00078
P4 -0.00130 0.00107 -0.00149
P5 -0.00083 0.00019 -0.00249
P6 0.00036 -0.00002 -0.00001
Ca1 0.00047 -0.00014 0.00006
Ca2 0.00006 -0.00018 -0.00010
Sm1 -0.00687 -0.00076 -0.00447
Sm2 -0.01463 0.02501 0.00985
Sm3 -0.00103 -0.00155 0.00045
Sm4 0.00403 0.00073 0.00246
Sm5 -0.00057 0.00052 0.00020
Sm6 0.00288 0.00015 -0.00298
Sm7 0.00077 -0.00063 0.00040
Sm8 -0.00134 0.00021 -0.00008
Sm9 0.00510 0.00572 -0.01023
Sm10 0.00001 -0.00047 0.00011
Po1 0.00035 0.00366 -0.00282
Po2 0.01628 -0.05519 0.00939
Po3 0.00125 0.00236 0.00164
Po4 -0.00224 0.00924 -0.00088
Po5 -0.00135 0.00177 0.00183
Po6 0.00024 0.00242 0.00193
Po7 -0.00065 0.00020 0.00027
Po8 -0.00161 0.00282 -0.00155

Po2 moved by 0.00392 -0.01448 -0.00003; energy -215338.071612
P1 0.00225 0.00081 -0.00223
P2 -0.00070 -0.00288 0.00117
P3 -0.00010 -0.00120 0.00171
P4 0.00176 0.00089 0.00069
P5 0.00055 -0.00016 0.00181
P6 0.00094 0.00181 0.00116
Ca1 -0.00036 -0.00095 0.00008
Ca2 0.00001 -0.00116 -0.00040
Sm1 0.00524 -0.00026 0.00417
Sm2 0.01572 -0.02626 -0.00938
Sm3 0.00061 0.00211 -0.00183
Sm4 -0.00407 -0.00259 -0.00189
Sm5 -0.00018 -0.00008 -0.00168
Sm6 -0.00204 0.00075 0.00348
Sm7 0.00070 0.00042 0.00054
Sm8 0.00145 0.00260 0.00085
Sm9 -0.00497 -0.00659 0.01042
Sm10 0.00033 -0.00010 -0.00071
Po1 -0.00046 -0.00464 0.00235
Po2 -0.01702 0.05685 -0.00824
Po3 -0.00142 -0.00327 -0.00154
Po4 0.00129 -0.01134 -0.00067
Po5 0.00201 -0.00064 -0.00086
Po6 -0.00173 -0.00137 -0.00155
Po7 -0.00139 -0.00031 0.00076
Po8 0.00158 -0.00244 0.00181

Po2 moved by -0.00009 -0.00014 0.01500; energy -215338.071322
P1 -0.00067 0.00159 0.00474
P2 -0.00147 -0.00303 0.00605
P3 -0.00201 -0.00205 0.00595
P4 0.00021 -0.00154 -0.00395
P5 0.00178 -0.00160 0.00679
P6 0.00240 0.00037 0.00667
Ca1 -0.00031 -0.00125 -0.00342
Ca2 -0.00025 -0.00095 -0.00263
Sm1 0.01553 -0.00093 0.01368
Sm2 -0.00413 0.00686 0.00998
Sm3 -0.00016 0.00180 -0.00283
Sm4 0.01065 0.00386 0.01239
Sm5 -0.00123 -0.00024 -0.00462
Sm6 -0.00805 -0.00361 0.01743
Sm7 0.00139 0.00136 0.00423
Sm8 0.00051 0.00129 -0.00012
Sm9 -0.00523 -0.01207 0.01875
Sm10 0.00135 0.00042 0.00038
Po1 -0.00084 -0.00334 -0.00035
Po2 -0.00932 0.00761 -0.09803
Po3 0.00069 0.00246 0.00178
Po4 -0.00117 -0.00241 -0.00042
Po5 0.00114 0.00360 0.00669
Po6 -0.00021 0.00383 0.00111
Po7 -0.00117 -0.00037 0.00120
Po8 0.00057 -0.00164 -0.00146

Po2 moved by 0.00009 0.00014 -0.01500; energy -215338.071311
P1 0.00059 -0.00161 -0.00590
P2 0.00207 0.00126 -0.00677
P3 0.00360 0.00340 -0.00495
P4 0.00018 0.00351 0.00311
P5 -0.00210 0.00167 -0.00755
P6 -0.00107 0.00139 -0.00543
Ca1 0.00042 0.00015 0.00355
Ca2 0.00032 -0.00038 0.00209
Sm1 -0.01635 -0.00005 -0.01363
Sm2 0.00432 -0.00675 -0.00876
Sm3 -0.00027 -0.00124 0.00147
Sm4 -0.01129 -0.00593 -0.01207
Sm5 0.00048 0.00067 0.00319
Sm6 0.00950 0.00512 -0.01791
Sm7 0.00010 -0.00159 -0.00328
Sm8 -0.00040 0.00150 0.00087
Sm9 0.00499 0.01045 -0.01777
Sm10 -0.00102 -0.00097 -0.00096
Po1 0.00072 0.00243 -0.00019
Po2 0.00907 -0.00701 0.09849
Po3 -0.00090 -0.00337 -0.00172
Po4 0.00020 0.00031 -0.00108
Po5 -0.00049 -0.00242 -0.00567
Po6 -0.00127 -0.00278 -0.00069
Po7 -0.00088 0.00027 -0.00016
Po8 -0.00053 0.00199 0.00175

Po3 moved by 0.01500 0.00001 -0.00001; energy -215338.071574
P1 0.00010 0.00026 -0.00074
P2 -0.00048 -0.00169 0.00043
P3 -0.00031 0.00195 0.00047
P4 0.00188 -0.00112 -0.00077
P5 0.00176 0.00051 -0.00255
P6 0.00283 -0.00007 0.00058
Ca1 0.00021 -0.00072 0.00025
Ca2 -0.00038 -0.00057 0.00016
Sm1 0.00471 -0.01103 -0.00310
Sm2 -0.00015 -0.00074 0.00133
Sm3 0.02197 0.00841 0.01706
Sm4 -0.00082 -0.00069 0.00110
Sm5 -0.00114 0.00322 -0.00640
Sm6 0.00091 0.00053 0.00029
Sm7 0.00687 0.00853 -0.01206
Sm8 -0.00152 0.00132 0.00164
Sm9 -0.00064 0.00049 -0.00044
Sm10 -0.00064 -0.00378 -0.00225
Po1 0.00901 -0.00009 0.00030
Po2 0.00023 0.00162 0.00112
Po3 -0.06397 -0.00448 0.01008
Po4 -0.00036 -0.00122 0.00076
Po5 0.01118 0.00130 0.00109
Po6 0.00078 0.00067 -0.00202
Po7 0.00573 -0.00141 -0.00319
Po8 0.00223 -0.00120 -0.00311

Po3 moved by -0.01500 -0.00001 0.00001; energy -215338.071579
P1 -0.00024 -0.00026 -0.00041
P2 0.00105 -0.00011 -0.00113
P3 0.00192 -0.00060 0.00047
P4 -0.00148 0.00308 -0.00004
P5 -0.00204 -0.00045 0.00187
P6 -0.00154 0.00185 0.00058
Ca1 -0.00010 -0.00038 -0.00011
Ca2 0.00046 -0.00077 -0.00067
Sm1 -0.00622 0.00965 0.00282
Sm2 0.00028 0.00094 -0.00018
Sm3 -0.02168 -0.00746 -0.01753
Sm4 0.00071 -0.00124 -0.00060
Sm5 0.00044 -0.00283 0.00500
Sm6 -0.00009 0.00044 0.00023
Sm7 -0.00544 -0.00859 0.01275
Sm8 0.00165 0.00149 -0.00089
Sm9 0.00088 -0.00139 0.00044
Sm10 0.00102 0.00329 0.00167
Po1 -0.00917 -0.00071 -0.00085
Po2 -0.00017 -0.00125 -0.00050
Po3 0.06315 0.00326 -0.01069
Po4 -0.00059 -0.00095 -0.00227
Po5 -0.01054 -0.00028 -0.00006
Po6 -0.00226 0.00041 0.00246
Po7 -0.00780 0.00132 0.00427
Po8 -0.00217 0.00156 0.00336

Po3 moved by -0.00392 0.01448 0.00003; energy -215338.071413
P1 0.00041 0.00057 -0.00083
P2 -0.00130 -0.00179 -0.00275
P3 0.00407 0.00425 0.00266
P4 -0.00273 0.01143 -0.00033
P5 0.00099 0.00176 -0.00202
P6 -0.00270 0.01195 -0.00086
Ca1 0.00024 -0.00174 0.00030
Ca2 -0.00068 -0.00194 -0.00038
Sm1 -0.01028 0.01459 0.00083
Sm2 -0.00050 -0.00128 0.00045
Sm3 0.00062 0.00678 0.00029
Sm4 -0.00053 -0.00300 0.00004
Sm5 0.00177 0.00703 -0.00807
Sm6 0.00015 0.00078 0.00087
Sm7 0.00757 0.00795 -0.00777
Sm8 0.00191 0.00309 -0.00008
Sm9 0.00116 -0.00327 0.00115
Sm10 -0.00130 0.01596 0.00583
Po1 -0.00379 0.00211 -0.00215
Po2 0.00221 0.00321 0.00293
Po3 0.01276 -0.08476 0.00771
Po4 -0.00162 -0.00152 -0.00272
Po5 -0.00254 0.00373 -0.00132
Po6 -0.00022 0.00269 -0.00108
Po7 -0.00374 0.00059 0.00421
Po8 -0.00192 0.00085 0.00307

Po3 moved by 0.00392 -0.01448 -0.00003; energy -215338.071422
P1 -0.00056 -0.00056 -0.00032
P2 0.00187 0.00003 0.00203
P3 -0.00242 -0.00288 -0.00167
P4 0.00317 -0.00952 -0.00054
P5 -0.00126 -0.00171 0.00133
P6 0.00395 -0.01017 0.00208
Ca1 -0.00013 0.00062 -0.00017
Ca2 0.00076 0.00062 -0.00014
Sm1 0.00952 -0.01714 -0.00141
Sm2 0.00065 0.00152 0.00071
Sm3 -0.00111 -0.00628 -0.00174
Sm4 0.00041 0.00105 0.00049
Sm5 -0.00267 -0.00666 0.00680
Sm6 0.00067 0.00018 -0.00035
Sm7 -0.00593 -0.00812 0.00845
Sm8 -0.00179 -0.00029 0.00086
Sm9 -0.00091 0.00235 -0.00113
Sm10 0.00123 -0.01506 -0.00599
Po1 0.00356 -0.00303 0.00162
Po2 -0.00219 -0.00289 -0.00237
Po3 -0.01311 0.08395 -0.00760
Po4 0.00067 -0.00067 0.00123
Po5 0.00332 -0.00255 0.00231
Po6 -0.00127 -0.00162 0.00150
Po7 0.00161 -0.00071 -0.00314
Po8 0.00198 -0.00047 -0.00283

Po3 moved by -0.00009 -0.00014 0.01500; energy -215338.071394
P1 0.00003 -0.00070 0.00032
P2 0.00276 -0.00247 0.00578
P3 0.00121 0.00316 0.00003
P4 -0.00021 -0.00105 0.00026
P5 -0.00341 -0.00149 0.00529
P6 0.00025 -0.00039 0.00007
Ca1 0.00024 -0.00012 -0.00009
Ca2 0.00049 -0.00093 -0.00170
Sm1 -0.00312 0.00250 0.00301
Sm2 0.00038 0.00061 0.00011
Sm3 0.01584 0.00585 0.01651
Sm4 0.00082 -0.00076 -0.00230
Sm5 -0.00520 -0.01114 0.01987
Sm6 0.00057 0.00087 -0.00222
Sm7 -0.01093 -0.01382 0.01689
Sm8 0.00007 0.00062 -0.00607
Sm9 0.00007 0.00076 0.00247
Sm10 -0.00110 0.00607 0.00477
Po1 -0.00084 -0.00274 -0.00161
Po2 0.00121 0.00210 0.00205
Po3 0.01027 0.01115 -0.08781
Po4 0.00352 -0.00074 0.00547
Po5 -0.00138 -0.00135 -0.00119
Po6 -0.00380 -0.00041 0.00588
Po7 -0.00448 0.00195 0.00811
Po8 -0.00325 0.00248 0.00610

Po3 moved by 0.00009 0.00014 -0.01500; energy -215338.071396
P1 -0.00018 0.00070 -0.00147
P2 -0.00216 0.00067 -0.00641
P3 0.00039 -0.00181 0.00091
P4 0.00059 0.00304 -0.00103
P5 0.00310 0.00152 -0.00593
P6 0.00106 0.00212 0.00109
Ca1 -0.00013 -0.00097 0.00024
Ca2 -0.00041 -0.00040 0.00121
Sm1 0.00164 -0.00361 -0.00320
Sm2 -0.00026 -0.00040 0.00101
Sm3 -0.01557 -0.00507 -0.01754
Sm4 -0.00093 -0.00115 0.00278
Sm5 0.00403 0.01080 -0.02032
Sm6 0.00026 0.00011 0.00268
Sm7 0.01309 0.01443 -0.01688
Sm8 0.00004 0.00218 0.00683
Sm9 0.00017 -0.00165 -0.00246
Sm10 0.00141 -0.00652 -0.00545
Po1 0.00074 0.00179 0.00113
Po2 -0.00116 -0.00175 -0.00144
Po3 -0.01126 -0.01244 0.08755
Po4 -0.00453 -0.00142 -0.00710
Po5 0.00204 0.00250 0.00212
Po6 0.00233 0.00149 -0.00549
Po7 0.00234 -0.00203 -0.00699
Po8 0.00335 -0.00215 -0.00586

Po4 moved by 0.01500 0.00001 -0.00001; energy -215338.071394
P1 0.00187 -0.00258 -0.00032
P2 0.00639 -0.00009 0.00180
P3 0.00135 0.00066 0.00061
P4 -0.00049 0.00396 0.00062
P5 -0.00047 0.00229 0.00058
P6 0.00061 0.00133 0.00136
Ca1 -0.00023 -0.00065 -0.00030
Ca2 0.00023 -0.00088 0.00007
Sm1 -0.00010 -0.00105 0.00038
Sm2 0.00418 -0.01096 -0.00090
Sm3 -0.00151 0.00017 -0.00295
Sm4 -0.00194 0.00088 0.00129
Sm5 -0.00017 0.00005 -0.00278
Sm6 0.00506 -0.00988 -0.00205
Sm7 0.02925 0.01131 0.02078
Sm8 0.01347 0.00658 0.01236
Sm9 -0.00054 -0.00103 -0.00026
Sm10 0.00040 -0.00049 -0.00225
Po1 0.00693 -0.00025 0.00096
Po2 0.00248 -0.00098 -0.00039
Po3 0.00001 -0.00164 0.00403
Po4 -0.08774 0.00522 -0.03489
Po5 0.00079 0.00065 0.00065
Po6 0.01004 -0.00035 -0.00131
Po7 -0.00107 -0.00107 0.00485
Po8 0.01122 -0.00119 -0.00194

Po4 moved by -0.01500 -0.00001 0.00001; energy -215338.071409
P1 -0.00206 0.00257 -0.00082
P2 -0.00589 -0.00171 -0.00250
P3 0.00026 0.00070 0.00034
P4 0.00088 -0.00201 -0.00144
P5 0.00019 -0.00226 -0.00126
P6 0.00069 0.00046 -0.00020
Ca1 0.00035 -0.00044 0.00043
Ca2 -0.00016 -0.00045 -0.00057
Sm1 -0.00137 -0.00002 -0.00058
Sm2 -0.00402 0.01144 0.00212
Sm3 0.00109 0.00038 0.00159
Sm4 0.00186 -0.00280 -0.00078
Sm5 -0.00060 0.00039 0.00131
Sm6 -0.00418 0.01054 0.00244
Sm7 -0.02636 -0.01083 -0.01857
Sm8 -0.01410 -0.00419 -0.01238
Sm9 0.00079 0.00014 0.00028
Sm10 -0.00006 -0.00007 0.00165
Po1 -0.00701 -0.00066 -0.00146
Po2 -0.00243 0.00134 0.00097
Po3 -0.00022 0.00069 -0.00399
Po4 0.08617 -0.00760 0.03295
Po5 -0.00009 0.00050 0.00032
Po6 -0.01153 0.00155 0.00167
Po7 -0.00096 0.00096 -0.00382
Po8 -0.01123 0.00141 0.00228

Po4 moved by -0.00392 0.01448 0.00003; energy -215338.071362
P1 -0.00223 0.01206 -0.00416
P2 -0.00061 -0.00025 0.00307
P3 0.00083 0.00108 0.00121
P4 0.00234 0.00378 0.00269
P5 0.00193 0.00351 0.00229
P6 0.00085 0.00126 0.00094
Ca1 -0.00056 -0.00164 -0.00002
Ca2 0.00017 -0.00148 -0.00002
Sm1 -0.00093 -0.00214 -0.00010
Sm2 -0.01277 0.03227 0.01031
Sm3 0.00041 0.00175 -0.00202
Sm4 0.00154 -0.00403 0.00076
Sm5 -0.00081 0.00046 -0.00205
Sm6 -0.00822 0.01528 0.00924
Sm7 0.00319 0.00468 0.00378
Sm8 -0.00098 0.00462 0.00156
Sm9 -0.00063 -0.00224 -0.00095
Sm10 -0.00015 0.00046 -0.00093
Po1 -0.00193 0.00109 0.00303
Po2 -0.00274 0.01018 -0.00071
Po3 -0.00027 -0.00062 -0.00072
Po4 0.02851 -0.08690 -0.02522
Po5 0.00023 0.00149 0.00131
Po6 -0.00392 0.00304 -0.00106
Po7 -0.00088 -0.00101 -0.00079
Po8 -0.00237 0.00330 -0.00141

Po4 moved by 0.00392 -0.01448 -0.00003; energy -215338.071394
P1 0.00217 -0.01208 0.00296
P2 0.00128 -0.00150 -0.00377
P3 0.00076 0.00027 -0.00025
P4 -0.00189 -0.00182 -0.00346
P5 -0.00223 -0.00349 -0.00302
P6 0.00045 0.00052 0.00022
Ca1 0.00067 0.00053 0.00018
Ca2 -0.00009 0.00017 -0.00047
Sm1 -0.00056 0.00100 -0.00011
Sm2 0.01204 -0.02973 -0.00851
Sm3 -0.00086 -0.00119 0.00063
Sm4 -0.00170 0.00209 -0.00026
Sm5 0.00003 -0.00005 0.00060
Sm6 0.00972 -0.01573 -0.00936
Sm7 -0.00174 -0.00495 -0.00287
Sm8 0.00108 -0.00182 -0.00079
Sm9 0.00088 0.00134 0.00093
Sm10 0.00052 -0.00099 0.00032
Po1 0.00174 -0.00205 -0.00351
Po2 0.00277 -0.00987 0.00140
Po3 0.00005 -0.00031 0.00072
Po4 -0.02926 0.08401 0.02374
Po5 0.00047 -0.00033 -0.00033
Po6 0.00234 -0.00199 0.00146
Po7 -0.00115 0.00088 0.00187
Po8 0.00252 -0.00292 0.00168

Po4 moved by -0.00009 -0.00014 0.01500; energy -215338.071687
P1 -0.00128 0.00286 -0.00137
P2 0.00292 -0.00016 0.00540
P3 0.00057 0.00076 0.00145
P4 0.00065 0.00462 0.00111
P5 0.00094 0.00344 0.00125
P6 0.00064 0.00127 0.00136
Ca1 -0.00014 -0.00118 -0.00082
Ca2 0.00003 -0.00101 -0.00022
Sm1 -0.00044 -0.00128 0.00011
Sm2 -0.00100 0.00695 0.00298
Sm3 -0.00183 0.00151 -0.00460
Sm4 -0.00035 -0.00121 0.00246
Sm5 -0.00053 0.00037 -0.00290
Sm6 -0.00118 0.00681 0.00350
Sm7 0.01955 0.00968 0.01323
Sm8 0.00980 0.00728 0.00873
Sm9 -0.00023 -0.00180 -0.00114
Sm10 0.00051 0.00000 -0.00189
Po1 0.00080 0.00112 0.00624
Po2 -0.00011 -0.00006 0.00064
Po3 0.00144 -0.00212 0.00635
Po4 -0.03405 -0.03470 -0.04877
Po5 0.00038 0.00108 0.00142
Po6 0.00067 -0.00056 -0.00146
Po7 0.00088 -0.00231 0.00884
Po8 0.00137 -0.00133 -0.00190

Po4 moved by 0.00009 0.00014 -0.01500; energy -215338.071707
P1 0.00111 -0.00288 0.00023
P2 -0.00233 -0.00166 -0.00610
P3 0.00104 0.00061 -0.00049
P4 -0.00024 -0.00264 -0.00193
P5 -0.00123 -0.00343 -0.00193
P6 0.00065 0.00052 -0.00020
Ca1 0.00026 0.00009 0.00095
Ca2 0.00004 -0.00032 -0.00029
Sm1 -0.00103 0.00020 -0.00030
Sm2 0.00117 -0.00675 -0.00192
Sm3 0.00141 -0.00096 0.00324
Sm4 0.00025 -0.00071 -0.00196
Sm5 -0.00022 0.00006 0.00139
Sm6 0.00206 -0.00595 -0.00295
Sm7 -0.01732 -0.00961 -0.01205
Sm8 -0.01021 -0.00471 -0.00814
Sm9 0.00046 0.00091 0.00116
Sm10 -0.00017 -0.00055 0.00131
Po1 -0.00096 -0.00201 -0.00672
Po2 0.00018 0.00041 -0.00004
Po3 -0.00160 0.00115 -0.00616
Po4 0.03286 0.03258 0.04733
Po5 0.00032 0.00006 -0.00046
Po6 -0.00217 0.00163 0.00188
Po7 -0.00298 0.00226 -0.00801
Po8 -0.00133 0.00171 0.00216

Po5 moved by 0.01500 0.00001 -0.00001; energy -215338.071334
P1 0.00083 0.00015 -0.00084
P2 0.00755 -0.00009 -0.00041
P3 0.00125 -0.00225 0.00086
P4 -0.00025 0.00340 0.00052
P5 -0.00026 -0.00071 0.00411
P6 0.01104 0.00067 -0.00129
Ca1 0.00471 0.00307 -0.00422
Ca2 -0.00004 -0.00082 0.00005
Sm1 0.02833 0.01150 0.01653
Sm2 -0.00039 -0.00038 0.00030
Sm3 0.00413 -0.00515 -0.00321
Sm4 0.00019 -0.00097 -0.00146
Sm5 0.01767 -0.00024 0.01417
Sm6 -0.00100 0.00053 -0.00131
Sm7 0.00150 -0.00064 0.00094
Sm8 0.00081 0.00093 -0.00134
Sm9 0.00411 -0.01005 -0.00043
Sm10 -0.00130 0.00067 0.00059
Po1 0.00224 -0.00222 -0.00077
Po2 0.00629 0.00014 0.00114
Po3 0.01078 -0.00049 -0.00165
Po4 -0.00004 -0.00109 -0.00072
Po5 -0.09623 0.00122 -0.02731
Po6 -0.00083 0.00089 0.00062
Po7 -0.00116 0.00255 0.00152
Po8 0.00006 -0.00061 0.00362

Po5 moved by -0.01500 -0.00001 0.00001; energy -215338.071322
P1 -0.00098 -0.00014 -0.00030
P2 -0.00686 -0.00168 -0.00026
P3 0.00037 0.00366 0.00009
P4 0.00068 -0.00143 -0.00132
P5 -0.00005 0.00076 -0.00480
P6 -0.00972 0.00102 0.00249
Ca1 -0.00464 -0.00426 0.00451
Ca2 0.00013 -0.00051 -0.00056
Sm1 -0.03127 -0.01332 -0.01786
Sm2 0.00052 0.00059 0.00083
Sm3 -0.00462 0.00598 0.00193
Sm4 -0.00031 -0.00096 0.00197
Sm5 -0.01743 0.00079 -0.01473
Sm6 0.00182 0.00043 0.00181
Sm7 -0.00002 0.00039 0.00000
Sm8 -0.00069 0.00188 0.00210
Sm9 -0.00380 0.00888 0.00036
Sm10 0.00160 -0.00123 -0.00120
Po1 -0.00235 0.00130 0.00029
Po2 -0.00627 0.00022 -0.00056
Po3 -0.01093 -0.00030 0.00164
Po4 -0.00092 -0.00108 -0.00079
Po5 0.09727 0.00046 0.02836
Po6 -0.00065 0.00020 -0.00020
Po7 -0.00089 -0.00262 -0.00047
Po8 0.00000 0.00098 -0.00335

Po5 moved by -0.00392 0.01448 0.00003; energy -215338.071472
P1 0.00007 0.00037 -0.00025
P2 -0.00289 -0.00086 0.00253
P3 -0.00064 0.01372 -0.00274
P4 0.00200 0.00361 0.00232
P5 -0.00028 -0.00087 -0.00123
P6 -0.00306 0.00176 -0.00045
Ca1 0.00239 0.00535 -0.00435
Ca2 0.00043 -0.00143 0.00009
Sm1 0.00318 0.00350 0.00264
Sm2 -0.00062 -0.00126 -0.00023
Sm3 -0.00679 0.00544 0.00719
Sm4 -0.00036 -0.00032 0.00013
Sm5 -0.00417 0.00211 -0.00189
Sm6 0.00137 0.00113 -0.00058
Sm7 0.00033 -0.00185 0.00041
Sm8 -0.00070 0.00181 -0.00029
Sm9 -0.01058 0.02597 0.00535
Sm10 0.00092 -0.00280 -0.00015
Po1 -0.00160 0.00899 -0.00161
Po2 -0.00166 0.00139 0.00302
Po3 -0.00222 0.00288 -0.00137
Po4 -0.00052 -0.00015 -0.00026
Po5 0.02582 -0.07352 -0.01035
Po6 -0.00066 0.00067 0.00030
Po7 0.00058 0.00404 0.00283
Po8 -0.00034 0.00031 -0.00106

Po5 moved by 0.00392 -0.01448 -0.00003; energy -215338.071456
P1 -0.00020 -0.00035 -0.00089
P2 0.00340 -0.00098 -0.00320
P3 0.00220 -0.01231 0.00373
P4 -0.00161 -0.00166 -0.00316
P5 -0.00001 0.00093 0.00052
P6 0.00444 0.00006 0.00162
Ca1 -0.00235 -0.00649 0.00461
Ca2 -0.00036 0.00008 -0.00060
Sm1 -0.00458 -0.00449 -0.00278
Sm2 0.00076 0.00146 0.00139
Sm3 0.00584 -0.00405 -0.00811
Sm4 0.00023 -0.00162 0.00037
Sm5 0.00337 -0.00162 0.00035
Sm6 -0.00053 -0.00016 0.00109
Sm7 0.00116 0.00165 0.00054
Sm8 0.00082 0.00101 0.00105
Sm9 0.01170 -0.02888 -0.00587
Sm10 -0.00056 0.00225 -0.00044
Po1 0.00151 -0.00982 0.00102
Po2 0.00176 -0.00099 -0.00240
Po3 0.00193 -0.00385 0.00142
Po4 -0.00044 -0.00202 -0.00125
Po5 -0.02544 0.07553 0.01130
Po6 -0.00082 0.00041 0.00011
Po7 -0.00260 -0.00410 -0.00174
Po8 0.00040 0.00003 0.00135

Po5 moved by -0.00009 -0.00014 0.01500; energy -215338.071617
P1 -0.00045 -0.00056 0.00156
P2 0.00034 0.00097 0.00602
P3 0.00014 0.00131 -0.00102
P4 0.00091 0.00445 0.00143
P5 0.00121 -0.00111 0.00645
P6 0.00178 0.00058 -0.00248
Ca1 -0.00421 -0.00671 0.01173
Ca2 0.00000 -0.00072 -0.00018
Sm1 0.01498 0.00756 0.00926
Sm2 -0.00005 -0.00091 -0.00097
Sm3 -0.00289 0.00476 0.00423
Sm4 0.00003 -0.00042 -0.00180
Sm5 0.01385 0.00143 0.01130
Sm6 -0.00044 0.00108 -0.00423
Sm7 0.00086 -0.00121 0.00029
Sm8 -0.00002 0.00066 -0.00132
Sm9 -0.00075 0.00486 0.00254
Sm10 0.00020 -0.00051 0.00199
Po1 -0.00007 -0.00113 0.00063
Po2 0.00020 0.00159 0.00645
Po3 0.00039 -0.00223 -0.00161
Po4 -0.00032 -0.00020 0.00019
Po5 -0.02676 -0.01715 -0.05905
Po6 -0.00074 0.00067 0.00051
Po7 0.00023 0.00382 0.00171
Po8 0.00156 -0.00087 0.00635

Po5 moved by 0.00009 0.00014 -0.01500; energy -215338.071606
P1 0.00031 0.00056 -0.00269
P2 0.00020 -0.00274 -0.00669
P3 0.00148 0.00009 0.00197
P4 -0.00051 -0.00253 -0.00224
P5 -0.00147 0.00113 -0.00703
P6 -0.00046 0.00122 0.00365
Ca1 0.00402 0.00523 -0.01109
Ca2 0.00009 -0.00062 -0.00031
Sm1 -0.01701 -0.00885 -0.00955
Sm2 0.00019 0.00112 0.00210
Sm3 0.00239 -0.00408 -0.00565
Sm4 -0.00014 -0.00150 0.00227
Sm5 -0.01401 -0.00091 -0.01259
Sm6 0.00125 -0.00011 0.00471
Sm7 0.00061 0.00099 0.00065
Sm8 0.00014 0.00213 0.00210
Sm9 0.00099 -0.00576 -0.00250
Sm10 0.00012 -0.00005 -0.00261
Po1 -0.00005 0.00023 -0.00112
Po2 -0.00010 -0.00125 -0.00587
Po3 -0.00060 0.00128 0.00168
Po4 -0.00064 -0.00197 -0.00170
Po5 0.02776 0.01861 0.05950
Po6 -0.00074 0.00040 -0.00010
Po7 -0.00226 -0.00387 -0.00067
Po8 -0.00156 0.00126 -0.00622

Po6 moved by 0.01500 0.00001 -0.00001; energy -215338.071577
P1 0.00711 0.00178 -0.00085
P2 0.00014 -0.00046 -0.00019
P3 0.00070 0.00076 0.00107
P4 0.00605 -0.00023 -0.00139
P5 0.00103 -0.00223 -0.00026
P6 0.00153 0.00114 -0.00071
Ca1 -0.00002 -0.00067 0.00033
Ca2 0.00480 0.00537 -0.00940
Sm1 -0.00152 -0.00072 0.00091
Sm2 0.01966 0.00590 0.01107
Sm3 0.00004 0.00057 -0.00031
Sm4 0.00365 -0.01300 -0.00473
Sm5 -0.00100 0.00061 0.00031
Sm6 0.00014 0.00134 -0.00037
Sm7 0.00346 0.00415 -0.01230
Sm8 0.00276 -0.00662 -0.00289
Sm9 0.00013 -0.00071 -0.00003
Sm10 -0.00067 -0.00029 0.00098
Po1 -0.00038 -0.00078 0.00089
Po2 -0.00029 0.00111 0.00084
Po3 0.00141 0.00050 -0.00303
Po4 0.01030 -0.00148 0.00075
Po5 0.00026 0.00063 0.00049
Po6 -0.06311 0.00711 0.02274
Po7 0.00179 -0.00172 -0.00297
Po8 0.00201 -0.00205 -0.00093

Po6 moved by -0.01500 -0.00001 0.00001; energy -215338.071602
P1 -0.00728 -0.00172 -0.00033
P2 0.00044 -0.00133 -0.00050
P3 0.00091 0.00060 -0.00011
P4 -0.00561 0.00220 0.00063
P5 -0.00131 0.00229 -0.00042
P6 -0.00023 0.00065 0.00188
Ca1 0.00013 -0.00042 -0.00019
Ca2 -0.00474 -0.00656 0.00871
Sm1 0.00004 -0.00038 -0.00112
Sm2 -0.01858 -0.00525 -0.00918
Sm3 -0.00047 -0.00002 -0.00107
Sm4 -0.00377 0.01138 0.00535
Sm5 0.00024 -0.00018 -0.00179
Sm6 0.00070 -0.00037 0.00089
Sm7 -0.00194 -0.00447 0.01355
Sm8 -0.00267 0.00920 0.00361
Sm9 0.00010 -0.00019 0.00004
Sm10 0.00102 -0.00025 -0.00159
Po1 0.00026 -0.00015 -0.00141
Po2 0.00034 -0.00075 -0.00023
Po3 -0.00162 -0.00143 0.00308
Po4 -0.01127 -0.00083 -0.00222
Po5 0.00044 0.00051 0.00048
Po6 0.06068 -0.00653 -0.02322
Po7 -0.00383 0.00161 0.00397
Po8 -0.00196 0.00242 0.00119

Po6 moved by -0.00392 0.01448 0.00003; energy -215338.071375
P1 -0.00377 0.00147 -0.00161
P2 0.00253 0.00196 0.00091
P3 0.00064 -0.00023 -0.00031
P4 -0.00154 0.00194 0.00287
P5 -0.00208 0.01078 -0.00176
P6 0.00046 0.00181 0.00085
Ca1 0.00012 -0.00106 0.00080
Ca2 0.00495 0.00543 -0.00702
Sm1 -0.00168 -0.00303 -0.00125
Sm2 0.00040 0.00604 -0.00002
Sm3 -0.00039 0.00034 -0.00121
Sm4 -0.01333 0.02911 0.01080
Sm5 -0.00145 -0.00121 -0.00087
Sm6 0.00138 -0.00209 0.00046
Sm7 0.00523 0.00395 -0.00673
Sm8 -0.00726 0.01565 0.00350
Sm9 -0.00011 0.00067 -0.00046
Sm10 0.00145 0.00036 -0.00119
Po1 -0.00076 -0.00119 -0.00159
Po2 0.00262 0.00253 0.00342
Po3 -0.00037 0.00147 -0.00009
Po4 -0.00417 0.00127 -0.00217
Po5 0.00071 0.00078 0.00062
Po6 0.02232 -0.08884 -0.00097
Po7 -0.00371 0.00071 0.00390
Po8 -0.00219 0.01139 -0.00088

Po6 moved by 0.00392 -0.01448 -0.00003; energy -215338.071353
P1 0.00353 -0.00153 0.00045
P2 -0.00199 -0.00378 -0.00163
P3 0.00098 0.00160 0.00129
P4 0.00191 -0.00004 -0.00371
P5 0.00187 -0.01077 0.00103
P6 0.00083 -0.00005 0.00031
Ca1 0.00000 -0.00002 -0.00066
Ca2 -0.00476 -0.00675 0.00637
Sm1 0.00018 0.00197 0.00103
Sm2 -0.00030 -0.00585 0.00112
Sm3 -0.00004 0.00019 -0.00014
Sm4 0.01218 -0.02899 -0.00959
Sm5 0.00067 0.00165 -0.00056
Sm6 -0.00056 0.00307 0.00005
Sm7 -0.00382 -0.00414 0.00770
Sm8 0.00797 -0.01414 -0.00316
Sm9 0.00037 -0.00156 0.00047
Sm10 -0.00112 -0.00091 0.00061
Po1 0.00064 0.00028 0.00103
Po2 -0.00255 -0.00212 -0.00277
Po3 0.00018 -0.00240 0.00009
Po4 0.00331 -0.00343 0.00069
Po5 -0.00001 0.00037 0.00035
Po6 -0.02338 0.08928 0.00135
Po7 0.00169 -0.00081 -0.00292
Po8 0.00223 -0.01109 0.00120

Po6 moved by -0.00009 -0.00014 0.01500; energy -215338.071453
P1 -0.00155 -0.00164 -0.00305
P2 0.00213 0.00156 0.00135
P3 0.00297 0.00031 0.00549
P4 -0.00085 0.00326 0.00480
P5 -0.00173 -0.00121 0.00103
P6 -0.00053 0.00065 0.00366
Ca1 -0.00004 -0.00046 -0.00061
Ca2 -0.00894 -0.01062 0.01201
Sm1 -0.00025 -0.00110 -0.00258
Sm2 0.01225 0.00378 0.01291
Sm3 -0.00025 -0.00016 -0.00393
Sm4 -0.00547 0.00992 0.00564
Sm5 0.00040 -0.00023 -0.00421
Sm6 0.00056 0.00125 0.00262
Sm7 -0.01293 -0.01079 0.03278
Sm8 -0.00102 0.00328 0.00181
Sm9 -0.00012 -0.00078 -0.00142
Sm10 -0.00039 -0.00052 -0.00512
Po1 0.00157 -0.00058 0.00453
Po2 0.00121 0.00229 0.00118
Po3 -0.00235 -0.00247 0.00572
Po4 -0.00205 -0.00280 -0.00246
Po5 0.00076 0.00078 0.00079
Po6 0.02257 0.00664 -0.08028
Po7 -0.00566 0.00166 0.00633
Po8 -0.00029 -0.00204 0.00099

Po6 moved by 0.00009 0.00014 -0.01500; energy -215338.071451
P1 0.00143 0.00164 0.00193
P2 -0.00155 -0.00339 -0.00201
P3 -0.00139 0.00108 -0.00460
P4 0.00121 -0.00130 -0.00564
P5 0.00144 0.00128 -0.00169
P6 0.00183 0.00113 -0.00252
Ca1 0.00015 -0.00064 0.00073
Ca2 0.00947 0.00980 -0.01311
Sm1 -0.00124 0.00002 0.00241
Sm2 -0.01169 -0.00345 -0.01164
Sm3 -0.00018 0.00072 0.00256
Sm4 0.00529 -0.01181 -0.00522
Sm5 -0.00116 0.00068 0.00272
Sm6 0.00028 -0.00028 -0.00212
Sm7 0.01350 0.00982 -0.03030
Sm8 0.00114 -0.00051 -0.00103
Sm9 0.00037 -0.00013 0.00146
Sm10 0.00072 -0.00005 0.00452
Po1 -0.00166 -0.00035 -0.00497
Po2 -0.00116 -0.00191 -0.00060
Po3 0.00215 0.00149 -0.00564
Po4 0.00104 0.00066 0.00093
Po5 -0.00005 0.00036 0.00018
Po6 -0.02395 -0.00540 0.07973
Po7 0.00369 -0.00181 -0.00536
Po8 0.00036 0.00236 -0.00073

Po7 moved by 0.01500 0.00001 -0.00001; energy -215338.071532
P1 -0.00024 0.00053 0.00003
P2 0.00714 0.00018 0.00060
P3 0.00790 -0.00036 0.00147
P4 0.00200 0.00139 -0.00419
P5 -0.00009 -0.00051 0.00009
P6 0.00179 0.00006 -0.00098
Ca1 -0.00011 -0.00042 0.00000
Ca2 0.00507 -0.00908 -0.00304
Sm1 -0.00219 -0.00076 0.00126
Sm2 0.00109 0.00027 0.00101
Sm3 0.02602 0.00484 0.01013
Sm4 -0.00115 -0.00025 0.00118
Sm5 0.00008 -0.00480 -0.00273
Sm6 0.00027 -0.00043 0.00068
Sm7 -0.00110 -0.00008 0.00257
Sm8 0.00961 0.01186 -0.01356
Sm9 0.00080 -0.00087 -0.00029
Sm10 0.00139 0.00445 -0.00727
Po1 -0.00056 -0.00081 0.00114
Po2 0.00022 0.00062 0.00017
Po3 0.00666 -0.00143 -0.00340
Po4 -0.00054 -0.00096 0.00116
Po5 0.00022 0.00219 0.00175
Po6 0.00207 -0.00148 -0.00446
Po7 -0.06828 -0.00472 0.01972
Po8 0.00193 0.00059 -0.00305

Po7 moved by -0.01500 -0.00001 0.00001; energy -215338.071554
P1 0.00009 -0.00054 -0.00118
P2 -0.00650 -0.00203 -0.00123
P3 -0.00623 0.00180 -0.00052
P4 -0.00158 0.00056 0.00339
P5 -0.00019 0.00056 -0.00077
P6 -0.00049 0.00172 0.00216
Ca1 0.00023 -0.00068 0.00013
Ca2 -0.00502 0.00798 0.00259
Sm1 0.00068 -0.00031 -0.00146
Sm2 -0.00096 -0.00005 0.00013
Sm3 -0.02792 -0.00461 -0.01235
Sm4 0.00103 -0.00167 -0.00067
Sm5 -0.00084 0.00508 0.00120
Sm6 0.00056 0.00140 -0.00017
Sm7 0.00257 -0.00016 -0.00161
Sm8 -0.00961 -0.00940 0.01475
Sm9 -0.00056 -0.00004 0.00028
Sm10 -0.00107 -0.00488 0.00648
Po1 0.00046 -0.00011 -0.00164
Po2 -0.00016 -0.00025 0.00045
Po3 -0.00687 0.00044 0.00337
Po4 -0.00043 -0.00120 -0.00269
Po5 0.00049 -0.00103 -0.00077
Po6 -0.00356 0.00257 0.00491
Po7 0.06775 0.00505 -0.01809
Po8 -0.00188 -0.00023 0.00331

Po7 moved by -0.00392 0.01448 0.00003; energy -215338.071478
P1 0.00105 0.00224 0.00124
P2 -0.00136 -0.00006 -0.00104
P3 -0.00024 0.00284 -0.00175
P4 0.00071 0.00350 -0.00187
P5 -0.00055 0.00607 -0.00216
P6 -0.00199 0.01137 0.00098
Ca1 -0.00022 -0.00233 -0.00031
Ca2 -0.00955 0.01453 0.00179
Sm1 -0.00189 -0.00271 -0.00071
Sm2 -0.00049 0.00043 0.00090
Sm3 -0.00121 0.00605 -0.00156
Sm4 -0.00089 -0.00342 0.00049
Sm5 -0.00520 0.01759 0.00103
Sm6 0.00041 -0.00037 0.00108
Sm7 0.00246 0.00089 0.00019
Sm8 0.00834 0.01198 -0.00856
Sm9 -0.00052 -0.00297 0.00087
Sm10 0.00386 0.00466 -0.00770
Po1 -0.00107 -0.00014 -0.00277
Po2 0.00064 0.00051 0.00005
Po3 -0.00317 0.00008 0.00284
Po4 -0.00145 -0.00232 -0.00348
Po5 0.00287 0.00489 0.00391
Po6 -0.00309 0.00139 0.00311
Po7 0.01204 -0.07657 0.01478
Po8 0.00051 0.00187 -0.00133

Po7 moved by 0.00392 -0.01448 -0.00003; energy -215338.071467
P1 -0.00118 -0.00221 -0.00236
P2 0.00202 -0.00170 0.00037
P3 0.00181 -0.00148 0.00270
P4 -0.00031 -0.00156 0.00107
P5 0.00025 -0.00605 0.00153
P6 0.00332 -0.00960 0.00012
Ca1 0.00033 0.00123 0.00044
Ca2 0.00904 -0.01478 -0.00203
Sm1 0.00038 0.00161 0.00054
Sm2 0.00064 -0.00021 0.00023
Sm3 0.00089 -0.00551 0.00023
Sm4 0.00078 0.00151 -0.00001
Sm5 0.00503 -0.01860 -0.00286
Sm6 0.00041 0.00131 -0.00058
Sm7 -0.00097 -0.00111 0.00076
Sm8 -0.00843 -0.00923 0.00960
Sm9 0.00078 0.00209 -0.00085
Sm10 -0.00336 -0.00518 0.00689
Po1 0.00097 -0.00081 0.00228
Po2 -0.00059 -0.00014 0.00057
Po3 0.00301 -0.00100 -0.00279
Po4 0.00047 0.00016 0.00195
Po5 -0.00219 -0.00376 -0.00298
Po6 0.00161 -0.00033 -0.00269
Po7 -0.01423 0.07687 -0.01372
Po8 -0.00044 -0.00151 0.00157

Po7 moved by -0.00009 -0.00014 0.01500; energy -215338.071489
P1 0.00050 0.00020 0.00016
P2 -0.00224 -0.00207 -0.00250
P3 -0.00131 -0.00077 -0.00085
P4 -0.00187 0.00041 0.00549
P5 0.00012 -0.00283 -0.00001
P6 0.00062 -0.00112 0.00124
Ca1 0.00023 0.00034 0.00121
Ca2 -0.00220 0.00232 0.00152
Sm1 0.00006 -0.00084 -0.00265
Sm2 -0.00018 0.00005 -0.00120
Sm3 0.01253 0.00053 0.00825
Sm4 0.00123 -0.00103 -0.00162
Sm5 -0.00273 0.00593 0.00316
Sm6 0.00023 0.00099 -0.00010
Sm7 -0.00037 -0.00120 -0.00565
Sm8 -0.01396 -0.01382 0.01573
Sm9 0.00054 0.00009 -0.00028
Sm10 -0.00767 -0.01275 0.01836
Po1 0.00286 -0.00190 0.00597
Po2 0.00022 -0.00002 0.00099
Po3 -0.00382 0.00230 0.00756
Po4 0.00390 -0.00132 0.00780
Po5 0.00132 0.00315 0.00166
Po6 -0.00424 0.00315 0.00609
Po7 0.01846 0.02083 -0.07539
Po8 -0.00220 -0.00061 0.00507

Po7 moved by 0.00009 0.00014 -0.01500; energy -215338.071475
P1 -0.00064 -0.00019 -0.00132
P2 0.00280 0.00029 0.00178
P3 0.00298 0.00212 0.00182
P4 0.00229 0.00156 -0.00632
P5 -0.00039 0.00286 -0.00067
P6 0.00066 0.00295 -0.00004
Ca1 -0.00011 -0.00144 -0.00107
Ca2 0.00229 -0.00366 -0.00206
Sm1 -0.00155 -0.00026 0.00242
Sm2 0.00031 0.00017 0.00237
Sm3 -0.01328 -0.00001 -0.00963
Sm4 -0.00133 -0.00090 0.00213
Sm5 0.00201 -0.00553 -0.00457
Sm6 0.00059 -0.00004 0.00062
Sm7 0.00187 0.00098 0.00658
Sm8 0.01339 0.01584 -0.01425
Sm9 -0.00030 -0.00101 0.00027
Sm10 0.00858 0.01297 -0.01981
Po1 -0.00301 0.00100 -0.00658
Po2 -0.00015 0.00040 -0.00038
Po3 0.00369 -0.00327 -0.00755
Po4 -0.00479 -0.00090 -0.00912
Po5 -0.00062 -0.00200 -0.00068
Po6 0.00270 -0.00203 -0.00563
Po7 -0.02020 -0.02085 0.07649
Po8 0.00225 0.00098 -0.00478

Po8 moved by 0.01500 0.00001 -0.00001; energy -215338.071605
P1 -0.00130 0.00096 -0.00030
P2 -0.00073 -0.00139 -0.00017
P3 0.00102 0.00105 0.00020
P4 0.00210 -0.00171 -0.00054
P5 0.00661 -0.00070 -0.00179
P6 0.00228 0.00145 -0.00184
Ca1 0.00017 -0.00055 0.00015
Ca2 -0.00019 -0.00066 0.00033
Sm1 0.00387 0.00595 -0.00976
Sm2 -0.00048 0.00097 -0.00012
Sm3 0.00003 0.00029 -0.00036
Sm4 0.00060 -0.00794 -0.00392
Sm5 -0.00143 0.00050 0.00070
Sm6 0.01711 0.00538 0.01176
Sm7 0.00541 -0.00916 -0.00287
Sm8 0.00073 0.00446 -0.01157
Sm9 -0.00030 -0.00128 0.00067
Sm10 -0.00051 -0.00021 0.00072
Po1 0.00011 0.00102 0.00061
Po2 0.00930 0.00098 0.00095
Po3 0.00209 -0.00190 -0.00326
Po4 0.01076 -0.00052 0.00064
Po5 0.00038 0.00019 0.00204
Po6 0.00125 -0.00121 -0.00012
Po7 0.00088 0.00096 -0.00168
Po8 -0.05975 0.00309 0.01951

Po8 moved by -0.01500 -0.00001 0.00001; energy -215338.071601
P1 0.00116 -0.00093 -0.00083
P2 0.00131 -0.00040 -0.00049
P3 0.00058 0.00031 0.00075
P4 -0.00170 0.00365 -0.00027
P5 -0.00690 0.00074 0.00109
P6 -0.00098 0.00034 0.00299
Ca1 -0.00005 -0.00054 -0.00001
Ca2 0.00026 -0.00066 -0.00082
Sm1 -0.00530 -0.00717 0.00978
Sm2 0.00062 -0.00076 0.00127
Sm3 -0.00046 0.00027 -0.00103
Sm4 -0.00074 0.00589 0.00435
Sm5 0.00066 -0.00006 -0.00217
Sm6 -0.01695 -0.00470 -0.01202
Sm7 -0.00392 0.00925 0.00390
Sm8 -0.00065 -0.00160 0.01211
Sm9 0.00054 0.00038 -0.00066
Sm10 0.00086 -0.00034 -0.00134
Po1 -0.00023 -0.00194 -0.00112
Po2 -0.00923 -0.00073 -0.00029
Po3 -0.00231 0.00095 0.00335
Po4 -0.01169 -0.00153 -0.00221
Po5 0.00032 0.00094 -0.00107
Po6 -0.00273 0.00229 0.00054
Po7 -0.00293 -0.00107 0.00273
Po8 0.06045 -0.00255 -0.01854

Po8 moved by -0.00392 0.01448 0.00003; energy -215338.071391
P1 0.00433 0.00322 0.00257
P2 -0.00073 -0.00205 -0.00164
P3 0.00103 0.00103 0.00034
P4 -0.00260 0.01271 -0.00145
P5 -0.00176 0.00016 0.00179
P6 0.00143 0.00313 -0.00079
Ca1 0.00020 0.00001 -0.00026
Ca2 -0.00087 -0.00157 -0.00053
Sm1 0.00439 0.00599 -0.00637
Sm2 0.00103 -0.00253 0.00198
Sm3 -0.00031 0.00015 -0.00064
Sm4 -0.00568 0.02073 0.01078
Sm5 0.00080 0.00107 -0.00156
Sm6 -0.00046 0.00656 0.00115
Sm7 -0.00982 0.01579 0.00311
Sm8 0.00373 0.00530 -0.00656
Sm9 -0.00062 -0.00147 0.00002
Sm10 -0.00030 -0.00204 -0.00001
Po1 0.00247 0.00282 0.00261
Po2 -0.00311 0.00239 -0.00158
Po3 -0.00202 0.00019 0.00315
Po4 -0.00473 0.00155 -0.00260
Po5 -0.00042 0.00061 -0.00095
Po6 -0.00342 0.01167 -0.00177
Po7 -0.00115 0.00146 0.00037
Po8 0.01858 -0.08684 -0.00117

Po8 moved by 0.00392 -0.01448 -0.00003; energy -215338.071383
P1 -0.00451 -0.00321 -0.00377
P2 0.00132 0.00024 0.00100
P3 0.00059 0.00035 0.00061
P4 0.00298 -0.01075 0.00071
P5 0.00154 -0.00008 -0.00246
P6 -0.00011 -0.00133 0.00194
Ca1 -0.00009 -0.00112 0.00040
Ca2 0.00095 0.00024 0.00004
Sm1 -0.00600 -0.00708 0.00638
Sm2 -0.00089 0.00274 -0.00083
Sm3 -0.00011 0.00042 -0.00075
Sm4 0.00619 -0.02436 -0.01104
Sm5 -0.00157 -0.00062 0.00005
Sm6 0.00132 -0.00556 -0.00060
Sm7 0.01056 -0.01461 -0.00172
Sm8 -0.00355 -0.00253 0.00733
Sm9 0.00085 0.00052 -0.00002
Sm10 0.00065 0.00150 -0.00064
Po1 -0.00253 -0.00367 -0.00306
Po2 0.00327 -0.00201 0.00221
Po3 0.00180 -0.00116 -0.00305
Po4 0.00365 -0.00374 0.00105
Po5 0.00111 0.00055 0.00190
Po6 0.00196 -0.01055 0.00213
Po7 -0.00092 -0.00160 0.00070
Po8 -0.01843 0.08743 0.00147

Po8 moved by -0.00009 -0.00014 0.01500; energy -215338.071350
P1 0.00150 0.00331 -0.00083
P2 0.00305 -0.00154 0.00586
P3 0.00092 0.00020 0.00126
P4 -0.00075 -0.00082 0.00029
P5 -0.00098 0.00199 0.00542
P6 -0.00257 -0.00051 0.00732
Ca1 -0.00020 -0.00094 -0.00119
Ca2 0.00026 -0.00094 -0.00210
Sm1 -0.00978 -0.01163 0.01291
Sm2 0.00005 0.00099 0.00349
Sm3 -0.00041 0.00132 -0.00314
Sm4 -0.00307 0.00935 0.00831
Sm5 -0.00065 -0.00120 -0.00694
Sm6 0.01120 0.00479 0.01450
Sm7 -0.00129 0.00244 0.00341
Sm8 -0.01050 -0.00758 0.03113
Sm9 0.00097 -0.00019 -0.00020
Sm10 0.00082 0.00016 -0.00322
Po1 0.00162 0.00228 0.00198
Po2 -0.00150 -0.00197 -0.00133
Po3 -0.00336 0.00171 0.00604
Po4 -0.00262 -0.00329 -0.00280
Po5 0.00388 0.00024 0.00686
Po6 -0.00179 -0.00090 0.00107
Po7 -0.00422 -0.00243 0.00541
Po8 0.01942 0.00514 -0.09354

Po8 moved by 0.00009 0.00014 -0.01500; energy -215338.071343
P1 -0.00163 -0.00331 -0.00028
P2 -0.00249 -0.00026 -0.00658
P3 0.00069 0.00117 -0.00031
P4 0.00117 0.00273 -0.00112
P5 0.00074 -0.00196 -0.00608
P6 0.00383 0.00228 -0.00609
Ca1 0.00031 -0.00016 0.00130
Ca2 -0.00018 -0.00039 0.00158
Sm1 0.00775 0.00987 -0.01234
Sm2 0.00008 -0.00078 -0.00233
Sm3 -0.00003 -0.00077 0.00180
Sm4 0.00306 -0.01148 -0.00777
Sm5 -0.00009 0.00164 0.00544
Sm6 -0.01096 -0.00401 -0.01431
Sm7 0.00278 -0.00262 -0.00248
Sm8 0.01143 0.01110 -0.03202
Sm9 -0.00072 -0.00071 0.00024
Sm10 -0.00047 -0.00072 0.00261
Po1 -0.00173 -0.00318 -0.00250
Po2 0.00154 0.00236 0.00191
Po3 0.00310 -0.00263 -0.00591
Po4 0.00171 0.00110 0.00131
Po5 -0.00311 0.00087 -0.00574
Po6 0.00030 0.00202 -0.00065
Po7 0.00216 0.00235 -0.00439
Po8 -0.01923 -0.00451 0.09470
```

The force constants are Φ(iα, jβ) = −ΔF(jβ)/Δu(iα), with the forces at rest taken off. In the first cell the force on P1 changes by -0.10120 eV/Å along its shift, so its spring that way is 0.10120/0.015 = 6.747 eV/Å² from this one sense. The two senses are averaged, and symmetry supplies the other atoms.

An exact Φ is symmetric, and each row sums to zero over the atoms, since moving the whole crystal costs nothing. The raw one is asymmetric by 0.00025 eV/Å² in root mean square and 0.0021 at most, and its sums miss zero by up to 0.00041. Both faults were taken out. That repair, weighted by the masses and applied to a mode's eigenvector, measures the mode's noise, which is taken as no less than the root-mean-square asymmetry divided by the mode's mean mass, weighted by the squared displacements. For the lowest mode its size is 4.7e-06 eV/Å²/amu, which is worth 521.47 × √4.7e-06 = 1.1 cm⁻¹. A mode whose frequency is under its own noise can't be told from zero.

Each site's own block of Φ gives the springs that hold it when all other atoms stand still, and the frequencies at which it would rattle alone:

| Site | Atoms | Principal springs (eV/Å²) | Lone frequencies (cm⁻¹) |
| --- | --- | --- | --- |
| P1 | 1 | 5.50 6.77 7.27 | 220 244 253 |
| P2 | 1 | 3.16 7.03 8.10 | 167 248 267 |
| P3 | 1 | 6.01 6.39 6.79 | 230 237 244 |
| P4 | 1 | 4.53 5.21 6.82 | 199 214 245 |
| P5 | 1 | 5.45 5.98 6.92 | 219 229 246 |
| P6 | 1 | 5.10 6.48 7.13 | 212 238 250 |
| Ca1 | 1 | 3.79 3.85 5.03 | 160 162 185 |
| Ca2 | 1 | 2.86 4.54 5.08 | 139 175 186 |
| Sm1 | 1 | 5.22 6.79 7.50 | 97 111 116 |
| Sm2 | 1 | 5.42 6.36 7.14 | 99 107 114 |
| Sm3 | 1 | 4.56 6.17 7.46 | 91 106 116 |
| Sm4 | 1 | 3.98 6.83 7.82 | 85 111 119 |
| Sm5 | 1 | 5.39 6.19 7.76 | 99 106 118 |
| Sm6 | 1 | 6.25 7.30 7.53 | 106 115 117 |
| Sm7 | 1 | 5.19 6.38 7.28 | 97 107 115 |
| Sm8 | 1 | 5.91 6.46 7.59 | 103 108 117 |
| Sm9 | 1 | 4.95 6.89 8.39 | 95 112 123 |
| Sm10 | 1 | 5.42 6.52 7.53 | 99 109 117 |
| Po1 | 1 | 3.93 4.47 6.95 | 72 76 95 |
| Po2 | 1 | 3.77 5.97 7.07 | 70 88 96 |
| Po3 | 1 | 3.98 5.22 6.77 | 72 82 94 |
| Po4 | 1 | 0.91 6.22 7.69 | 34 90 100 |
| Po5 | 1 | 2.50 5.47 7.59 | 57 84 99 |
| Po6 | 1 | 2.97 6.13 6.37 | 62 89 91 |
| Po7 | 1 | 3.28 4.64 7.05 | 65 78 96 |
| Po8 | 1 | 3.41 5.97 6.86 | 67 88 94 |

### The modes

Where an element has no stable isotope, one isotope's mass is used: Po-209. Dividing Φ by the square roots of the two masses gives the dynamical matrix, whose eigenvalues are the squared frequencies. Three are the crystal's rigid translations, which leaves 75 optical modes. The matrix was first split by the point group's representations, so that each mode has a label however close two frequencies lie. By symmetry the optical modes are 75A, allowed in both Raman and infrared spectra.

For the highest mode the eigenvalue is 0.3049 eV/Å²/amu, and 521.47 × √0.3049 = 287.9 cm⁻¹. These are transverse frequencies, without the field of a long polar wave. The number of atoms that take part is the inverse of the sum of the squares of their shares of the kinetic energy.

| Mode | cm⁻¹ | THz | Symmetry | Allowed in | Atoms taking part | Kinetic energy and motion |
| --- | --- | --- | --- | --- | --- | --- |
| 1 | 30.4 | 0.91 | A | Raman and infrared | 1.7 | Po 93% |
| 2 | 42.2 | 1.26 | A | Raman and infrared | 14.2 | Po 62%, Sm 36% |
| 3 | 45.6 | 1.37 | A | Raman and infrared | 8.9 | Po 73%, Sm 26% |
| 4 | 48.6 | 1.46 | A | Raman and infrared | 5.6 | Po 72%, Sm 26% |
| 5 | 51.0 | 1.53 | A | Raman and infrared | 9.1 | Po 67%, Sm 31% |
| 6 | 52.3 | 1.57 | A | Raman and infrared | 3.8 | Po 81%, Sm 17% |
| 7 | 55.8 | 1.67 | A | Raman and infrared | 11.9 | Po 58%, Sm 39% |
| 8 | 57.3 | 1.72 | A | Raman and infrared | 11.3 | Po 52%, Sm 46% |
| 9 | 58.3 | 1.75 | A | Raman and infrared | 12.2 | Po 56%, Sm 43% |
| 10 | 60.1 | 1.80 | A | Raman and infrared | 9.8 | Po 68%, Sm 29% |
| 11 | 61.5 | 1.84 | A | Raman and infrared | 9.0 | Po 69%, Sm 30% |
| 12 | 62.4 | 1.87 | A | Raman and infrared | 9.8 | Sm 52%, Po 44% |
| 13 | 64.7 | 1.94 | A | Raman and infrared | 9.4 | Po 51%, Sm 46% |
| 14 | 67.4 | 2.02 | A | Raman and infrared | 11.1 | Po 56%, Sm 42% |
| 15 | 68.3 | 2.05 | A | Raman and infrared | 11.5 | Po 50%, Sm 49% |
| 16 | 70.6 | 2.12 | A | Raman and infrared | 12.7 | Sm 50%, Po 46% |
| 17 | 73.4 | 2.20 | A | Raman and infrared | 10.6 | Po 53%, Sm 45% |
| 18 | 75.0 | 2.25 | A | Raman and infrared | 9.9 | Sm 65%, Po 32% |
| 19 | 75.8 | 2.27 | A | Raman and infrared | 8.9 | Sm 52%, Po 45% |
| 20 | 76.8 | 2.30 | A | Raman and infrared | 12.3 | Sm 49%, Po 46% |
| 21 | 78.2 | 2.35 | A | Raman and infrared | 13.5 | Sm 67%, Po 32% |
| 22 | 80.6 | 2.42 | A | Raman and infrared | 8.3 | Po 71%, Sm 26% |
| 23 | 83.9 | 2.52 | A | Raman and infrared | 9.6 | Po 50%, Sm 43% |
| 24 | 85.8 | 2.57 | A | Raman and infrared | 14.3 | Sm 56%, Po 42% |
| 25 | 87.1 | 2.61 | A | Raman and infrared | 12.0 | Sm 58%, Po 40% |
| 26 | 88.7 | 2.66 | A | Raman and infrared | 8.7 | Sm 52%, Po 46% |
| 27 | 90.2 | 2.71 | A | Raman and infrared | 11.8 | Sm 50%, Po 46% |
| 28 | 93.6 | 2.81 | A | Raman and infrared | 15.7 | Sm 52%, Po 45% |
| 29 | 94.1 | 2.82 | A | Raman and infrared | 7.4 | Sm 51%, Po 46% |
| 30 | 95.6 | 2.86 | A | Raman and infrared | 12.9 | Sm 52%, Po 45% |
| 31 | 99.2 | 2.97 | A | Raman and infrared | 9.8 | Sm 66%, Po 31% |
| 32 | 99.8 | 2.99 | A | Raman and infrared | 9.5 | Sm 64%, Po 33% |
| 33 | 100.3 | 3.01 | A | Raman and infrared | 15.3 | Sm 49%, Po 48% |
| 34 | 103.0 | 3.09 | A | Raman and infrared | 12.9 | Sm 55%, Po 42% |
| 35 | 104.9 | 3.14 | A | Raman and infrared | 11.8 | Sm 55%, Po 42% |
| 36 | 105.3 | 3.16 | A | Raman and infrared | 5.9 | Sm 62%, Po 29% |
| 37 | 107.7 | 3.23 | A | Raman and infrared | 10.8 | Sm 64%, Po 31% |
| 38 | 111.0 | 3.33 | A | Raman and infrared | 11.9 | Sm 47%, Po 44% |
| 39 | 112.6 | 3.38 | A | Raman and infrared | 10.9 | Sm 65%, Po 31% |
| 40 | 114.9 | 3.45 | A | Raman and infrared | 13.2 | Sm 60%, Po 25% |
| 41 | 117.8 | 3.53 | A | Raman and infrared | 12.7 | Sm 65%, Po 32% |
| 42 | 120.8 | 3.62 | A | Raman and infrared | 12.4 | Sm 59%, Po 38% |
| 43 | 123.0 | 3.69 | A | Raman and infrared | 13.2 | Sm 70%, Po 23% |
| 44 | 126.3 | 3.79 | A | Raman and infrared | 10.8 | Sm 78%, Po 18% |
| 45 | 127.1 | 3.81 | A | Raman and infrared | 11.6 | Sm 70% |
| 46 | 127.4 | 3.82 | A | Raman and infrared | 12.3 | Sm 75% |
| 47 | 129.9 | 3.89 | A | Raman and infrared | 8.8 | Sm 70%, Po 20% |
| 48 | 132.5 | 3.97 | A | Raman and infrared | 9.4 | Sm 63%, Po 18%, Ca 16% |
| 49 | 134.1 | 4.02 | A | Raman and infrared | 9.4 | Sm 73%, Po 23% |
| 50 | 136.6 | 4.09 | A | Raman and infrared | 7.2 | Sm 59%, Ca 30% |
| 51 | 140.8 | 4.22 | A | Raman and infrared | 8.5 | Sm 73%, Po 16% |
| 52 | 143.8 | 4.31 | A | Raman and infrared | 8.6 | Sm 74%, Po 16% |
| 53 | 149.2 | 4.47 | A | Raman and infrared | 7.7 | Sm 37%, P 28%, Ca 27% |
| 54 | 161.2 | 4.83 | A | Raman and infrared | 2.7 | Ca 86% |
| 55 | 171.7 | 5.15 | A | Raman and infrared | 3.4 | Ca 59%, P 31% |
| 56 | 180.2 | 5.40 | A | Raman and infrared | 3.0 | Ca 74% |
| 57 | 187.5 | 5.62 | A | Raman and infrared | 1.8 | Ca 83% |
| 58 | 194.6 | 5.84 | A | Raman and infrared | 2.8 | Ca 57%, P 37% |
| 59 | 196.1 | 5.88 | A | Raman and infrared | 1.7 | P 94%; stretches Sm–P |
| 60 | 202.5 | 6.07 | A | Raman and infrared | 3.3 | P 89%; stretches Sm–P |
| 61 | 217.0 | 6.51 | A | Raman and infrared | 3.8 | P 94%; stretches Sm–P |
| 62 | 222.3 | 6.66 | A | Raman and infrared | 2.9 | P 90%; stretches Sm–P |
| 63 | 224.8 | 6.74 | A | Raman and infrared | 4.3 | P 88%; stretches Sm–P |
| 64 | 229.2 | 6.87 | A | Raman and infrared | 5.2 | P 88%; stretches Sm–P |
| 65 | 235.9 | 7.07 | A | Raman and infrared | 4.9 | P 92%; stretches Sm–P |
| 66 | 239.3 | 7.17 | A | Raman and infrared | 3.6 | P 93%; stretches Sm–P |
| 67 | 245.1 | 7.35 | A | Raman and infrared | 5.6 | P 90%; stretches Sm–P |
| 68 | 249.4 | 7.48 | A | Raman and infrared | 4.6 | P 91%; stretches Sm–P |
| 69 | 250.6 | 7.51 | A | Raman and infrared | 4.5 | P 94%; stretches Sm–P |
| 70 | 253.8 | 7.61 | A | Raman and infrared | 4.6 | P 93%; stretches Sm–P |
| 71 | 258.2 | 7.74 | A | Raman and infrared | 3.0 | P 93%; stretches Sm–P |
| 72 | 262.2 | 7.86 | A | Raman and infrared | 5.8 | P 90%; stretches Sm–P |
| 73 | 267.6 | 8.02 | A | Raman and infrared | 4.4 | P 93%; stretches Sm–P |
| 74 | 271.4 | 8.14 | A | Raman and infrared | 3.3 | P 93%; stretches Sm–P |
| 75 | 287.9 | 8.63 | A | Raman and infrared | 3.3 | P 96%; stretches Sm–P |

The eigenvectors of the lowest and highest modes follow, weighted by mass and of unit length, with one partner of any degenerate set:

| Atom | 30 cm⁻¹ (A) | 42 cm⁻¹ (A) | 46 cm⁻¹ (A) | 271 cm⁻¹ (A) | 288 cm⁻¹ (A) |
| --- | --- | --- | --- | --- | --- |
| P1 | 0.004 -0.001 0.031 | 0.045 -0.054 -0.024 | 0.033 0.049 0.028 | -0.049 -0.354 0.478 | -0.185 0.117 -0.290 |
| P2 | -0.010 -0.018 0.010 | -0.015 0.012 0.017 | -0.005 0.006 -0.007 | -0.239 0.195 -0.558 | -0.604 -0.260 -0.220 |
| P3 | -0.010 -0.024 0.014 | -0.051 0.065 0.008 | -0.009 -0.038 -0.006 | 0.022 -0.286 -0.146 | 0.069 0.101 0.061 |
| P4 | 0.004 -0.005 0.028 | 0.014 0.003 0.004 | 0.037 0.020 0.004 | -0.068 0.035 0.044 | 0.019 0.014 0.064 |
| P5 | 0.000 -0.014 0.027 | 0.020 -0.014 -0.002 | 0.024 0.021 0.014 | 0.102 0.027 -0.061 | 0.335 -0.175 -0.216 |
| P6 | -0.007 -0.018 0.021 | -0.036 0.054 -0.007 | 0.019 -0.022 0.001 | 0.040 0.062 -0.196 | -0.149 0.169 0.283 |
| Ca1 | -0.008 -0.030 0.035 | -0.018 0.046 -0.018 | 0.008 -0.039 0.037 | 0.027 0.060 0.035 | 0.020 -0.010 0.035 |
| Ca2 | 0.000 -0.025 0.026 | -0.017 0.011 -0.009 | 0.036 -0.015 0.007 | -0.017 0.064 0.049 | -0.024 0.011 0.036 |
| Sm1 | -0.004 -0.009 0.059 | -0.060 0.090 -0.040 | 0.086 0.031 0.027 | -0.010 -0.018 0.009 | 0.016 0.008 -0.065 |
| Sm2 | -0.009 0.055 0.117 | 0.208 -0.185 -0.018 | 0.146 0.139 0.068 | 0.053 0.051 -0.124 | -0.017 -0.027 0.039 |
| Sm3 | -0.100 -0.079 -0.009 | -0.241 0.123 0.049 | -0.193 -0.114 -0.196 | -0.029 0.024 0.078 | 0.028 0.009 -0.014 |
| Sm4 | 0.012 -0.011 0.058 | 0.096 -0.117 -0.068 | 0.121 0.156 0.024 | -0.040 0.008 -0.060 | 0.041 0.004 0.057 |
| Sm5 | -0.023 -0.061 0.053 | -0.064 0.076 0.033 | 0.037 -0.079 -0.001 | 0.040 -0.014 0.092 | 0.065 0.018 0.047 |
| Sm6 | 0.004 -0.026 0.073 | 0.124 -0.144 0.001 | 0.048 0.133 0.046 | -0.025 -0.001 0.016 | 0.020 0.008 0.014 |
| Sm7 | -0.022 -0.029 0.043 | 0.090 -0.064 0.071 | 0.020 0.042 -0.058 | -0.004 -0.014 -0.036 | 0.003 0.003 -0.016 |
| Sm8 | -0.025 -0.021 0.022 | 0.064 -0.044 -0.001 | 0.010 0.102 -0.081 | 0.034 -0.017 0.038 | 0.037 0.070 0.072 |
| Sm9 | -0.010 -0.053 0.044 | -0.140 0.201 0.020 | 0.067 -0.096 0.022 | 0.008 0.006 0.017 | -0.015 -0.022 -0.030 |
| Sm10 | -0.023 -0.024 0.022 | -0.100 0.146 -0.014 | 0.017 -0.017 -0.078 | 0.020 0.022 0.029 | 0.002 -0.044 -0.040 |
| Po1 | 0.003 -0.045 -0.013 | -0.111 0.222 0.149 | -0.001 -0.090 -0.045 | 0.006 0.001 0.006 | -0.001 0.001 0.005 |
| Po2 | -0.030 0.117 0.097 | 0.124 -0.283 -0.130 | 0.079 0.074 0.111 | 0.009 -0.004 0.016 | 0.007 0.004 0.002 |
| Po3 | -0.136 -0.062 -0.041 | -0.234 0.081 -0.029 | -0.269 -0.121 -0.229 | 0.002 -0.005 0.013 | -0.005 -0.016 0.016 |
| Po4 | 0.342 0.404 -0.700 | 0.190 -0.222 0.006 | -0.201 -0.057 0.318 | 0.007 0.030 0.019 | 0.014 -0.004 0.005 |
| Po5 | -0.035 -0.082 0.097 | -0.130 0.257 -0.019 | -0.025 -0.215 0.207 | -0.002 0.012 0.002 | 0.022 -0.001 0.012 |
| Po6 | 0.109 0.019 0.124 | 0.237 -0.129 0.105 | 0.208 0.180 0.119 | 0.003 0.003 0.012 | 0.004 0.010 -0.001 |
| Po7 | -0.156 -0.091 -0.129 | -0.223 0.058 -0.104 | -0.254 -0.148 -0.343 | 0.008 -0.005 -0.012 | 0.016 -0.004 -0.008 |
| Po8 | 0.083 0.012 0.078 | 0.192 -0.104 0.009 | 0.100 0.136 0.021 | -0.004 -0.004 0.027 | -0.009 0.000 0.007 |

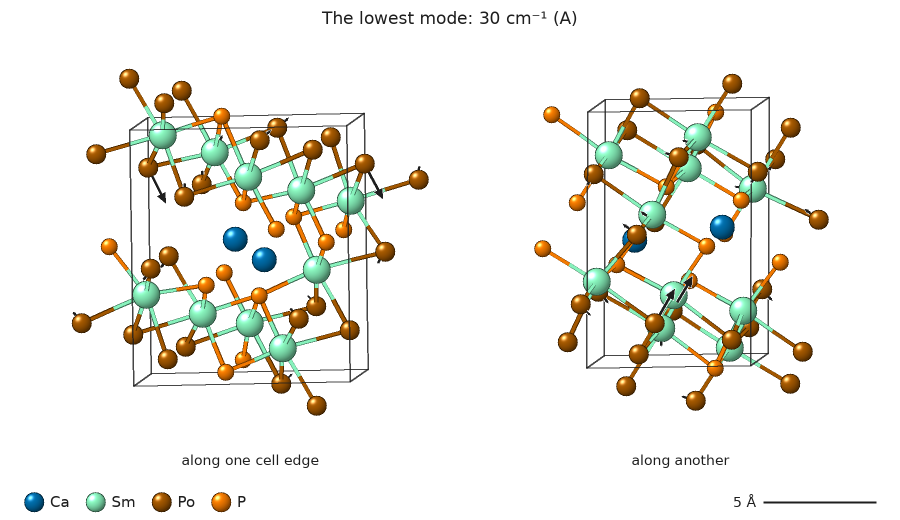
The lowest mode of polymorph S192 of CaSm5Po4P3, at 30 cm⁻¹ (A). Its kinetic energy and motion: Po 93%. The arrows give the atoms' displacements, much enlarged and seen along two edges of the cell. Those under 15% of the largest are left out.

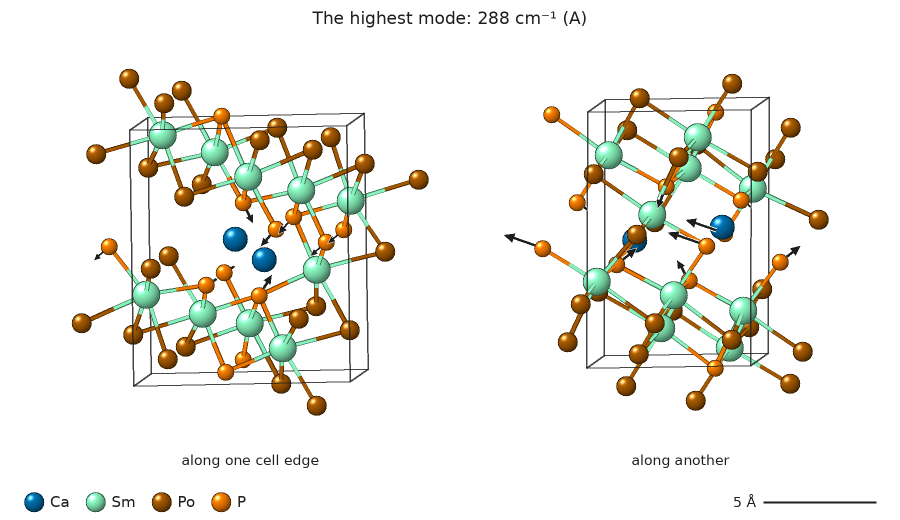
The highest mode of polymorph S192 of CaSm5Po4P3, at 288 cm⁻¹ (A). Its kinetic energy and motion: P 96%; stretches Sm–P. The arrows give the atoms' displacements, much enlarged and seen along two edges of the cell. Those under 15% of the largest are left out.

### Convergence and error bars

To test the settings, a mode was frozen in, by 0.03 Å for the atom that moves most, in both senses. The table has its normal coordinate Q in Å √amu, and the returned forces projected on it, in eV/(Å √amu). The frequency is 521.47 times the root of (F₋ − F₊)/2Q.

| Mode | k-mesh | Cutoff (eV) | Q | F₊ | F₋ | cm⁻¹ |
| --- | --- | --- | --- | --- | --- | --- |
| 30 cm⁻¹ (A) | 5×4×3 | 500 | 0.49449 | -0.001667 | 0.001696 | 30.41 |
| 30 cm⁻¹ (A) | 8×6×5 | 500 | 0.49449 | -0.001655 | 0.001711 | 30.42 |
| 30 cm⁻¹ (A) | 5×4×3 | 650 | 0.49449 | -0.001657 | 0.001711 | 30.43 |
| 288 cm⁻¹ (A) | 5×4×3 | 500 | 0.24072 | -0.073199 | 0.073684 | 288.04 |
| 288 cm⁻¹ (A) | 8×6×5 | 500 | 0.24072 | -0.073175 | 0.073714 | 288.04 |
| 288 cm⁻¹ (A) | 5×4×3 | 650 | 0.24072 | -0.073227 | 0.073599 | 287.98 |

So the mode at 30 cm⁻¹ (A) moves by 0.02 for the finer mesh, 0.03 for the higher cutoff, 0.02 for freezing the mode in place of single atoms and 0.02 for the noise in the force constants, which add in quadrature to ±0.1 cm⁻¹.

So the mode at 288 cm⁻¹ (A) moves by 0.01 for the finer mesh, 0.06 for the higher cutoff, 0.09 for freezing the mode in place of single atoms and 0.02 for the noise in the force constants, which add in quadrature to ±0.2 cm⁻¹.

The error bars are numerical, and rounded up. They leave out the functional's own error, which is usually the larger, and all effects of temperature.

### Against the learned potential

The search for structures calculated the same modes in its learned interatomic potential, PET-MAD (pet-mad-s v1.6.0), an open potential that learned r²SCAN, and returned the frequencies in the last column.

| Place | DFT (cm⁻¹) | Potential (cm⁻¹) |
| --- | --- | --- |
| 1 | 30 | 33 |
| 2 | 42 | 37 |
| 3 | 46 | 41 |
| 4 | 49 | 45 |
| 5 | 51 | 47 |
| 6 | 52 | 49 |
| 7 | 56 | 52 |
| 8 | 57 | 53 |
| 9 | 58 | 56 |
| 10 | 60 | 56 |
| 11 | 62 | 58 |
| 12 | 62 | 60 |
| 13 | 65 | 63 |
| 14 | 67 | 64 |
| 15 | 68 | 67 |
| 16 | 71 | 68 |
| 17 | 73 | 69 |
| 18 | 75 | 70 |
| 19 | 76 | 73 |
| 20 | 77 | 74 |
| 21 | 78 | 75 |
| 22 | 81 | 77 |
| 23 | 84 | 78 |
| 24 | 86 | 81 |
| 25 | 87 | 82 |
| 26 | 89 | 83 |
| 27 | 90 | 86 |
| 28 | 94 | 88 |
| 29 | 94 | 89 |
| 30 | 96 | 92 |
| 31 | 99 | 94 |
| 32 | 100 | 95 |
| 33 | 100 | 96 |
| 34 | 103 | 97 |
| 35 | 105 | 101 |
| 36 | 105 | 104 |
| 37 | 108 | 104 |
| 38 | 111 | 106 |
| 39 | 113 | 106 |
| 40 | 115 | 108 |
| 41 | 118 | 110 |
| 42 | 121 | 112 |
| 43 | 123 | 116 |
| 44 | 126 | 119 |
| 45 | 127 | 121 |
| 46 | 127 | 123 |
| 47 | 130 | 125 |
| 48 | 133 | 127 |
| 49 | 134 | 127 |
| 50 | 137 | 131 |
| 51 | 141 | 132 |
| 52 | 144 | 135 |
| 53 | 149 | 148 |
| 54 | 161 | 152 |
| 55 | 172 | 170 |
| 56 | 180 | 175 |
| 57 | 187 | 179 |
| 58 | 195 | 185 |
| 59 | 196 | 193 |
| 60 | 203 | 195 |
| 61 | 217 | 201 |
| 62 | 222 | 205 |
| 63 | 225 | 211 |
| 64 | 229 | 213 |
| 65 | 236 | 215 |
| 66 | 239 | 226 |
| 67 | 245 | 235 |
| 68 | 249 | 237 |
| 69 | 251 | 239 |
| 70 | 254 | 243 |
| 71 | 258 | 247 |
| 72 | 262 | 248 |
| 73 | 268 | 254 |
| 74 | 271 | 265 |
| 75 | 288 | 282 |

Paired in order of frequency, the learned potential's 75 optical modes differ from DFT's by 8 cm⁻¹ in root mean square, and by 20 at most. Above 100 cm⁻¹ the potential is 4.7% lower at the median. Its lowest is 33 cm⁻¹ and its highest 282. Each method is on its own relaxed cell.

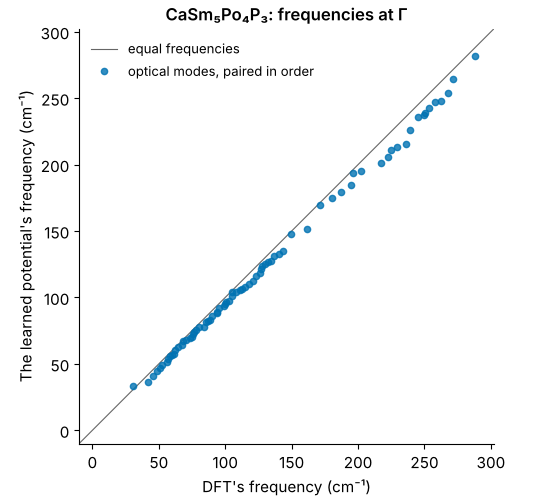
The optical frequencies at Γ of polymorph S192 of CaSm5Po4P3, in the learned potential against DFT, paired in order of frequency and not by symmetry. An imaginary frequency is drawn as negative.

```
Our DFT code, r²SCAN+rVV10, a relaxation of the cell and the atoms: 26 atoms (P1 at rest), 5×4×3 k-points, 500 eV, 74 s on one NVIDIA H100 GPU
Our DFT code, r²SCAN+rVV10, the forces and stress at rest: 26 atoms (P1 at rest), 5×4×3 k-points, 500 eV, 11 s on one NVIDIA H100 GPU
Our DFT code, r²SCAN+rVV10, the forces of a displaced cell: 26 atoms (P1 at rest), 5×4×3 k-points, 500 eV, 9 s (median of 156 runs) on one NVIDIA H100 GPU
Our DFT code, r²SCAN+rVV10, the forces of a frozen mode: 26 atoms (P1 at rest), 5×4×3 k-points, 500 eV, 9 s (median of 4 runs) on one NVIDIA H100 GPU
Our DFT code, r²SCAN+rVV10, the forces of a frozen mode: 26 atoms (P1 at rest), 8×6×5 k-points, 500 eV, 24 s (median of 4 runs) on one NVIDIA H100 GPU
Our DFT code, r²SCAN+rVV10, the forces of a frozen mode: 26 atoms (P1 at rest), 5×4×3 k-points, 650 eV, 12 s (median of 4 runs) on one NVIDIA H100 GPU
```

### Limits

Only Γ was calculated, so these modes say nothing of distortions that enlarge the cell. They are harmonic, at 0 K.

## Molecular dynamics of CaSm5Po4P3, polymorph S192

Classical molecular dynamics in the open learned potential PET-MAD (pet-mad-s v1.6.0), which learned r²SCAN, by velocity Verlet with stochastic rescaling of the velocities and of the cell, which sample the constant-temperature, constant-pressure ensemble. It asks whether the structure survives heat, where it melts, and how its atoms move. The nuclei are classical, which overstates the heat capacity and the expansion of light or stiffly bound atoms near room temperature, and understates their motion. The potential has no explicit electrons. The runs last tens of picoseconds in small boxes, so surviving them shows that nothing happens quickly, and says nothing of slow decomposition. PET-MAD has no spin–orbit coupling, and no bar covers that. The atomic mass is taken as 209 for Po, and the heat and damage of radioactive decay are left out.

### The box

Relaxed again in the learned potential PET-MAD, the cell has 26 atoms, with a = 7.212, b = 9.482 and c = 11.154 Å, α = 89.9°, β = 89.8° and γ = 75.2°. Its volume is 28.367 Å³ per atom, 8.8% less than in r²SCAN+rVV10. This is the smallest cell with its shortest edges, and all directions below refer to it.

| Atom | Element | x | y | z |
| --- | --- | --- | --- | --- |
| 1 | P | 0.5620 | 0.5150 | 0.3061 |
| 2 | P | 0.7179 | 0.1250 | 0.4670 |
| 3 | P | 0.8766 | 0.6687 | 0.6246 |
| 4 | P | 0.7280 | 0.5942 | 0.9643 |
| 5 | P | 0.1392 | 0.3233 | 0.3867 |
| 6 | P | 0.4263 | 0.4608 | 0.6831 |
| 7 | Ca | 0.7755 | 0.4181 | 0.5214 |
| 8 | Ca | 0.2230 | 0.5914 | 0.4701 |
| 9 | Sm | 0.6357 | 0.3440 | 0.8860 |
| 10 | Sm | 0.3951 | 0.6638 | 0.1093 |
| 11 | Sm | 0.8978 | 0.9458 | 0.6516 |
| 12 | Sm | 0.8932 | 0.4649 | 0.1828 |
| 13 | Sm | 0.3688 | 0.1988 | 0.5854 |
| 14 | Sm | 0.4994 | 0.2541 | 0.2715 |
| 15 | Sm | 0.7708 | 0.8635 | 0.0274 |
| 16 | Sm | 0.0590 | 0.0640 | 0.3379 |
| 17 | Sm | 0.0713 | 0.5287 | 0.8115 |
| 18 | Sm | 0.5436 | 0.7226 | 0.7518 |
| 19 | Po | 0.1490 | 0.8207 | 0.8869 |
| 20 | Po | 0.2760 | 0.3833 | 0.0409 |
| 21 | Po | 0.5559 | 0.0450 | 0.8184 |
| 22 | Po | 0.4172 | 0.9703 | 0.1814 |
| 23 | Po | 0.0016 | 0.2343 | 0.7392 |
| 24 | Po | 0.0028 | 0.7560 | 0.2532 |
| 25 | Po | 0.3064 | 0.8929 | 0.5383 |
| 26 | Po | 0.8502 | 0.1635 | 0.1006 |

It was repeated 2×2×1 times, which gives 104 atoms and a box 11.2 Å wide at its narrowest. The time step was 3 fs, set by the lightest atom.

### Heating until it flows

Three independent runs began at 100 K and were heated at 20 K/ps at zero pressure, with the cell free to change size and shape. The first run's table has every element. Each row is a mean over 2 ps. An element's order is the projection of its 20 strongest Bragg amplitudes on those of the crystal at rest, Re Σ F(hkl) F₀(hkl)* / Σ |F₀(hkl)|². Vibration lowers it gently, and melting takes it to 0. Its move is the mean squared shift, in Å², of its atoms' mean positions since two rows before. The order counts as lost from where its mean over the atoms stays under 0.25, which sliding layers or turning groups can bring about too. The box flows from where every element's move stays over 1.5 Å².

| T (K) | Enthalpy (meV/atom) | V (Å³/atom) | P order | Ca order | Sm order | Po order | Mean order | P move | Ca move | Sm move | Po move |
| --- | --- | --- | --- | --- | --- | --- | --- | --- | --- | --- | --- |
| 120 | 0.0 | 28.519 | 0.99 | 0.99 | 0.99 | 0.99 | 0.99 | 0.00 | 0.00 | 0.00 | 0.00 |
| 160 | 8.0 | 28.523 | 0.99 | 0.99 | 0.99 | 0.98 | 0.99 | 0.00 | 0.00 | 0.00 | 0.00 |
| 199 | 20.4 | 28.660 | 0.98 | 0.99 | 0.98 | 0.98 | 0.98 | 0.00 | 0.00 | 0.00 | 0.00 |
| 239 | 28.1 | 28.526 | 0.98 | 0.99 | 0.98 | 0.97 | 0.98 | 0.00 | 0.00 | 0.00 | 0.00 |
| 279 | 40.2 | 28.636 | 0.97 | 0.99 | 0.97 | 0.97 | 0.97 | 0.00 | 0.00 | 0.00 | 0.00 |
| 319 | 53.0 | 28.496 | 0.97 | 0.98 | 0.97 | 0.97 | 0.97 | 0.00 | 0.00 | 0.00 | 0.00 |
| 358 | 60.5 | 28.806 | 0.97 | 0.98 | 0.97 | 0.96 | 0.97 | 0.00 | 0.00 | 0.00 | 0.00 |
| 398 | 76.5 | 28.808 | 0.95 | 0.98 | 0.96 | 0.96 | 0.96 | 0.00 | 0.00 | 0.00 | 0.00 |
| 438 | 83.4 | 28.695 | 0.96 | 0.98 | 0.96 | 0.95 | 0.96 | 0.00 | 0.00 | 0.00 | 0.00 |
| 478 | 93.2 | 28.945 | 0.95 | 0.98 | 0.95 | 0.95 | 0.95 | 0.00 | 0.00 | 0.00 | 0.00 |
| 518 | 106.8 | 28.876 | 0.94 | 0.97 | 0.94 | 0.94 | 0.94 | 0.00 | 0.00 | 0.00 | 0.00 |
| 557 | 105.0 | 28.924 | 0.93 | 0.98 | 0.94 | 0.94 | 0.94 | 0.00 | 0.00 | 0.00 | 0.00 |
| 597 | 124.1 | 28.957 | 0.94 | 0.97 | 0.93 | 0.93 | 0.94 | 0.00 | 0.00 | 0.00 | 0.00 |
| 637 | 136.8 | 28.974 | 0.93 | 0.97 | 0.92 | 0.92 | 0.93 | 0.00 | 0.00 | 0.00 | 0.00 |
| 677 | 146.8 | 29.171 | 0.92 | 0.97 | 0.91 | 0.92 | 0.92 | 0.00 | 0.00 | 0.00 | 0.00 |
| 716 | 156.0 | 29.052 | 0.92 | 0.96 | 0.91 | 0.90 | 0.91 | 0.00 | 0.00 | 0.00 | 0.00 |
| 756 | 172.2 | 29.040 | 0.91 | 0.97 | 0.89 | 0.88 | 0.90 | 0.00 | 0.00 | 0.00 | 0.00 |
| 796 | 185.4 | 29.285 | 0.92 | 0.96 | 0.88 | 0.88 | 0.90 | 0.00 | 0.00 | 0.01 | 0.00 |
| 836 | 178.3 | 29.187 | 0.91 | 0.96 | 0.89 | 0.89 | 0.90 | 0.00 | 0.00 | 0.01 | 0.01 |
| 876 | 203.3 | 29.404 | 0.91 | 0.96 | 0.89 | 0.89 | 0.90 | 0.00 | 0.00 | 0.01 | 0.00 |
| 915 | 230.2 | 29.739 | 0.90 | 0.94 | 0.87 | 0.87 | 0.88 | 0.00 | 0.00 | 0.01 | 0.01 |
| 955 | 215.4 | 29.751 | 0.88 | 0.94 | 0.87 | 0.88 | 0.88 | 0.01 | 0.01 | 0.01 | 0.01 |
| 995 | 222.3 | 29.294 | 0.89 | 0.95 | 0.86 | 0.87 | 0.88 | 0.01 | 0.00 | 0.01 | 0.01 |
| 1035 | 248.3 | 29.391 | 0.89 | 0.95 | 0.85 | 0.86 | 0.87 | 0.01 | 0.01 | 0.01 | 0.01 |
| 1074 | 269.9 | 29.484 | 0.88 | 0.94 | 0.85 | 0.86 | 0.87 | 0.01 | 0.00 | 0.01 | 0.01 |
| 1114 | 297.1 | 29.950 | 0.86 | 0.94 | 0.83 | 0.85 | 0.85 | 0.01 | 0.00 | 0.01 | 0.01 |
| 1154 | 284.1 | 29.791 | 0.87 | 0.93 | 0.84 | 0.86 | 0.86 | 0.01 | 0.00 | 0.01 | 0.01 |
| 1194 | 292.8 | 29.815 | 0.85 | 0.94 | 0.83 | 0.83 | 0.84 | 0.01 | 0.01 | 0.02 | 0.01 |
| 1234 | 302.4 | 30.119 | 0.87 | 0.94 | 0.84 | 0.84 | 0.86 | 0.01 | 0.01 | 0.02 | 0.01 |
| 1273 | 319.7 | 30.016 | 0.84 | 0.93 | 0.82 | 0.82 | 0.83 | 0.01 | 0.01 | 0.03 | 0.02 |
| 1313 | 315.9 | 29.768 | 0.84 | 0.93 | 0.83 | 0.84 | 0.84 | 0.01 | 0.01 | 0.02 | 0.01 |
| 1353 | 327.9 | 30.036 | 0.84 | 0.93 | 0.84 | 0.84 | 0.85 | 0.01 | 0.00 | 0.03 | 0.01 |
| 1393 | 346.5 | 30.206 | 0.83 | 0.93 | 0.80 | 0.83 | 0.83 | 0.01 | 0.00 | 0.02 | 0.01 |
| 1433 | 365.3 | 30.240 | 0.82 | 0.92 | 0.74 | 0.77 | 0.78 | 0.02 | 0.01 | 0.03 | 0.02 |
| 1472 | 384.3 | 30.326 | 0.80 | 0.91 | 0.76 | 0.80 | 0.79 | 0.02 | 0.02 | 0.04 | 0.02 |
| 1512 | 380.4 | 29.912 | 0.81 | 0.89 | 0.81 | 0.82 | 0.82 | 0.02 | 0.01 | 0.03 | 0.02 |
| 1552 | 410.1 | 30.459 | 0.80 | 0.88 | 0.79 | 0.81 | 0.80 | 0.01 | 0.01 | 0.03 | 0.02 |
| 1592 | 441.5 | 30.486 | 0.79 | 0.88 | 0.76 | 0.77 | 0.78 | 0.01 | 0.01 | 0.02 | 0.01 |
| 1631 | 428.7 | 30.383 | 0.81 | 0.90 | 0.76 | 0.78 | 0.79 | 0.01 | 0.02 | 0.03 | 0.02 |
| 1671 | 431.1 | 30.644 | 0.79 | 0.88 | 0.76 | 0.76 | 0.78 | 0.02 | 0.02 | 0.08 | 0.02 |
| 1711 | 453.5 | 30.764 | 0.76 | 0.87 | 0.72 | 0.75 | 0.75 | 0.02 | 0.02 | 0.04 | 0.02 |
| 1751 | 462.7 | 30.490 | 0.78 | 0.88 | 0.73 | 0.76 | 0.77 | 0.02 | 0.01 | 0.08 | 0.03 |
| 1791 | 464.7 | 30.660 | 0.79 | 0.89 | 0.72 | 0.75 | 0.76 | 0.02 | 0.03 | 0.05 | 0.03 |
| 1830 | 489.1 | 30.396 | 0.72 | 0.82 | 0.71 | 0.74 | 0.73 | 0.03 | 0.16 | 0.46 | 0.03 |
| 1870 | 488.7 | 30.751 | 0.75 | 0.76 | 0.73 | 0.77 | 0.75 | 0.02 | 1.82 | 0.93 | 0.03 |
| 1910 | 536.5 | 30.965 | 0.71 | 0.74 | 0.66 | 0.71 | 0.69 | 0.04 | 1.22 | 0.30 | 0.03 |
| 1950 | 514.0 | 30.943 | 0.74 | 0.76 | 0.68 | 0.74 | 0.72 | 0.02 | 0.02 | 0.10 | 0.03 |
| 1989 | 577.5 | 31.183 | 0.68 | 0.72 | 0.59 | 0.67 | 0.65 | 0.05 | 0.04 | 0.59 | 0.05 |
| 2029 | 611.7 | 31.571 | 0.69 | 0.73 | 0.58 | 0.63 | 0.63 | 0.06 | 0.04 | 1.31 | 0.06 |
| 2069 | 636.8 | 31.298 | 0.65 | 0.67 | 0.58 | 0.62 | 0.61 | 0.07 | 0.08 | 0.53 | 0.09 |
| 2109 | 607.8 | 31.286 | 0.67 | 0.69 | 0.64 | 0.66 | 0.66 | 0.06 | 0.06 | 0.99 | 0.07 |
| 2149 | 614.3 | 31.602 | 0.59 | 0.67 | 0.56 | 0.60 | 0.59 | 0.09 | 0.11 | 0.68 | 0.09 |
| 2188 | 610.0 | 30.964 | 0.68 | 0.71 | 0.60 | 0.67 | 0.65 | 0.06 | 0.05 | 0.19 | 0.05 |
| 2228 | 612.7 | 31.726 | 0.69 | 0.72 | 0.62 | 0.67 | 0.66 | 0.08 | 0.07 | 0.26 | 0.10 |
| 2268 | 720.3 | 32.100 | 0.56 | 0.67 | 0.51 | 0.57 | 0.55 | 0.22 | 0.14 | 0.52 | 0.19 |
| 2308 | 761.6 | 32.283 | 0.28 | 0.53 | 0.26 | 0.26 | 0.29 | 1.50 | 0.59 | 4.16 | 1.28 |
| 2347 | 862.8 | 33.442 | 0.10 | 0.09 | 0.09 | 0.10 | 0.09 | 6.05 | 7.63 | 7.71 | 3.57 |
| 2387 | 902.8 | 33.279 | 0.01 | 0.05 | -0.01 | 0.02 | 0.01 | 8.91 | 11.28 | 9.87 | 6.47 |
| 2427 | 898.5 | 32.586 | 0.01 | 0.00 | 0.02 | -0.01 | 0.00 | 8.41 | 16.85 | 14.40 | 6.11 |
| 2467 | 941.5 | 33.105 | 0.00 | -0.04 | 0.01 | -0.01 | 0.00 | 12.40 | 26.70 | 14.63 | 10.61 |
| 2507 | 968.5 | 34.178 | 0.00 | 0.00 | -0.01 | 0.00 | 0.00 | 14.40 | 24.17 | 18.83 | 16.75 |

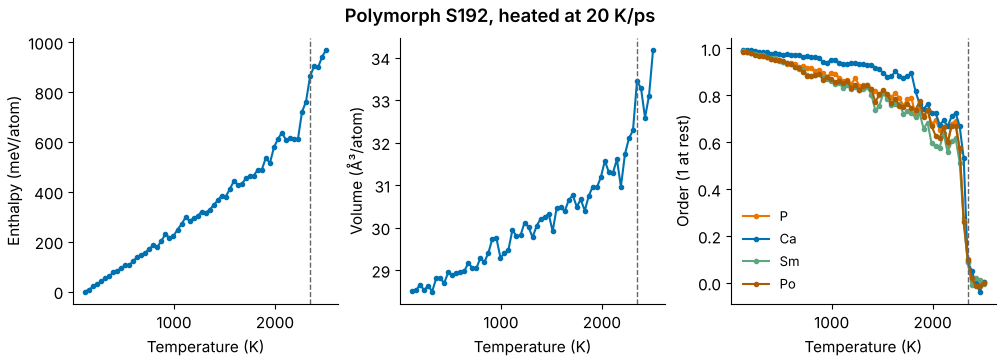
The enthalpy (from the first point), volume and each element's order as polymorph S192 is heated at 20 K/ps in the learned potential PET-MAD. The dashed line, at 2347 K, is where the order's mean over the atoms falls under 0.25 for good.

Heated at 20 K/ps, the crystal lost its order at about 2347 K and flowed from there. A perfect crystal with no surface superheats at this rate, so it would melt below where it flowed.

Another run, with the order's mean over the atoms, and the least move among the elements:

| T (K) | Enthalpy (meV/atom) | V (Å³/atom) | Mean order | Move |
| --- | --- | --- | --- | --- |
| 120 | 0.0 | 28.468 | 0.99 | 0.00 |
| 160 | 9.4 | 28.450 | 0.98 | 0.00 |
| 199 | 20.5 | 28.537 | 0.98 | 0.00 |
| 239 | 31.3 | 28.637 | 0.98 | 0.00 |
| 279 | 42.2 | 28.691 | 0.97 | 0.00 |
| 319 | 55.1 | 28.560 | 0.97 | 0.00 |
| 358 | 59.1 | 28.691 | 0.96 | 0.00 |
| 398 | 71.5 | 28.926 | 0.96 | 0.00 |
| 438 | 88.5 | 29.035 | 0.95 | 0.00 |
| 478 | 93.4 | 28.745 | 0.95 | 0.00 |
| 518 | 106.1 | 28.786 | 0.94 | 0.00 |
| 557 | 114.3 | 28.764 | 0.94 | 0.00 |
| 597 | 127.2 | 28.842 | 0.93 | 0.00 |
| 637 | 119.7 | 28.913 | 0.93 | 0.00 |
| 677 | 147.1 | 28.993 | 0.92 | 0.00 |
| 716 | 160.8 | 29.115 | 0.92 | 0.00 |
| 756 | 178.8 | 29.164 | 0.91 | 0.00 |
| 796 | 180.2 | 29.195 | 0.90 | 0.00 |
| 836 | 176.5 | 29.247 | 0.91 | 0.00 |
| 876 | 214.2 | 29.103 | 0.89 | 0.00 |
| 915 | 201.4 | 29.436 | 0.89 | 0.00 |
| 955 | 234.7 | 29.464 | 0.88 | 0.00 |
| 995 | 241.0 | 29.354 | 0.88 | 0.00 |
| 1035 | 251.9 | 29.468 | 0.87 | 0.00 |
| 1074 | 252.6 | 29.362 | 0.86 | 0.00 |
| 1114 | 265.6 | 29.757 | 0.86 | 0.00 |
| 1154 | 280.9 | 29.625 | 0.86 | 0.00 |
| 1194 | 282.1 | 29.728 | 0.86 | 0.00 |
| 1234 | 327.7 | 29.870 | 0.84 | 0.01 |
| 1273 | 320.4 | 29.760 | 0.83 | 0.01 |
| 1313 | 344.1 | 30.044 | 0.83 | 0.01 |
| 1353 | 337.0 | 30.215 | 0.84 | 0.01 |
| 1393 | 347.5 | 29.857 | 0.81 | 0.01 |
| 1433 | 361.5 | 29.800 | 0.81 | 0.01 |
| 1472 | 368.5 | 30.041 | 0.80 | 0.01 |
| 1512 | 382.5 | 30.218 | 0.81 | 0.01 |
| 1552 | 399.0 | 30.296 | 0.79 | 0.01 |
| 1592 | 422.2 | 30.397 | 0.79 | 0.01 |
| 1631 | 463.6 | 30.637 | 0.76 | 0.01 |
| 1671 | 441.6 | 30.247 | 0.76 | 0.01 |
| 1711 | 439.2 | 30.605 | 0.77 | 0.02 |
| 1751 | 441.1 | 30.187 | 0.77 | 0.02 |
| 1791 | 493.4 | 30.541 | 0.72 | 0.03 |
| 1830 | 499.7 | 30.960 | 0.74 | 0.03 |
| 1870 | 514.4 | 30.792 | 0.73 | 0.03 |
| 1910 | 523.2 | 30.920 | 0.72 | 0.03 |
| 1950 | 502.3 | 31.358 | 0.74 | 0.02 |
| 1989 | 521.8 | 30.734 | 0.73 | 0.04 |
| 2029 | 537.6 | 30.596 | 0.70 | 0.04 |
| 2069 | 546.4 | 30.781 | 0.69 | 0.04 |
| 2109 | 619.7 | 31.315 | 0.65 | 0.02 |
| 2149 | 600.7 | 31.495 | 0.62 | 0.03 |
| 2188 | 678.7 | 31.432 | 0.51 | 0.10 |
| 2228 | 725.8 | 31.562 | 0.43 | 0.51 |
| 2268 | 826.1 | 33.423 | 0.21 | 1.90 |
| 2308 | 876.5 | 33.061 | 0.04 | 6.11 |
| 2347 | 900.7 | 33.302 | 0.00 | 12.79 |
| 2387 | 968.3 | 33.453 | -0.01 | 8.47 |
| 2427 | 951.4 | 33.423 | 0.02 | 11.25 |
| 2467 | 967.5 | 34.319 | 0.01 | 12.88 |

Another run, with the order's mean over the atoms, and the least move among the elements:

| T (K) | Enthalpy (meV/atom) | V (Å³/atom) | Mean order | Move |
| --- | --- | --- | --- | --- |
| 120 | 0.0 | 28.545 | 0.99 | 0.00 |
| 160 | 8.1 | 28.542 | 0.98 | 0.00 |
| 199 | 20.4 | 28.627 | 0.98 | 0.00 |
| 239 | 29.9 | 28.697 | 0.97 | 0.00 |
| 279 | 35.7 | 28.563 | 0.97 | 0.00 |
| 319 | 50.4 | 28.680 | 0.96 | 0.00 |
| 358 | 61.7 | 28.618 | 0.96 | 0.00 |
| 398 | 68.0 | 28.665 | 0.95 | 0.00 |
| 438 | 89.6 | 28.881 | 0.94 | 0.00 |
| 478 | 93.8 | 28.942 | 0.94 | 0.00 |
| 518 | 110.2 | 29.019 | 0.93 | 0.00 |
| 557 | 112.1 | 29.045 | 0.94 | 0.00 |
| 597 | 120.3 | 29.015 | 0.94 | 0.00 |
| 637 | 124.7 | 28.949 | 0.94 | 0.00 |
| 677 | 137.6 | 29.050 | 0.93 | 0.00 |
| 716 | 151.7 | 29.142 | 0.92 | 0.00 |
| 756 | 163.9 | 29.261 | 0.92 | 0.00 |
| 796 | 185.7 | 29.167 | 0.90 | 0.00 |
| 836 | 188.6 | 29.280 | 0.90 | 0.00 |
| 876 | 201.5 | 29.352 | 0.90 | 0.00 |
| 915 | 207.6 | 29.332 | 0.89 | 0.00 |
| 955 | 220.8 | 29.394 | 0.88 | 0.00 |
| 995 | 230.7 | 29.704 | 0.88 | 0.00 |
| 1035 | 262.3 | 29.362 | 0.86 | 0.01 |
| 1074 | 258.9 | 29.436 | 0.87 | 0.00 |
| 1114 | 254.8 | 29.633 | 0.89 | 0.00 |
| 1154 | 276.6 | 29.438 | 0.86 | 0.01 |
| 1194 | 287.1 | 29.739 | 0.86 | 0.00 |
| 1234 | 313.0 | 29.996 | 0.84 | 0.01 |
| 1273 | 311.3 | 29.664 | 0.84 | 0.00 |
| 1313 | 326.3 | 29.710 | 0.81 | 0.01 |
| 1353 | 329.5 | 29.869 | 0.83 | 0.01 |
| 1393 | 323.1 | 29.705 | 0.81 | 0.01 |
| 1433 | 346.9 | 29.927 | 0.81 | 0.01 |
| 1472 | 375.4 | 30.011 | 0.80 | 0.01 |
| 1512 | 375.1 | 29.999 | 0.80 | 0.02 |
| 1552 | 382.9 | 30.116 | 0.80 | 0.01 |
| 1592 | 430.9 | 30.638 | 0.77 | 0.02 |
| 1631 | 419.5 | 30.145 | 0.78 | 0.01 |
| 1671 | 419.7 | 30.251 | 0.76 | 0.02 |
| 1711 | 445.6 | 30.300 | 0.76 | 0.01 |
| 1751 | 483.9 | 31.051 | 0.73 | 0.02 |
| 1791 | 469.9 | 30.791 | 0.75 | 0.02 |
| 1830 | 489.0 | 30.541 | 0.74 | 0.03 |
| 1870 | 503.5 | 30.918 | 0.68 | 0.01 |
| 1910 | 491.5 | 30.682 | 0.72 | 0.05 |
| 1950 | 513.9 | 30.952 | 0.72 | 0.03 |
| 1989 | 531.5 | 31.180 | 0.68 | 0.02 |
| 2029 | 530.6 | 30.828 | 0.71 | 0.02 |
| 2069 | 603.4 | 31.454 | 0.63 | 0.05 |
| 2109 | 650.2 | 31.697 | 0.55 | 0.09 |
| 2149 | 620.1 | 31.349 | 0.62 | 0.10 |
| 2188 | 557.7 | 30.758 | 0.67 | 0.07 |
| 2228 | 645.0 | 31.194 | 0.57 | 0.10 |
| 2268 | 732.1 | 32.696 | 0.51 | 0.24 |
| 2308 | 833.5 | 32.289 | 0.19 | 1.56 |
| 2347 | 895.6 | 32.979 | 0.03 | 5.08 |
| 2387 | 959.7 | 33.543 | 0.02 | 7.72 |
| 2427 | 1029.5 | 34.708 | 0.03 | 9.98 |
| 2467 | 977.9 | 34.836 | 0.02 | 10.14 |
| 2507 | 963.3 | 33.429 | 0.01 | 12.26 |

Read in the same way, the runs give:

| Run | Order lost (K) | Flows (K) |
| --- | --- | --- |
| 1 | 2347 | 2347 |
| 2 | 2268 | 2268 |
| 3 | 2308 | 2308 |

Over 3 independent heating runs the order was lost at 2308 ± 23 K. That error is the runs' scatter, and leaves out the potential's own. It is the standard error of the mean, or half the step between rows if that is larger.

### The crystal beside its own melt

A second copy of the box was melted, and cooled to 1630 K. That melt and the crystal were each followed there for 4 ps at zero pressure. The enthalpy is from the crystal at rest. Errors are from five blocks, and are doubled, since blocks so short are correlated.

|  | Enthalpy (meV/atom) | V (Å³/atom) |
| --- | --- | --- |
| Crystal | 443.4 ± 11.4 | 30.436 ± 0.178 |
| Melt | 647.6 ± 30.0 | 31.832 ± 0.479 |

So the heat of melting at that temperature is 647.6 − 443.4 = 204 ± 32 meV per atom, and the volume changes by 31.832/30.436 − 1 = 5%. A melt that is thick at that temperature may not have had time to settle, which those errors leave out.

A surface takes away the barrier to melting, so such a melt was stacked on a slab of the crystal 28.4 Å thick, cut across the a axis where that leaves the least dipole. That gave 312 atoms, 44.3 Å long, with two interfaces of 222 Å². Copies settled for 2 ps at each temperature and then ran for 20 ps at zero pressure. Melting takes up heat and freezing gives it out, so the enthalpy shows which side grows. The table has it in meV per atom, from the mean of each run's first three values.

| Time (ps) | 1310 K | 1480 K | 1640 K | 1810 K | 1970 K | 2140 K |
| --- | --- | --- | --- | --- | --- | --- |
| 0.5 | 4.1 | -0.7 | 8.3 | -16.0 | 2.5 | -9.6 |
| 1.5 | 4.5 | -2.0 | -10.3 | -0.6 | 6.5 | -0.2 |
| 2.5 | -8.6 | 2.7 | 2.0 | 16.6 | -9.0 | 9.9 |
| 3.5 | -13.4 | -2.6 | -8.9 | 1.6 | 3.1 | -2.2 |
| 4.5 | -27.3 | -3.5 | -0.4 | 1.4 | -13.7 | 11.5 |
| 5.5 | -22.4 | -35.7 | -15.8 | 21.7 | -23.7 | 35.8 |
| 6.5 | -11.4 | -10.9 | -22.8 | -0.3 | -25.2 | 61.1 |
| 7.5 | -10.4 | -9.7 | -11.3 | 6.1 | -1.6 | 100.7 |
| 8.5 | -9.4 | -22.9 | 4.1 | 20.4 | 16.2 | 96.9 |
| 9.5 | -13.5 | -11.3 | -19.1 | 25.2 | 36.2 | 97.6 |
| 10.5 | -11.6 | -6.6 | -22.2 | 16.5 | 29.4 | 69.4 |
| 11.5 | -7.0 | -17.5 | -23.0 | 14.0 | 56.5 | 58.3 |
| 12.5 | -23.4 | -21.9 | -7.8 | 6.5 | 90.1 | 72.6 |
| 13.5 | -37.9 | -20.9 | 3.7 | 30.4 | 72.8 | 104.7 |
| 14.5 | -24.4 | -7.2 | 17.1 | 38.5 | 55.1 | 103.9 |
| 15.5 | -31.0 | -2.8 | 14.2 | 32.0 | 51.7 | 127.2 |
| 16.5 | -25.7 | -16.8 | -5.5 | 10.4 | 66.8 | 109.9 |
| 17.5 | -17.8 | -25.1 | 23.3 | 27.3 | 36.5 | 80.6 |
| 18.5 | -37.9 | -20.7 | 13.4 | 36.4 | 52.8 | 106.0 |
| 19.5 | -37.6 | -27.9 | -8.1 | 46.5 | 63.3 | 109.7 |

The mean of the last three values, over the heat of melting of 204 meV per atom, is the run's rise, which is about the share of the box that melted between those times. It misses what melted sooner, so it can be small in a hot run whose slab has gone. Its error is from the scatter between successive values, taken 1.6 times since they are correlated. The table also gives the share of each element's atoms in the slab that ended within 1.5 Å of where they began, and the share of the melt's atoms within 0.7 Å of the crystal's lattice, carried on beyond its faces, at the start and at the end. A run melts if its rise is over 6% and over twice its error. If instead no element kept 30% of its places, its slab counts as gone, by melting while it settled, provided that a colder run melted. Otherwise it has only left its places, as sliding would do too. It grows if half the melt ends on the lattice, or if the enthalpy fell by 6% and the share on the lattice rose by 10 points, since a cold melt also gives out heat by relaxing.

| T (K) | Rise (%) | P kept (%) | Ca kept (%) | Sm kept (%) | Po kept (%) | Melt on the lattice (%) | Verdict |
| --- | --- | --- | --- | --- | --- | --- | --- |
| 1310 | -15 ± 4 | 100 | 94 | 98 | 97 | 3 to 9 | steady |
| 1480 | -12 ± 5 | 100 | 100 | 92 | 98 | 4 to 11 | steady |
| 1640 | 5 ± 7 | 92 | 81 | 80 | 89 | 5 to 3 | steady |
| 1810 | 18 ± 6 | 75 | 56 | 64 | 72 | 4 to 2 | melts |
| 1970 | 25 ± 8 | 46 | 31 | 31 | 44 | 1 to 1 | melts |
| 2140 | 48 ± 9 | 2 | 0 | 2 | 3 | 1 to 3 | melts |

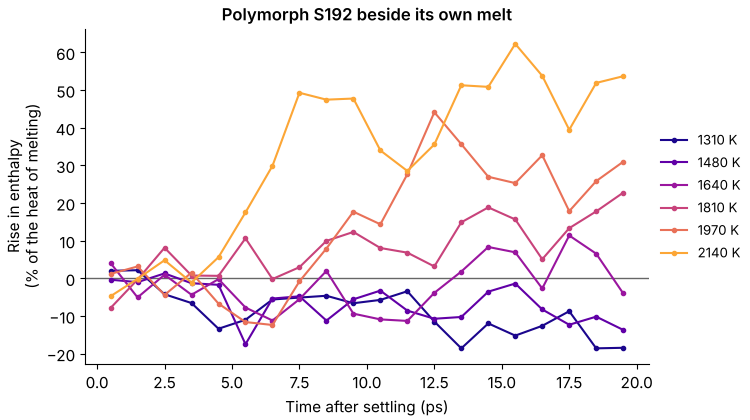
The enthalpy of a box of polymorph S192 and its melt against time, at 6 temperatures, from each run's start and as a share of the heat of melting. A rising line is melting, and a falling one is growth or a relaxing melt. A level line is a slab that neither melts nor grows, or one that has already gone.

Beside its own melt it melted from 1810 K, and at 1640 K did not clearly melt in 20 ps. It was never seen to grow, so the melting point may be well below 1810 K, and below runs in which the slab stood. A complex crystal grows far more slowly than it melts, and a slab this thin can melt a little below the bulk. This is melting to a liquid of the same composition, and a real sample may first split into other compounds, which takes longer than any of these runs.

### Runs at fixed temperatures

Independent runs began from the crystal at rest. Each settled for 5 ps and was measured for 10 ps at zero pressure, and then ran for 10 ps in its mean cell with a weak thermostat, so that the vibrations are undisturbed. The temperatures were chosen from the runs above. The enthalpy is measured from the crystal at rest, and errors are from five blocks, taken 1.5 times since blocks so short are correlated.

| T set (K) | T found (K) | Enthalpy (meV/atom) | V (Å³/atom) | a (Å) | b (Å) | c (Å) | α (°) | β (°) | γ (°) |
| --- | --- | --- | --- | --- | --- | --- | --- | --- | --- |
| 300 | 292 | 76.5 ± 1.8 | 28.681 ± 0.041 | 7.255 ± 0.025 | 9.483 ± 0.016 | 11.218 ± 0.032 | 89.68 ± 0.20 | 89.53 ± 0.19 | 75.09 ± 0.23 |
| 650 | 635 | 168.3 ± 4.4 | 29.038 ± 0.074 | 7.242 ± 0.033 | 9.564 ± 0.051 | 11.254 ± 0.032 | 89.47 ± 0.38 | 89.82 ± 0.32 | 75.68 ± 0.54 |
| 1000 | 985 | 265.6 ± 10.2 | 29.452 ± 0.085 | 7.356 ± 0.032 | 9.550 ± 0.010 | 11.325 ± 0.075 | 89.17 ± 0.32 | 89.15 ± 0.22 | 74.40 ± 0.80 |
| 1325 | 1363 | 374.9 ± 19.0 | 30.059 ± 0.085 | 7.342 ± 0.032 | 9.687 ± 0.064 | 11.370 ± 0.046 | 89.66 ± 0.37 | 89.26 ± 0.31 | 75.23 ± 0.47 |
| 1675 | 1749 | 502.6 ± 14.3 | 30.778 ± 0.132 | 7.445 ± 0.035 | 9.722 ± 0.034 | 11.449 ± 0.069 | 90.31 ± 0.90 | 88.76 ± 0.25 | 75.14 ± 0.81 |

A run that is still changing shows a drift. These are successive tenths of each measured stretch, as the enthalpy in meV per atom and V in Å³ per atom.

| Tenth | 300 K | 650 K | 1000 K | 1325 K | 1675 K |
| --- | --- | --- | --- | --- | --- |
| 1 | 79.1, 28.587 | 181.5, 29.075 | 297.1, 29.555 | 384.7, 30.202 | 534.2, 30.740 |
| 2 | 82.7, 28.622 | 172.4, 28.872 | 280.9, 29.468 | 399.1, 30.258 | 526.6, 30.697 |
| 3 | 75.7, 28.719 | 174.3, 29.020 | 264.8, 29.428 | 386.0, 30.133 | 525.4, 30.785 |
| 4 | 75.1, 28.682 | 171.6, 28.856 | 252.3, 29.475 | 388.3, 30.098 | 509.8, 30.902 |
| 5 | 79.6, 28.775 | 168.8, 28.935 | 261.6, 29.238 | 386.0, 30.089 | 510.5, 30.679 |
| 6 | 75.2, 28.513 | 165.3, 29.186 | 268.4, 29.493 | 409.9, 30.063 | 493.6, 30.314 |
| 7 | 73.7, 28.637 | 159.4, 29.235 | 258.0, 29.774 | 378.9, 30.189 | 477.8, 30.965 |
| 8 | 73.6, 28.807 | 163.2, 29.241 | 239.5, 29.589 | 368.0, 29.721 | 481.8, 31.013 |
| 9 | 72.5, 28.824 | 160.2, 28.948 | 258.2, 29.184 | 348.4, 30.108 | 474.3, 30.566 |
| 10 | 77.0, 28.661 | 164.9, 28.989 | 275.8, 29.322 | 318.7, 29.937 | 497.1, 30.920 |

Straight lines were put through the runs at 300, 650, 1000 and 1325 K. They take the two coldest runs, and further ones for as long as the framework stands, no element diffuses and the relaxed frame stays within 3 meV per atom of the coldest's (below). A line's slope is Σ (T − T̄) y / Σ (T − T̄)², where T is the temperature found and Σ (T − T̄)² = 635077 K². With y = ln V, the volume's expansion is 27.676/635077 = 44 ± 3 × 10⁻⁶/K. The same for a, b and c gives 14 ± 7, 18 ± 6 and 13 ± 5 × 10⁻⁶/K. With y the enthalpy in meV, the heat capacity is 176980/635077 = 0.2787 meV/K per atom, or 3.23 ± 0.19 k. The errors are from the blocks' errors, or from the points' scatter about the line where that is larger. These are means over that range with classical nuclei, and a classical harmonic crystal has exactly 3 k.

### Whether it survives

The last frame of each run was relaxed at 0 K, cell and all. A crystal that only vibrated returns to its starting energy, one that gathered defects ends above it, and an end below it is a lower structure or distortion that this box can hold. The framework counts as standing if the order's mean over the atoms is over 0.2 and some element's is over 0.3.

| T (K) | P order | Ca order | Sm order | Po order | Mean order | Relaxed energy (meV/atom) | Relaxed V (Å³/atom) | Atoms off their sites |
| --- | --- | --- | --- | --- | --- | --- | --- | --- |
| 300 | 0.96 | 0.98 | 0.97 | 0.97 | 0.97 | 0.0 | 28.366 | 0 |
| 650 | 0.93 | 0.97 | 0.93 | 0.92 | 0.93 | 0.0 | 28.367 | 0 |
| 1000 | 0.89 | 0.95 | 0.86 | 0.86 | 0.87 | 0.0 | 28.371 | 0 |
| 1325 | 0.85 | 0.94 | 0.82 | 0.84 | 0.84 | 0.0 | 28.366 | 0 |
| 1675 | 0.75 | 0.84 | 0.70 | 0.74 | 0.74 | 14.2 | 28.612 | 1 Ca, 2 Sm |

The framework stood for 25 ps at 300, 650, 1000, 1325 and 1675 K. Relaxed at 0 K, the last frame from 300, 650, 1000 and 1325 K returned to the starting structure. That from 1675 K ended 14.2 meV per atom above the starting structure, with 3 atoms more than 0.7 Å from any starting site of their element. No element's own diffusion was resolved while the framework stood.

### Thermal motion

The atoms' paths were followed over the last 20 ps of each run.

The mean squared displacement of P, in Å²:

| Time (ps) | 300 K | 650 K | 1000 K | 1325 K | 1675 K |
| --- | --- | --- | --- | --- | --- |
| 0.05 | 0.047 | 0.088 | 0.138 | 0.183 | 0.253 |
| 0.10 | 0.063 | 0.123 | 0.200 | 0.281 | 0.407 |
| 0.15 | 0.040 | 0.087 | 0.151 | 0.227 | 0.357 |
| 0.20 | 0.063 | 0.127 | 0.201 | 0.276 | 0.418 |
| 0.31 | 0.057 | 0.123 | 0.208 | 0.302 | 0.467 |
| 0.51 | 0.057 | 0.125 | 0.211 | 0.293 | 0.464 |
| 0.82 | 0.054 | 0.112 | 0.191 | 0.270 | 0.453 |
| 1.27 | 0.055 | 0.117 | 0.191 | 0.280 | 0.441 |
| 1.99 | 0.052 | 0.113 | 0.192 | 0.281 | 0.451 |
| 3.01 | 0.057 | 0.113 | 0.188 | 0.278 | 0.445 |
| 3.98 | 0.056 | 0.110 | 0.187 | 0.285 | 0.463 |
| 5.00 | 0.056 | 0.109 | 0.194 | 0.293 | 0.455 |
| 6.02 | 0.056 | 0.115 | 0.192 | 0.275 | 0.455 |
| 6.99 | 0.055 | 0.116 | 0.201 | 0.285 | 0.460 |
| 8.01 | 0.052 | 0.104 | 0.190 | 0.290 | 0.451 |

The mean squared displacement of Ca, in Å²:

| Time (ps) | 300 K | 650 K | 1000 K | 1325 K | 1675 K |
| --- | --- | --- | --- | --- | --- |
| 0.05 | 0.042 | 0.080 | 0.130 | 0.155 | 0.231 |
| 0.10 | 0.083 | 0.162 | 0.272 | 0.340 | 0.531 |
| 0.15 | 0.060 | 0.131 | 0.235 | 0.324 | 0.575 |
| 0.20 | 0.042 | 0.099 | 0.174 | 0.253 | 0.517 |
| 0.31 | 0.075 | 0.150 | 0.253 | 0.317 | 0.619 |
| 0.51 | 0.060 | 0.128 | 0.220 | 0.304 | 0.683 |
| 0.82 | 0.061 | 0.122 | 0.205 | 0.265 | 0.771 |
| 1.27 | 0.055 | 0.130 | 0.211 | 0.276 | 0.949 |
| 1.99 | 0.049 | 0.122 | 0.216 | 0.288 | 1.254 |
| 3.01 | 0.057 | 0.118 | 0.215 | 0.273 | 1.721 |
| 3.98 | 0.060 | 0.125 | 0.220 | 0.295 | 2.151 |
| 5.00 | 0.060 | 0.112 | 0.210 | 0.286 | 2.690 |
| 6.02 | 0.053 | 0.130 | 0.202 | 0.281 | 3.472 |
| 6.99 | 0.057 | 0.116 | 0.211 | 0.282 | 3.908 |
| 8.01 | 0.055 | 0.113 | 0.220 | 0.245 | 4.397 |

The mean squared displacement of Sm, in Å²:

| Time (ps) | 300 K | 650 K | 1000 K | 1325 K | 1675 K |
| --- | --- | --- | --- | --- | --- |
| 0.05 | 0.012 | 0.026 | 0.041 | 0.054 | 0.072 |
| 0.10 | 0.038 | 0.084 | 0.132 | 0.177 | 0.237 |
| 0.15 | 0.063 | 0.140 | 0.225 | 0.307 | 0.415 |
| 0.20 | 0.077 | 0.173 | 0.286 | 0.401 | 0.552 |
| 0.31 | 0.076 | 0.180 | 0.309 | 0.454 | 0.663 |
| 0.51 | 0.062 | 0.156 | 0.273 | 0.396 | 0.639 |
| 0.82 | 0.052 | 0.117 | 0.224 | 0.343 | 0.601 |
| 1.27 | 0.057 | 0.147 | 0.239 | 0.364 | 0.639 |
| 1.99 | 0.055 | 0.138 | 0.233 | 0.357 | 0.701 |
| 3.01 | 0.057 | 0.141 | 0.239 | 0.364 | 0.759 |
| 3.98 | 0.059 | 0.132 | 0.232 | 0.361 | 0.866 |
| 5.00 | 0.058 | 0.130 | 0.237 | 0.376 | 0.936 |
| 6.02 | 0.057 | 0.150 | 0.235 | 0.347 | 0.971 |
| 6.99 | 0.060 | 0.143 | 0.247 | 0.362 | 1.001 |
| 8.01 | 0.057 | 0.129 | 0.246 | 0.350 | 1.069 |

The mean squared displacement of Po, in Å²:

| Time (ps) | 300 K | 650 K | 1000 K | 1325 K | 1675 K |
| --- | --- | --- | --- | --- | --- |
| 0.05 | 0.009 | 0.020 | 0.030 | 0.039 | 0.054 |
| 0.10 | 0.029 | 0.066 | 0.101 | 0.132 | 0.182 |
| 0.15 | 0.052 | 0.117 | 0.180 | 0.239 | 0.331 |
| 0.20 | 0.068 | 0.157 | 0.242 | 0.325 | 0.457 |
| 0.31 | 0.079 | 0.188 | 0.295 | 0.400 | 0.587 |
| 0.51 | 0.065 | 0.163 | 0.259 | 0.352 | 0.542 |
| 0.82 | 0.048 | 0.106 | 0.180 | 0.251 | 0.447 |
| 1.27 | 0.054 | 0.147 | 0.213 | 0.297 | 0.453 |
| 1.99 | 0.052 | 0.141 | 0.210 | 0.278 | 0.466 |
| 3.01 | 0.057 | 0.139 | 0.211 | 0.281 | 0.468 |
| 3.98 | 0.058 | 0.131 | 0.198 | 0.285 | 0.466 |
| 5.00 | 0.057 | 0.125 | 0.216 | 0.280 | 0.475 |
| 6.02 | 0.056 | 0.137 | 0.206 | 0.273 | 0.497 |
| 6.99 | 0.059 | 0.129 | 0.217 | 0.289 | 0.475 |
| 8.01 | 0.052 | 0.134 | 0.206 | 0.274 | 0.438 |

U is the variance of an atom's position along one direction, for the atoms that kept to one site, with their mean position over each picosecond within 1 Å of it, and B = 8π²U is the thermal factor that diffraction would measure. Their errors are from the scatter among copies of one site, and from how far the run was off its temperature, and are doubled, since the copies don't move independently. The counts and the furthest move compare an atom's mean position in the last picosecond with that in the first, so they leave out vibration and fast turning. D is a sixth of the slope of the mean squared displacement, between a tenth and four tenths of the run. It is resolved if it's over three times its error, from resampling the atoms, and ten atoms went beyond 2 Å, or if it's over twice its error and five went beyond 6 Å. The element then diffuses if two went beyond 6 Å, and otherwise D is an upper limit. Short of that, it changes place if any atom went beyond 2 Å, and strays if over a quarter of its atoms didn't keep to one site. Otherwise it vibrates, off its site if half its atoms ended over 0.5 Å from any.

| T (K) | Element | Atoms | Kept one site | Median from a site (Å) | U (Å²) | B (Å²) | Over 2 Å | Over 6 Å | Furthest (Å) | D (cm²/s) | Verdict |
| --- | --- | --- | --- | --- | --- | --- | --- | --- | --- | --- | --- |
| 300 | P | 24 | 24 | 0.02 | 0.0090 ± 0.0006 | 0.71 ± 0.05 | 0 | 0 | 0.1 | not resolved | vibrates |
| 300 | Ca | 8 | 8 | 0.02 | 0.0095 ± 0.0007 | 0.75 ± 0.05 | 0 | 0 | 0.0 | not resolved | vibrates |
| 300 | Sm | 40 | 40 | 0.04 | 0.0095 ± 0.0006 | 0.75 ± 0.04 | 0 | 0 | 0.1 | not resolved | vibrates |
| 300 | Po | 32 | 32 | 0.03 | 0.0092 ± 0.0006 | 0.72 ± 0.05 | 0 | 0 | 0.1 | not resolved | vibrates |
| 650 | P | 24 | 24 | 0.04 | 0.0191 ± 0.0010 | 1.50 ± 0.08 | 0 | 0 | 0.1 | not resolved | vibrates |
| 650 | Ca | 8 | 8 | 0.04 | 0.0203 ± 0.0013 | 1.60 ± 0.10 | 0 | 0 | 0.1 | not resolved | vibrates |
| 650 | Sm | 40 | 40 | 0.06 | 0.0227 ± 0.0013 | 1.80 ± 0.10 | 0 | 0 | 0.2 | not resolved | vibrates |
| 650 | Po | 32 | 32 | 0.04 | 0.0220 ± 0.0014 | 1.73 ± 0.11 | 0 | 0 | 0.1 | not resolved | vibrates |
| 1000 | P | 24 | 24 | 0.06 | 0.0324 ± 0.0018 | 2.56 ± 0.14 | 0 | 0 | 0.2 | not resolved | vibrates |
| 1000 | Ca | 8 | 8 | 0.05 | 0.0353 ± 0.0025 | 2.79 ± 0.20 | 0 | 0 | 0.2 | not resolved | vibrates |
| 1000 | Sm | 40 | 40 | 0.08 | 0.0406 ± 0.0021 | 3.20 ± 0.17 | 0 | 0 | 0.4 | not resolved | vibrates |
| 1000 | Po | 32 | 32 | 0.09 | 0.0354 ± 0.0019 | 2.79 ± 0.15 | 0 | 0 | 0.2 | not resolved | vibrates |
| 1325 | P | 24 | 24 | 0.08 | 0.0470 ± 0.0033 | 3.71 ± 0.26 | 0 | 0 | 0.2 | not resolved | vibrates |
| 1325 | Ca | 8 | 8 | 0.10 | 0.0474 ± 0.0035 | 3.75 ± 0.27 | 0 | 0 | 0.2 | not resolved | vibrates |
| 1325 | Sm | 40 | 38 | 0.10 | 0.0587 ± 0.0046 | 4.63 ± 0.36 | 0 | 0 | 0.3 | not resolved | vibrates |
| 1325 | Po | 32 | 32 | 0.11 | 0.0487 ± 0.0033 | 3.85 ± 0.26 | 0 | 0 | 0.4 | not resolved | vibrates |
| 1675 | P | 24 | 24 | 0.17 | 0.0768 ± 0.0081 | 6.07 ± 0.64 | 0 | 0 | 0.5 | not resolved | vibrates |
| 1675 | Ca | 8 | 6 | 0.15 | 0.0783 ± 0.0082 | 6.18 ± 0.65 | 2 | 0 | 4.0 | not resolved | changes place |
| 1675 | Sm | 40 | 32 | 0.20 | 0.0917 ± 0.0099 | 7.24 ± 0.78 | 3 | 0 | 5.3 | not resolved | changes place |
| 1675 | Po | 32 | 32 | 0.18 | 0.0786 ± 0.0086 | 6.21 ± 0.68 | 0 | 0 | 0.6 | not resolved | vibrates |

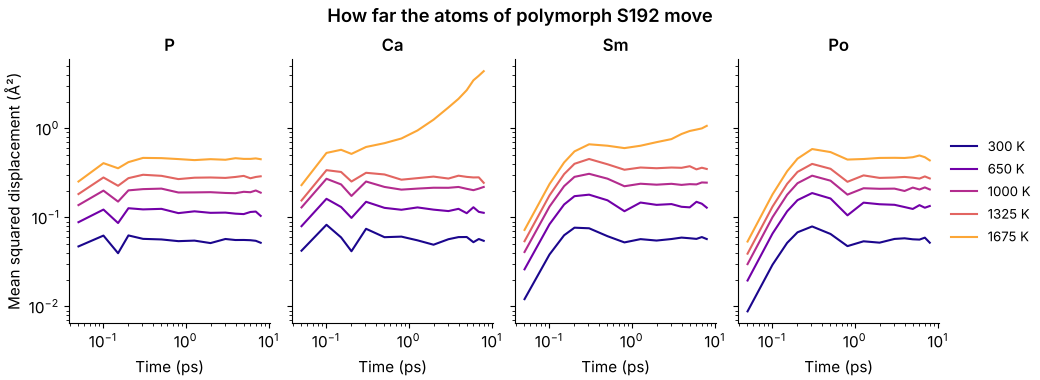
Each element's mean squared displacement against time in polymorph S192, with no defects put in. A level line is bounded motion, such as vibration or a group's turning, and one that keeps rising is hopping, diffusion or the sliding of layers or chains.

### Radial distributions

g(r) is the density of one element's atoms at a distance r from another's, over their mean density. It was gathered in the mean cell in steps of 0.05 Å, and is printed in steps of 0.1 Å from the first that isn't empty.

At 300 K:

| r (Å) | P–P | P–Ca | P–Sm | P–Po | Ca–Ca | Ca–Sm | Ca–Po | Sm–Sm | Sm–Po | Po–Po |
| --- | --- | --- | --- | --- | --- | --- | --- | --- | --- | --- |
| 2.45 | 0 | 0 | 0.10 | 0 | 0 | 0 | 0 | 0 | 0 | 0 |
| 2.55 | 0 | 0 | 1.32 | 0 | 0 | 0 | 0 | 0 | 0 | 0 |
| 2.65 | 0 | 0.48 | 5.97 | 0 | 0 | 0 | 0 | 0 | 0 | 0 |
| 2.75 | 0 | 4.28 | 9.35 | 0 | 0 | 0 | 0 | 0 | 0 | 0 |
| 2.85 | 0 | 12.98 | 7.23 | 0 | 0 | 0 | 0.09 | 0 | 0.35 | 0 |
| 2.95 | 0 | 16.61 | 4.27 | 0 | 0 | 0 | 1.06 | 0 | 3.54 | 0 |
| 3.05 | 0 | 10.39 | 1.40 | 0 | 0 | 0 | 2.69 | 0 | 9.37 | 0 |
| 3.15 | 0 | 4.55 | 0.48 | 0 | 0 | 0 | 3.29 | 0 | 8.79 | 0 |
| 3.25 | 0 | 1.22 | 0.09 | 0 | 0 | 0 | 2.67 | 0.01 | 4.13 | 0 |
| 3.35 | 0 | 0.31 | 0.07 | 0 | 0 | 0 | 1.16 | 0 | 1.17 | 0 |
| 3.45 | 0 | 0.04 | 0 | 0 | 0 | 0 | 0.16 | 0.10 | 0.18 | 0 |
| 3.55 | 0 | 0.04 | 0 | 0 | 0 | 0 | 0.03 | 0.27 | 0.01 | 0 |
| 3.65 | 0.05 | 0 | 0 | 0.02 | 0.23 | 0.33 | 0 | 0.87 | 0.01 | 0 |
| 3.75 | 0.23 | 0 | 0 | 0.10 | 3.14 | 1.34 | 0 | 1.57 | 0 | 0.04 |
| 3.85 | 0.98 | 0 | 0 | 0.52 | 5.78 | 3.05 | 0 | 2.51 | 0 | 0.42 |
| 3.95 | 3.60 | 0 | 0 | 1.74 | 10.25 | 4.76 | 0 | 3.21 | 0 | 2.06 |
| 4.05 | 5.26 | 0 | 0 | 3.53 | 10.15 | 4.21 | 0 | 3.57 | 0 | 5.32 |
| 4.15 | 5.65 | 0 | 0 | 5.59 | 4.67 | 4.12 | 0 | 3.23 | 0 | 7.48 |
| 4.25 | 5.20 | 0 | 0 | 6.55 | 1.82 | 3.62 | 0 | 2.39 | 0 | 6.91 |
| 4.35 | 3.66 | 0 | 0.01 | 4.98 | 0.94 | 3.08 | 0 | 2.01 | 0 | 4.36 |
| 4.45 | 2.15 | 0 | 0.01 | 2.92 | 0.15 | 2.04 | 0 | 1.87 | 0.05 | 1.89 |
| 4.55 | 1.19 | 0 | 0.05 | 1.28 | 0 | 1.45 | 0.02 | 1.98 | 0.12 | 0.75 |
| 4.65 | 0.95 | 0.07 | 0.22 | 0.24 | 0 | 0.73 | 0.17 | 1.80 | 0.29 | 0.18 |
| 4.75 | 0.50 | 0.22 | 0.60 | 0.07 | 0 | 0.43 | 0.49 | 1.34 | 0.58 | 0.01 |
| 4.85 | 0.18 | 0.46 | 1.06 | 0.01 | 0 | 0.08 | 0.96 | 0.56 | 0.90 | 0 |
| 4.95 | 0.08 | 1.13 | 1.38 | 0 | 0 | 0 | 1.64 | 0.19 | 1.39 | 0 |
| 5.05 | 0.03 | 1.57 | 1.95 | 0 | 0 | 0 | 1.89 | 0.03 | 1.58 | 0 |
| 5.15 | 0 | 2.25 | 2.24 | 0 | 0 | 0.01 | 2.17 | 0 | 1.74 | 0 |
| 5.25 | 0 | 2.51 | 1.84 | 0 | 0 | 0.02 | 1.62 | 0.01 | 1.84 | 0 |
| 5.35 | 0 | 2.27 | 1.43 | 0 | 0 | 0.23 | 1.62 | 0.13 | 1.83 | 0 |
| 5.45 | 0.02 | 1.45 | 0.91 | 0.01 | 0 | 0.76 | 1.08 | 0.30 | 1.47 | 0.02 |
| 5.55 | 0.06 | 0.50 | 0.42 | 0.08 | 0 | 1.53 | 0.58 | 0.45 | 0.86 | 0.07 |

At 650 K:

| r (Å) | P–P | P–Ca | P–Sm | P–Po | Ca–Ca | Ca–Sm | Ca–Po | Sm–Sm | Sm–Po | Po–Po |
| --- | --- | --- | --- | --- | --- | --- | --- | --- | --- | --- |
| 2.45 | 0 | 0 | 0.38 | 0 | 0 | 0 | 0 | 0 | 0 | 0 |
| 2.55 | 0 | 0.08 | 2.18 | 0 | 0 | 0 | 0 | 0.02 | 0 | 0 |
| 2.65 | 0 | 1.70 | 5.88 | 0 | 0 | 0 | 0 | 0 | 0 | 0 |
| 2.75 | 0 | 6.52 | 7.10 | 0 | 0 | 0 | 0.10 | 0 | 0.09 | 0 |
| 2.85 | 0 | 10.28 | 6.73 | 0 | 0 | 0 | 0.32 | 0 | 1.22 | 0 |
| 2.95 | 0 | 12.74 | 4.22 | 0 | 0 | 0 | 0.94 | 0 | 4.43 | 0 |
| 3.05 | 0 | 10.40 | 2.23 | 0 | 0 | 0 | 2.46 | 0.03 | 7.16 | 0 |
| 3.15 | 0 | 5.46 | 0.98 | 0 | 0 | 0 | 2.96 | 0 | 7.19 | 0 |
| 3.25 | 0 | 2.33 | 0.38 | 0 | 0 | 0 | 2.20 | 0.03 | 4.45 | 0 |
| 3.35 | 0 | 1.17 | 0.14 | 0 | 0 | 0 | 1.55 | 0.10 | 1.93 | 0 |
| 3.45 | 0 | 0.42 | 0.05 | 0 | 0.25 | 0.05 | 0.57 | 0.16 | 0.82 | 0.02 |
| 3.55 | 0.05 | 0.08 | 0.03 | 0 | 0.24 | 0.17 | 0.09 | 0.58 | 0.22 | 0.03 |
| 3.65 | 0.18 | 0 | 0.02 | 0.09 | 1.34 | 0.41 | 0 | 0.87 | 0.09 | 0.06 |
| 3.75 | 0.71 | 0 | 0 | 0.35 | 4.30 | 1.32 | 0 | 1.71 | 0.06 | 0.33 |
| 3.85 | 1.69 | 0 | 0 | 0.98 | 4.65 | 2.79 | 0.03 | 2.22 | 0 | 1.22 |
| 3.95 | 3.16 | 0 | 0 | 2.16 | 7.90 | 3.87 | 0 | 2.63 | 0 | 2.98 |
| 4.05 | 4.63 | 0 | 0.01 | 3.20 | 7.14 | 4.45 | 0 | 3.04 | 0 | 3.99 |
| 4.15 | 4.85 | 0 | 0 | 4.68 | 6.67 | 4.63 | 0 | 2.99 | 0 | 5.94 |
| 4.25 | 4.86 | 0 | 0.01 | 5.16 | 2.83 | 3.29 | 0 | 2.51 | 0.02 | 5.28 |
| 4.35 | 3.65 | 0 | 0.02 | 4.40 | 1.43 | 3.07 | 0.04 | 2.48 | 0.08 | 4.14 |
| 4.45 | 2.30 | 0.03 | 0.06 | 3.29 | 0.61 | 2.17 | 0.09 | 1.87 | 0.14 | 2.81 |
| 4.55 | 1.57 | 0.05 | 0.12 | 1.97 | 0 | 1.27 | 0.11 | 1.84 | 0.22 | 1.51 |
| 4.65 | 1.07 | 0.16 | 0.28 | 0.86 | 0.14 | 0.85 | 0.16 | 1.71 | 0.38 | 0.83 |
| 4.75 | 0.68 | 0.35 | 0.67 | 0.33 | 0 | 0.59 | 0.38 | 1.31 | 0.55 | 0.25 |
| 4.85 | 0.34 | 0.47 | 0.99 | 0.15 | 0 | 0.29 | 1.03 | 0.85 | 0.85 | 0.12 |
| 4.95 | 0.12 | 1.10 | 1.49 | 0.05 | 0 | 0.14 | 1.12 | 0.45 | 1.25 | 0.02 |
| 5.05 | 0.08 | 1.81 | 1.74 | 0 | 0 | 0.06 | 1.69 | 0.15 | 1.44 | 0 |
| 5.15 | 0.03 | 2.00 | 1.81 | 0 | 0 | 0.02 | 1.90 | 0.08 | 1.51 | 0.01 |
| 5.25 | 0 | 2.09 | 1.58 | 0 | 0 | 0.08 | 1.98 | 0.08 | 1.60 | 0.02 |
| 5.35 | 0 | 1.93 | 1.36 | 0.01 | 0 | 0.42 | 1.59 | 0.17 | 1.56 | 0.01 |
| 5.45 | 0.06 | 1.16 | 0.97 | 0.04 | 0 | 0.76 | 1.05 | 0.31 | 1.43 | 0.06 |
| 5.55 | 0.14 | 0.86 | 0.66 | 0.18 | 0 | 1.25 | 0.64 | 0.33 | 0.97 | 0.10 |

At 1000 K:

| r (Å) | P–P | P–Ca | P–Sm | P–Po | Ca–Ca | Ca–Sm | Ca–Po | Sm–Sm | Sm–Po | Po–Po |
| --- | --- | --- | --- | --- | --- | --- | --- | --- | --- | --- |
| 2.35 | 0 | 0 | 0.14 | 0 | 0 | 0 | 0 | 0.02 | 0 | 0 |
| 2.45 | 0 | 0.17 | 0.55 | 0 | 0 | 0 | 0 | 0 | 0 | 0 |
| 2.55 | 0 | 0.63 | 2.78 | 0 | 0 | 0 | 0 | 0 | 0 | 0 |
| 2.65 | 0 | 3.02 | 5.24 | 0 | 0 | 0 | 0 | 0.03 | 0.01 | 0 |
| 2.75 | 0 | 6.55 | 6.69 | 0 | 0 | 0 | 0.05 | 0 | 0.25 | 0 |
| 2.85 | 0 | 10.04 | 5.76 | 0 | 0 | 0 | 0.46 | 0.02 | 2.04 | 0 |
| 2.95 | 0 | 9.81 | 3.63 | 0 | 0 | 0 | 1.69 | 0.07 | 4.47 | 0 |
| 3.05 | 0 | 8.54 | 2.56 | 0 | 0 | 0 | 2.45 | 0.04 | 5.98 | 0 |
| 3.15 | 0 | 5.43 | 1.65 | 0 | 0 | 0 | 1.77 | 0.05 | 5.82 | 0 |
| 3.25 | 0 | 3.81 | 0.77 | 0 | 0.28 | 0.03 | 2.10 | 0.12 | 4.40 | 0 |
| 3.35 | 0.03 | 1.91 | 0.22 | 0 | 0 | 0.08 | 1.25 | 0.16 | 2.40 | 0 |
| 3.45 | 0.03 | 0.86 | 0.18 | 0 | 0.26 | 0.10 | 0.77 | 0.30 | 1.42 | 0.05 |
| 3.55 | 0.13 | 0.45 | 0.14 | 0.08 | 0.72 | 0.36 | 0.33 | 0.63 | 0.57 | 0.06 |
| 3.65 | 0.28 | 0.15 | 0.04 | 0.23 | 1.82 | 0.96 | 0.17 | 1.00 | 0.29 | 0.29 |
| 3.75 | 0.77 | 0.11 | 0.02 | 0.76 | 3.47 | 1.86 | 0.19 | 1.44 | 0.07 | 0.63 |
| 3.85 | 2.08 | 0 | 0.01 | 1.38 | 3.70 | 2.68 | 0.03 | 1.97 | 0.03 | 1.39 |
| 3.95 | 2.90 | 0 | 0.01 | 2.21 | 6.05 | 3.39 | 0.02 | 2.46 | 0.03 | 2.67 |
| 4.05 | 3.67 | 0 | 0.01 | 3.19 | 7.80 | 3.53 | 0 | 2.55 | 0.02 | 3.96 |
| 4.15 | 4.40 | 0 | 0.02 | 3.93 | 4.08 | 3.27 | 0 | 2.62 | 0.04 | 4.52 |
| 4.25 | 4.27 | 0 | 0.03 | 4.20 | 3.88 | 3.58 | 0.06 | 2.44 | 0.04 | 4.87 |
| 4.35 | 3.33 | 0.03 | 0.04 | 3.79 | 2.90 | 3.32 | 0.10 | 2.42 | 0.07 | 3.37 |
| 4.45 | 2.98 | 0.08 | 0.12 | 3.22 | 1.39 | 2.22 | 0.19 | 2.32 | 0.18 | 3.06 |
| 4.55 | 2.15 | 0.17 | 0.23 | 2.25 | 0.74 | 1.56 | 0.20 | 1.87 | 0.29 | 1.99 |
| 4.65 | 1.27 | 0.09 | 0.37 | 1.24 | 0.14 | 1.24 | 0.44 | 1.76 | 0.37 | 1.39 |
| 4.75 | 0.75 | 0.45 | 0.73 | 0.75 | 0.14 | 0.64 | 0.59 | 1.31 | 0.59 | 0.62 |
| 4.85 | 0.50 | 0.48 | 0.90 | 0.34 | 0 | 0.50 | 0.89 | 1.00 | 0.90 | 0.39 |
| 4.95 | 0.25 | 0.91 | 1.21 | 0.22 | 0 | 0.20 | 0.87 | 0.53 | 1.13 | 0.19 |
| 5.05 | 0.09 | 1.20 | 1.37 | 0.10 | 0 | 0.04 | 1.46 | 0.28 | 1.26 | 0.14 |
| 5.15 | 0.08 | 2.15 | 1.44 | 0.02 | 0 | 0.11 | 1.90 | 0.23 | 1.44 | 0.03 |
| 5.25 | 0.04 | 1.81 | 1.65 | 0 | 0 | 0.27 | 1.50 | 0.18 | 1.39 | 0.03 |
| 5.35 | 0.05 | 1.70 | 1.28 | 0.05 | 0 | 0.44 | 1.26 | 0.23 | 1.40 | 0.03 |
| 5.45 | 0.08 | 1.20 | 1.15 | 0.12 | 0 | 0.79 | 1.18 | 0.25 | 1.30 | 0.12 |
| 5.55 | 0.20 | 1.06 | 0.80 | 0.33 | 0 | 1.12 | 0.94 | 0.32 | 0.98 | 0.12 |

At 1325 K:

| r (Å) | P–P | P–Ca | P–Sm | P–Po | Ca–Ca | Ca–Sm | Ca–Po | Sm–Sm | Sm–Po | Po–Po |
| --- | --- | --- | --- | --- | --- | --- | --- | --- | --- | --- |
| 2.35 | 0 | 0 | 0.13 | 0 | 0 | 0 | 0 | 0.02 | 0 | 0 |
| 2.45 | 0 | 0 | 1.08 | 0 | 0 | 0 | 0 | 0 | 0 | 0 |
| 2.55 | 0 | 0.87 | 3.06 | 0 | 0 | 0 | 0 | 0 | 0 | 0 |
| 2.65 | 0 | 2.64 | 5.22 | 0 | 0 | 0 | 0.05 | 0.04 | 0.04 | 0 |
| 2.75 | 0 | 5.67 | 5.59 | 0 | 0 | 0 | 0.10 | 0 | 0.44 | 0 |
| 2.85 | 0 | 10.11 | 5.18 | 0 | 0 | 0 | 0.62 | 0.03 | 2.05 | 0 |
| 2.95 | 0 | 8.81 | 4.03 | 0 | 0 | 0 | 1.03 | 0.10 | 4.22 | 0 |
| 3.05 | 0 | 8.83 | 2.51 | 0 | 0 | 0 | 2.30 | 0.09 | 5.72 | 0 |
| 3.15 | 0 | 5.90 | 1.67 | 0 | 0 | 0.03 | 2.08 | 0.13 | 5.51 | 0 |
| 3.25 | 0 | 3.39 | 0.98 | 0 | 0 | 0.06 | 1.62 | 0.07 | 3.84 | 0 |
| 3.35 | 0 | 2.22 | 0.62 | 0.01 | 0 | 0.03 | 1.39 | 0.24 | 2.90 | 0 |
| 3.45 | 0.03 | 1.70 | 0.30 | 0.10 | 0 | 0.23 | 0.82 | 0.28 | 1.50 | 0 |
| 3.55 | 0.11 | 0.62 | 0.17 | 0.11 | 1.73 | 0.34 | 0.71 | 0.45 | 0.92 | 0.15 |
| 3.65 | 0.49 | 0.58 | 0.08 | 0.28 | 0.93 | 1.14 | 0.29 | 1.07 | 0.44 | 0.19 |
| 3.75 | 1.13 | 0.22 | 0.05 | 0.62 | 3.98 | 1.31 | 0.14 | 1.56 | 0.24 | 0.86 |
| 3.85 | 1.49 | 0 | 0.02 | 1.16 | 4.82 | 2.43 | 0.10 | 1.79 | 0.10 | 1.59 |
| 3.95 | 2.59 | 0 | 0.02 | 2.27 | 4.57 | 3.34 | 0.05 | 2.14 | 0.06 | 2.46 |
| 4.05 | 3.37 | 0 | 0.01 | 2.90 | 5.70 | 3.14 | 0 | 2.49 | 0.03 | 3.18 |
| 4.15 | 4.04 | 0 | 0.03 | 3.70 | 5.41 | 4.08 | 0 | 2.53 | 0.06 | 4.04 |
| 4.25 | 3.48 | 0.03 | 0.04 | 3.98 | 4.12 | 2.94 | 0.02 | 2.33 | 0.03 | 4.27 |
| 4.35 | 3.73 | 0.03 | 0.04 | 3.84 | 2.47 | 2.96 | 0.02 | 2.57 | 0.10 | 3.85 |
| 4.45 | 2.93 | 0.10 | 0.12 | 3.15 | 2.05 | 2.39 | 0.04 | 2.23 | 0.21 | 3.11 |
| 4.55 | 2.44 | 0.05 | 0.24 | 2.38 | 0.91 | 1.79 | 0.21 | 1.92 | 0.27 | 2.39 |
| 4.65 | 1.57 | 0.22 | 0.37 | 1.67 | 0.86 | 1.44 | 0.34 | 1.66 | 0.43 | 1.66 |
| 4.75 | 1.15 | 0.34 | 0.58 | 1.01 | 0.14 | 1.05 | 0.62 | 1.41 | 0.57 | 1.01 |
| 4.85 | 0.75 | 0.59 | 0.97 | 0.51 | 0 | 0.48 | 0.91 | 1.13 | 0.80 | 0.53 |
| 4.95 | 0.39 | 0.91 | 1.01 | 0.29 | 0 | 0.32 | 1.06 | 0.61 | 0.98 | 0.21 |
| 5.05 | 0.18 | 1.08 | 1.25 | 0.14 | 0 | 0.21 | 1.34 | 0.50 | 1.12 | 0.16 |
| 5.15 | 0.10 | 1.68 | 1.36 | 0.05 | 0 | 0.16 | 1.55 | 0.40 | 1.36 | 0.09 |
| 5.25 | 0.13 | 1.56 | 1.50 | 0.04 | 0 | 0.25 | 1.40 | 0.24 | 1.41 | 0.04 |
| 5.35 | 0.11 | 1.74 | 1.33 | 0.05 | 0 | 0.38 | 1.43 | 0.18 | 1.42 | 0.05 |
| 5.45 | 0.10 | 1.29 | 1.25 | 0.13 | 0 | 0.76 | 1.35 | 0.30 | 1.18 | 0.05 |
| 5.55 | 0.25 | 1.11 | 0.85 | 0.32 | 0 | 1.03 | 0.86 | 0.31 | 1.07 | 0.09 |

At 1675 K:

| r (Å) | P–P | P–Ca | P–Sm | P–Po | Ca–Ca | Ca–Sm | Ca–Po | Sm–Sm | Sm–Po | Po–Po |
| --- | --- | --- | --- | --- | --- | --- | --- | --- | --- | --- |
| 2.15 | 0 | 0 | 0 | 0 | 0 | 0 | 0 | 0.08 | 0 | 0 |
| 2.25 | 0 | 0 | 0.04 | 0 | 0 | 0 | 0 | 0.02 | 0 | 0 |
| 2.35 | 0 | 0 | 0.38 | 0 | 0 | 0 | 0 | 0.16 | 0 | 0 |
| 2.45 | 0 | 0.44 | 2.05 | 0 | 0 | 0 | 0 | 0.07 | 0 | 0 |
| 2.55 | 0 | 2.28 | 3.32 | 0 | 0 | 0 | 0 | 0.14 | 0 | 0 |
| 2.65 | 0 | 3.53 | 4.98 | 0 | 0 | 0 | 0.17 | 0.02 | 0.16 | 0 |
| 2.75 | 0 | 5.47 | 4.72 | 0 | 0 | 0 | 0.05 | 0.08 | 0.83 | 0 |
| 2.85 | 0 | 6.93 | 4.47 | 0 | 0 | 0 | 0.69 | 0.05 | 2.09 | 0 |
| 2.95 | 0 | 8.55 | 3.52 | 0 | 0 | 0 | 1.47 | 0.09 | 4.03 | 0 |
| 3.05 | 0 | 7.02 | 2.31 | 0 | 0 | 0.07 | 1.67 | 0.19 | 4.85 | 0 |
| 3.15 | 0.04 | 4.60 | 1.60 | 0.03 | 0 | 0.10 | 2.49 | 0.18 | 4.71 | 0 |
| 3.25 | 0.03 | 3.93 | 1.03 | 0.04 | 0 | 0.12 | 1.96 | 0.16 | 3.88 | 0.04 |
| 3.35 | 0.03 | 1.90 | 0.65 | 0.11 | 0.57 | 0.11 | 1.24 | 0.36 | 2.79 | 0.07 |
| 3.45 | 0.24 | 1.97 | 0.52 | 0.18 | 0.54 | 0.24 | 0.84 | 0.53 | 1.84 | 0.08 |
| 3.55 | 0.42 | 1.01 | 0.29 | 0.29 | 0.51 | 0.63 | 0.76 | 0.56 | 1.18 | 0.27 |
| 3.65 | 0.72 | 1.08 | 0.24 | 0.59 | 1.66 | 1.21 | 0.54 | 1.02 | 0.81 | 0.58 |
| 3.75 | 1.21 | 0.38 | 0.16 | 1.11 | 2.27 | 1.41 | 0.34 | 1.24 | 0.48 | 0.85 |
| 3.85 | 2.03 | 0.50 | 0.12 | 1.62 | 2.37 | 2.45 | 0.19 | 1.75 | 0.31 | 1.48 |
| 3.95 | 2.44 | 0.14 | 0.07 | 2.40 | 3.28 | 2.73 | 0.23 | 1.86 | 0.24 | 2.45 |
| 4.05 | 2.68 | 0.06 | 0.08 | 2.52 | 2.72 | 2.89 | 0.19 | 1.96 | 0.16 | 3.02 |
| 4.15 | 2.96 | 0.19 | 0.06 | 3.19 | 2.78 | 2.94 | 0.16 | 2.19 | 0.19 | 3.01 |
| 4.25 | 3.09 | 0.03 | 0.09 | 2.85 | 4.22 | 2.81 | 0.13 | 2.26 | 0.15 | 3.55 |
| 4.35 | 2.99 | 0.08 | 0.16 | 2.91 | 2.69 | 2.51 | 0.10 | 2.03 | 0.19 | 3.04 |
| 4.45 | 2.81 | 0.22 | 0.21 | 2.60 | 2.42 | 2.37 | 0.34 | 2.20 | 0.27 | 2.84 |
| 4.55 | 2.55 | 0.28 | 0.25 | 2.34 | 2.93 | 2.08 | 0.39 | 1.85 | 0.33 | 2.36 |
| 4.65 | 1.92 | 0.44 | 0.48 | 1.79 | 2.07 | 1.34 | 0.39 | 1.75 | 0.46 | 1.77 |
| 4.75 | 1.49 | 0.42 | 0.62 | 1.57 | 1.13 | 1.09 | 0.58 | 1.50 | 0.57 | 1.53 |
| 4.85 | 1.10 | 0.70 | 0.87 | 0.99 | 0.54 | 0.80 | 1.03 | 1.18 | 0.70 | 1.06 |
| 4.95 | 0.67 | 0.63 | 0.98 | 0.58 | 0.65 | 0.62 | 0.89 | 1.08 | 0.80 | 0.73 |
| 5.05 | 0.35 | 0.91 | 1.05 | 0.36 | 0.25 | 0.45 | 0.80 | 0.73 | 1.01 | 0.42 |
| 5.15 | 0.19 | 1.26 | 1.26 | 0.23 | 0.24 | 0.40 | 1.22 | 0.66 | 1.04 | 0.36 |
| 5.25 | 0.33 | 1.22 | 1.14 | 0.18 | 0.12 | 0.47 | 1.31 | 0.42 | 1.13 | 0.20 |
| 5.35 | 0.21 | 1.41 | 1.13 | 0.21 | 0.45 | 0.50 | 1.20 | 0.44 | 1.22 | 0.19 |
| 5.45 | 0.19 | 1.07 | 0.94 | 0.24 | 0.43 | 0.53 | 1.06 | 0.40 | 1.14 | 0.16 |
| 5.55 | 0.30 | 1.34 | 0.86 | 0.43 | 0.31 | 0.70 | 1.01 | 0.40 | 1.02 | 0.16 |
| 5.65 | 0.48 | 1.11 | 0.89 | 0.60 | 0.30 | 0.78 | 0.77 | 0.40 | 0.95 | 0.15 |

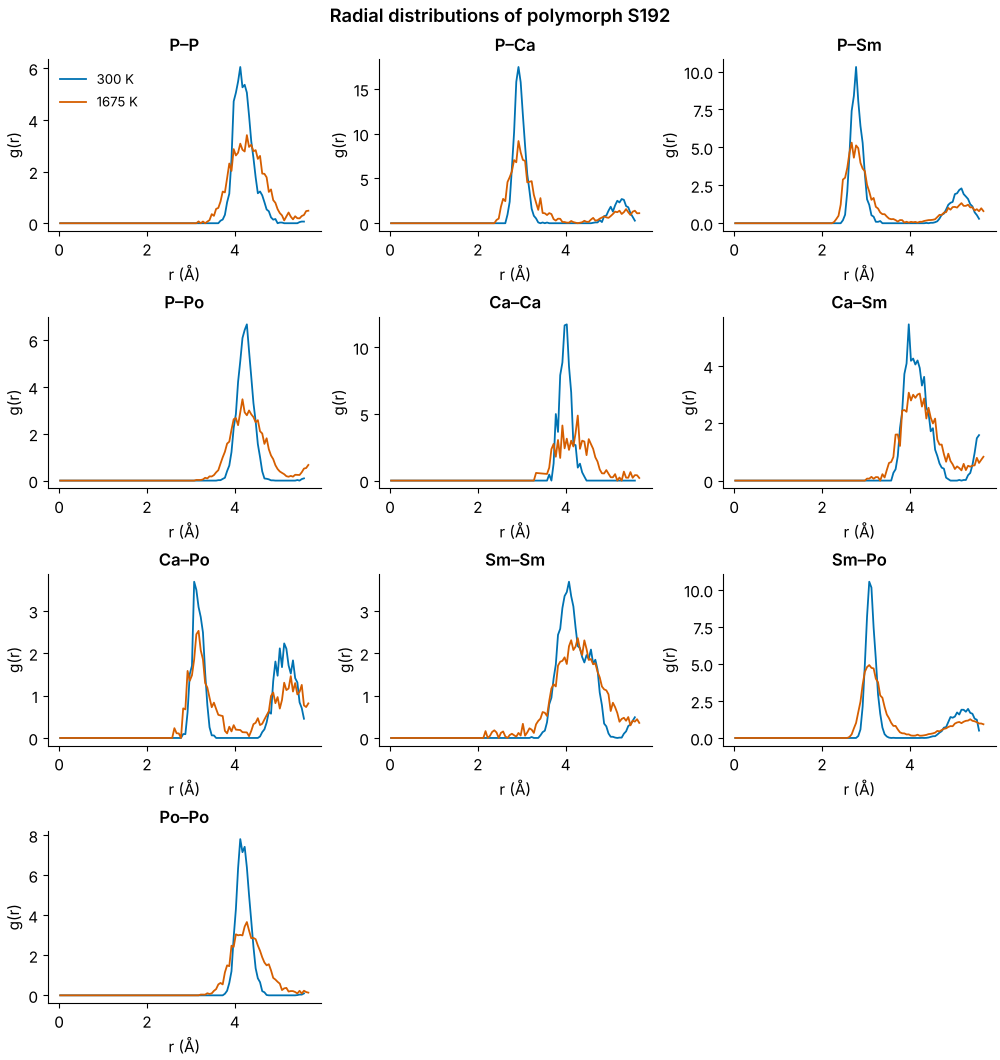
The radial distribution of each pair of elements in polymorph S192, at 300 and 1675 K.

The number of neighbours is the integral of 4πr²ρ g(r) out to the minimum after the first peak, on the finer steps. A peak under 0.8 doesn't count, and a pair is left out unless g(r), smoothed, then falls to under 1 and under 0.6 of the peak within the range gathered.

| T (K) | Pair | Peak (Å) | Height | Minimum (Å) | Of the second round the first | Of the first round the second |
| --- | --- | --- | --- | --- | --- | --- |
| 300 | P–P | 4.12 | 6.0 | 5.25 | 5.33 | 5.33 |
| 650 | P–P | 4.17 | 5.7 | 5.35 | 5.33 | 5.33 |
| 1000 | P–P | 4.17 | 4.6 | 5.35 | 5.33 | 5.33 |
| 1325 | P–P | 4.12 | 4.4 | 5.40 | 5.35 | 5.35 |
| 1675 | P–P | 4.28 | 3.4 | 5.45 | 5.36 | 5.36 |
| 300 | P–Ca | 2.93 | 17.5 | 3.75 | 1.50 | 4.50 |
| 650 | P–Ca | 2.93 | 14.0 | 3.70 | 1.50 | 4.50 |
| 1000 | P–Ca | 2.88 | 11.6 | 3.95 | 1.50 | 4.50 |
| 1325 | P–Ca | 2.88 | 11.9 | 3.95 | 1.50 | 4.50 |
| 1675 | P–Ca | 2.93 | 9.2 | 4.30 | 1.44 | 4.31 |
| 300 | P–Sm | 2.78 | 10.3 | 3.50 | 4.00 | 2.40 |
| 650 | P–Sm | 2.83 | 7.6 | 3.85 | 4.00 | 2.40 |
| 1000 | P–Sm | 2.78 | 7.2 | 3.90 | 4.00 | 2.40 |
| 1325 | P–Sm | 2.78 | 5.8 | 4.05 | 4.00 | 2.40 |
| 1675 | P–Sm | 2.68 | 5.3 | 4.00 | 3.89 | 2.33 |
| 300 | P–Po | 4.28 | 6.7 | 5.05 | 6.67 | 5.00 |
| 650 | P–Po | 4.28 | 5.2 | 5.15 | 6.67 | 5.00 |
| 1000 | P–Po | 4.28 | 4.3 | 5.25 | 6.66 | 5.00 |
| 1325 | P–Po | 4.23 | 4.2 | 5.25 | 6.66 | 5.00 |
| 1675 | P–Po | 4.17 | 3.5 | 5.30 | 6.62 | 4.97 |
| 300 | Ca–Ca | 4.03 | 11.7 | 4.60 | 2.00 | 2.00 |
| 650 | Ca–Ca | 4.12 | 9.9 | 4.85 | 2.00 | 2.00 |
| 1000 | Ca–Ca | 4.08 | 8.1 | 4.90 | 2.00 | 2.00 |
| 1325 | Ca–Ca | 4.03 | 6.5 | 4.90 | 2.00 | 2.00 |
| 1675 | Ca–Ca | 4.28 | 4.9 | 5.20 | 1.88 | 1.88 |
| 300 | Ca–Sm | 3.98 | 5.4 | 5.05 | 8.50 | 1.70 |
| 650 | Ca–Sm | 4.12 | 5.0 | 5.15 | 8.51 | 1.70 |
| 1000 | Ca–Sm | 3.98 | 3.9 | 5.10 | 8.46 | 1.69 |
| 1325 | Ca–Sm | 4.12 | 4.4 | 5.20 | 8.51 | 1.70 |
| 1675 | Ca–Sm | 4.23 | 3.0 | 5.20 | 8.25 | 1.65 |
| 300 | Ca–Po | 3.08 | 3.7 | 3.70 | 1.50 | 0.38 |
| 650 | Ca–Po | 3.12 | 3.5 | 4.00 | 1.50 | 0.37 |
| 1000 | Ca–Po | 3.08 | 2.7 | 4.15 | 1.50 | 0.38 |
| 1325 | Ca–Po | 3.03 | 2.5 | 4.10 | 1.50 | 0.37 |
| 1675 | Ca–Po | 3.18 | 2.5 | 4.30 | 1.77 | 0.44 |
| 300 | Sm–Sm | 4.08 | 3.7 | 5.20 | 8.20 | 8.20 |
| 650 | Sm–Sm | 4.03 | 3.2 | 5.25 | 8.22 | 8.22 |
| 1000 | Sm–Sm | 4.17 | 2.7 | 5.30 | 8.22 | 8.22 |
| 1325 | Sm–Sm | 4.08 | 2.7 | 5.35 | 8.26 | 8.26 |
| 1675 | Sm–Sm | 4.28 | 2.4 | 5.50 | 8.51 | 8.51 |
| 300 | Sm–Po | 3.08 | 10.5 | 3.80 | 3.60 | 4.50 |
| 650 | Sm–Po | 3.12 | 8.0 | 3.95 | 3.60 | 4.50 |
| 1000 | Sm–Po | 3.12 | 6.1 | 4.00 | 3.60 | 4.50 |
| 1325 | Sm–Po | 3.08 | 6.1 | 4.05 | 3.59 | 4.49 |
| 1675 | Sm–Po | 3.08 | 4.9 | 4.15 | 3.64 | 4.56 |
| 300 | Po–Po | 4.12 | 7.8 | 4.90 | 7.00 | 7.00 |
| 650 | Po–Po | 4.17 | 6.3 | 5.10 | 7.00 | 7.00 |
| 1000 | Po–Po | 4.23 | 5.0 | 5.25 | 7.02 | 7.02 |
| 1325 | Po–Po | 4.28 | 4.6 | 5.30 | 7.01 | 7.01 |
| 1675 | Po–Po | 4.28 | 3.7 | 5.45 | 7.05 | 7.05 |

### Vibrational spectra

Each element's spectrum is the power of the Fourier transform of its velocities, in overlapping windows of 4 ps, with the frequencies corrected for the time step. For comparison the 312 harmonic modes of the same box were found at 0 K by finite displacements, up to 8.5 THz, and none is imaginary beyond 0.3i THz. The difference between the two is from expansion and anharmonic motion.

The spectrum of P in 1/THz, smoothed by a Gaussian of σ = 0.15 THz, up to 9.6 THz and without the empty rows:

| THz | Harmonic | 300 K | 650 K | 1000 K | 1325 K | 1675 K |
| --- | --- | --- | --- | --- | --- | --- |
| 0.12 | 0.004 | 0.000 | 0.000 | 0.000 | 0.000 | 0.001 |
| 0.38 | 0.000 | 0.000 | 0.001 | 0.001 | 0.001 | 0.003 |
| 0.62 | 0.001 | 0.003 | 0.004 | 0.005 | 0.005 | 0.009 |
| 0.88 | 0.007 | 0.007 | 0.012 | 0.012 | 0.012 | 0.016 |
| 1.12 | 0.013 | 0.011 | 0.020 | 0.017 | 0.018 | 0.020 |
| 1.38 | 0.016 | 0.014 | 0.022 | 0.020 | 0.025 | 0.024 |
| 1.62 | 0.020 | 0.019 | 0.026 | 0.024 | 0.030 | 0.030 |
| 1.88 | 0.026 | 0.025 | 0.033 | 0.030 | 0.034 | 0.037 |
| 2.12 | 0.032 | 0.027 | 0.034 | 0.033 | 0.036 | 0.041 |
| 2.38 | 0.030 | 0.025 | 0.034 | 0.033 | 0.038 | 0.043 |
| 2.62 | 0.031 | 0.030 | 0.036 | 0.034 | 0.039 | 0.047 |
| 2.88 | 0.036 | 0.035 | 0.036 | 0.038 | 0.039 | 0.051 |
| 3.12 | 0.034 | 0.032 | 0.033 | 0.036 | 0.043 | 0.051 |
| 3.38 | 0.026 | 0.025 | 0.033 | 0.036 | 0.054 | 0.056 |
| 3.62 | 0.025 | 0.022 | 0.037 | 0.048 | 0.065 | 0.067 |
| 3.88 | 0.022 | 0.026 | 0.042 | 0.060 | 0.081 | 0.078 |
| 4.12 | 0.020 | 0.046 | 0.063 | 0.065 | 0.095 | 0.093 |
| 4.38 | 0.053 | 0.082 | 0.082 | 0.067 | 0.098 | 0.115 |
| 4.62 | 0.072 | 0.088 | 0.077 | 0.086 | 0.111 | 0.132 |
| 4.88 | 0.040 | 0.085 | 0.092 | 0.134 | 0.142 | 0.144 |
| 5.12 | 0.082 | 0.120 | 0.142 | 0.178 | 0.169 | 0.163 |
| 5.38 | 0.162 | 0.173 | 0.182 | 0.201 | 0.185 | 0.199 |
| 5.62 | 0.223 | 0.257 | 0.196 | 0.217 | 0.229 | 0.236 |
| 5.88 | 0.238 | 0.307 | 0.220 | 0.245 | 0.270 | 0.250 |
| 6.12 | 0.315 | 0.300 | 0.285 | 0.288 | 0.286 | 0.247 |
| 6.38 | 0.370 | 0.291 | 0.332 | 0.311 | 0.291 | 0.231 |
| 6.62 | 0.237 | 0.306 | 0.345 | 0.313 | 0.256 | 0.218 |
| 6.88 | 0.268 | 0.364 | 0.331 | 0.295 | 0.210 | 0.203 |
| 7.12 | 0.420 | 0.361 | 0.280 | 0.242 | 0.188 | 0.173 |
| 7.38 | 0.453 | 0.285 | 0.221 | 0.181 | 0.163 | 0.152 |
| 7.62 | 0.258 | 0.197 | 0.168 | 0.139 | 0.133 | 0.132 |
| 7.88 | 0.132 | 0.125 | 0.134 | 0.118 | 0.108 | 0.110 |
| 8.12 | 0.117 | 0.086 | 0.109 | 0.100 | 0.094 | 0.103 |
| 8.38 | 0.159 | 0.061 | 0.078 | 0.078 | 0.086 | 0.089 |
| 8.62 | 0.050 | 0.039 | 0.055 | 0.056 | 0.069 | 0.070 |
| 8.88 | 0.002 | 0.026 | 0.040 | 0.042 | 0.052 | 0.056 |
| 9.12 | 0.000 | 0.019 | 0.030 | 0.034 | 0.041 | 0.044 |
| 9.38 | 0.000 | 0.014 | 0.024 | 0.029 | 0.032 | 0.034 |
| 9.62 | 0.000 | 0.010 | 0.019 | 0.024 | 0.026 | 0.029 |

The spectrum of Ca in 1/THz, smoothed by a Gaussian of σ = 0.15 THz, up to 9.6 THz and without the empty rows:

| THz | Harmonic | 300 K | 650 K | 1000 K | 1325 K | 1675 K |
| --- | --- | --- | --- | --- | --- | --- |
| 0.12 | 0.006 | 0.000 | 0.000 | 0.000 | 0.000 | 0.004 |
| 0.38 | 0.000 | 0.000 | 0.001 | 0.001 | 0.001 | 0.008 |
| 0.62 | 0.001 | 0.002 | 0.004 | 0.005 | 0.005 | 0.014 |
| 0.88 | 0.008 | 0.006 | 0.011 | 0.012 | 0.012 | 0.023 |
| 1.12 | 0.014 | 0.010 | 0.019 | 0.019 | 0.020 | 0.037 |
| 1.38 | 0.018 | 0.014 | 0.025 | 0.025 | 0.031 | 0.050 |
| 1.62 | 0.027 | 0.020 | 0.034 | 0.029 | 0.038 | 0.057 |
| 1.88 | 0.029 | 0.024 | 0.038 | 0.032 | 0.038 | 0.063 |
| 2.12 | 0.029 | 0.023 | 0.034 | 0.032 | 0.042 | 0.072 |
| 2.38 | 0.030 | 0.022 | 0.036 | 0.036 | 0.055 | 0.082 |
| 2.62 | 0.040 | 0.031 | 0.045 | 0.047 | 0.063 | 0.098 |
| 2.88 | 0.047 | 0.039 | 0.050 | 0.055 | 0.080 | 0.124 |
| 3.12 | 0.044 | 0.039 | 0.063 | 0.060 | 0.123 | 0.152 |
| 3.38 | 0.045 | 0.046 | 0.100 | 0.092 | 0.182 | 0.184 |
| 3.62 | 0.108 | 0.073 | 0.158 | 0.173 | 0.206 | 0.219 |
| 3.88 | 0.174 | 0.126 | 0.184 | 0.235 | 0.236 | 0.236 |
| 4.12 | 0.202 | 0.209 | 0.232 | 0.248 | 0.280 | 0.237 |
| 4.38 | 0.261 | 0.352 | 0.305 | 0.232 | 0.304 | 0.252 |
| 4.62 | 0.436 | 0.392 | 0.271 | 0.242 | 0.375 | 0.290 |
| 4.88 | 0.270 | 0.346 | 0.306 | 0.386 | 0.437 | 0.298 |
| 5.12 | 0.394 | 0.413 | 0.417 | 0.527 | 0.355 | 0.249 |
| 5.38 | 0.384 | 0.480 | 0.415 | 0.457 | 0.231 | 0.192 |
| 5.62 | 0.362 | 0.426 | 0.322 | 0.273 | 0.166 | 0.149 |
| 5.88 | 0.285 | 0.262 | 0.217 | 0.149 | 0.115 | 0.127 |
| 6.12 | 0.158 | 0.129 | 0.136 | 0.092 | 0.089 | 0.122 |
| 6.38 | 0.142 | 0.089 | 0.089 | 0.072 | 0.080 | 0.102 |
| 6.62 | 0.078 | 0.075 | 0.080 | 0.071 | 0.068 | 0.074 |
| 6.88 | 0.088 | 0.071 | 0.075 | 0.067 | 0.056 | 0.061 |
| 7.12 | 0.118 | 0.066 | 0.070 | 0.060 | 0.049 | 0.056 |
| 7.38 | 0.069 | 0.065 | 0.059 | 0.049 | 0.041 | 0.052 |
| 7.62 | 0.052 | 0.050 | 0.042 | 0.037 | 0.033 | 0.043 |
| 7.88 | 0.040 | 0.027 | 0.032 | 0.030 | 0.026 | 0.033 |
| 8.12 | 0.017 | 0.015 | 0.025 | 0.025 | 0.024 | 0.027 |
| 8.38 | 0.016 | 0.010 | 0.020 | 0.019 | 0.022 | 0.025 |
| 8.62 | 0.005 | 0.007 | 0.015 | 0.014 | 0.017 | 0.022 |
| 8.88 | 0.000 | 0.005 | 0.011 | 0.011 | 0.013 | 0.020 |
| 9.12 | 0.000 | 0.004 | 0.007 | 0.009 | 0.011 | 0.017 |
| 9.38 | 0.000 | 0.003 | 0.006 | 0.009 | 0.009 | 0.014 |
| 9.62 | 0.000 | 0.003 | 0.004 | 0.007 | 0.008 | 0.012 |

The spectrum of Sm in 1/THz, smoothed by a Gaussian of σ = 0.15 THz, up to 9.6 THz and without the empty rows:

| THz | Harmonic | 300 K | 650 K | 1000 K | 1325 K | 1675 K |
| --- | --- | --- | --- | --- | --- | --- |
| 0.12 | 0.021 | 0.000 | 0.001 | 0.002 | 0.004 | 0.011 |
| 0.38 | 0.002 | 0.003 | 0.006 | 0.012 | 0.014 | 0.031 |
| 0.62 | 0.008 | 0.023 | 0.033 | 0.049 | 0.048 | 0.082 |
| 0.88 | 0.058 | 0.073 | 0.111 | 0.123 | 0.118 | 0.167 |
| 1.12 | 0.134 | 0.148 | 0.215 | 0.218 | 0.215 | 0.258 |
| 1.38 | 0.209 | 0.233 | 0.274 | 0.293 | 0.317 | 0.338 |
| 1.62 | 0.267 | 0.296 | 0.311 | 0.322 | 0.387 | 0.387 |
| 1.88 | 0.315 | 0.333 | 0.350 | 0.351 | 0.413 | 0.394 |
| 2.12 | 0.346 | 0.332 | 0.363 | 0.380 | 0.398 | 0.360 |
| 2.38 | 0.341 | 0.320 | 0.376 | 0.363 | 0.376 | 0.322 |
| 2.62 | 0.362 | 0.349 | 0.361 | 0.332 | 0.354 | 0.305 |
| 2.88 | 0.376 | 0.360 | 0.304 | 0.320 | 0.306 | 0.266 |
| 3.12 | 0.333 | 0.332 | 0.265 | 0.291 | 0.254 | 0.215 |
| 3.38 | 0.277 | 0.319 | 0.273 | 0.259 | 0.202 | 0.179 |
| 3.62 | 0.302 | 0.301 | 0.261 | 0.204 | 0.141 | 0.139 |
| 3.88 | 0.299 | 0.194 | 0.159 | 0.112 | 0.087 | 0.096 |
| 4.12 | 0.109 | 0.073 | 0.066 | 0.058 | 0.055 | 0.066 |
| 4.38 | 0.023 | 0.035 | 0.036 | 0.035 | 0.040 | 0.049 |
| 4.62 | 0.018 | 0.027 | 0.025 | 0.026 | 0.035 | 0.042 |
| 4.88 | 0.008 | 0.019 | 0.020 | 0.026 | 0.030 | 0.036 |
| 5.12 | 0.010 | 0.019 | 0.019 | 0.029 | 0.025 | 0.030 |
| 5.38 | 0.011 | 0.021 | 0.019 | 0.027 | 0.021 | 0.027 |
| 5.62 | 0.013 | 0.023 | 0.017 | 0.023 | 0.020 | 0.025 |
| 5.88 | 0.014 | 0.021 | 0.014 | 0.020 | 0.018 | 0.022 |
| 6.12 | 0.015 | 0.019 | 0.014 | 0.018 | 0.016 | 0.019 |
| 6.38 | 0.017 | 0.018 | 0.016 | 0.016 | 0.015 | 0.016 |
| 6.62 | 0.010 | 0.018 | 0.016 | 0.015 | 0.013 | 0.014 |
| 6.88 | 0.011 | 0.020 | 0.014 | 0.013 | 0.011 | 0.013 |
| 7.12 | 0.018 | 0.018 | 0.011 | 0.010 | 0.009 | 0.011 |
| 7.38 | 0.021 | 0.013 | 0.009 | 0.007 | 0.008 | 0.010 |
| 7.62 | 0.012 | 0.009 | 0.007 | 0.006 | 0.007 | 0.008 |
| 7.88 | 0.006 | 0.006 | 0.006 | 0.006 | 0.006 | 0.007 |
| 8.12 | 0.005 | 0.004 | 0.005 | 0.005 | 0.005 | 0.007 |
| 8.38 | 0.007 | 0.003 | 0.004 | 0.004 | 0.004 | 0.006 |
| 8.62 | 0.002 | 0.002 | 0.003 | 0.003 | 0.003 | 0.004 |
| 8.88 | 0.000 | 0.001 | 0.002 | 0.002 | 0.003 | 0.003 |
| 9.12 | 0.000 | 0.001 | 0.001 | 0.002 | 0.002 | 0.003 |
| 9.38 | 0.000 | 0.001 | 0.001 | 0.002 | 0.002 | 0.002 |
| 9.62 | 0.000 | 0.001 | 0.001 | 0.001 | 0.001 | 0.002 |

The spectrum of Po in 1/THz, smoothed by a Gaussian of σ = 0.15 THz, up to 9.6 THz and without the empty rows:

| THz | Harmonic | 300 K | 650 K | 1000 K | 1325 K | 1675 K |
| --- | --- | --- | --- | --- | --- | --- |
| 0.12 | 0.029 | 0.001 | 0.001 | 0.002 | 0.003 | 0.006 |
| 0.38 | 0.002 | 0.004 | 0.009 | 0.014 | 0.013 | 0.029 |
| 0.62 | 0.018 | 0.039 | 0.053 | 0.068 | 0.060 | 0.096 |
| 0.88 | 0.145 | 0.131 | 0.184 | 0.201 | 0.178 | 0.203 |
| 1.12 | 0.294 | 0.272 | 0.371 | 0.386 | 0.347 | 0.331 |
| 1.38 | 0.407 | 0.406 | 0.454 | 0.476 | 0.477 | 0.472 |
| 1.62 | 0.443 | 0.436 | 0.434 | 0.411 | 0.488 | 0.512 |
| 1.88 | 0.384 | 0.395 | 0.401 | 0.347 | 0.421 | 0.447 |
| 2.12 | 0.369 | 0.343 | 0.359 | 0.335 | 0.351 | 0.376 |
| 2.38 | 0.308 | 0.276 | 0.308 | 0.296 | 0.319 | 0.310 |
| 2.62 | 0.269 | 0.269 | 0.276 | 0.290 | 0.316 | 0.269 |
| 2.88 | 0.305 | 0.314 | 0.260 | 0.308 | 0.289 | 0.231 |
| 3.12 | 0.287 | 0.308 | 0.230 | 0.263 | 0.233 | 0.187 |
| 3.38 | 0.227 | 0.277 | 0.218 | 0.205 | 0.161 | 0.144 |
| 3.62 | 0.209 | 0.245 | 0.188 | 0.145 | 0.098 | 0.102 |
| 3.88 | 0.183 | 0.148 | 0.104 | 0.075 | 0.060 | 0.067 |
| 4.12 | 0.056 | 0.047 | 0.039 | 0.038 | 0.040 | 0.045 |
| 4.38 | 0.007 | 0.016 | 0.020 | 0.025 | 0.029 | 0.033 |
| 4.62 | 0.005 | 0.011 | 0.015 | 0.019 | 0.023 | 0.027 |
| 4.88 | 0.004 | 0.009 | 0.013 | 0.017 | 0.019 | 0.022 |
| 5.12 | 0.004 | 0.010 | 0.012 | 0.017 | 0.016 | 0.017 |
| 5.38 | 0.003 | 0.010 | 0.010 | 0.014 | 0.012 | 0.014 |
| 5.62 | 0.003 | 0.008 | 0.008 | 0.011 | 0.009 | 0.011 |
| 5.88 | 0.002 | 0.005 | 0.006 | 0.008 | 0.007 | 0.008 |
| 6.12 | 0.002 | 0.003 | 0.004 | 0.005 | 0.005 | 0.006 |
| 6.38 | 0.001 | 0.002 | 0.003 | 0.004 | 0.004 | 0.005 |
| 6.62 | 0.001 | 0.002 | 0.002 | 0.003 | 0.003 | 0.004 |
| 6.88 | 0.000 | 0.001 | 0.002 | 0.002 | 0.003 | 0.003 |
| 7.12 | 0.001 | 0.001 | 0.002 | 0.002 | 0.002 | 0.003 |
| 7.38 | 0.001 | 0.001 | 0.001 | 0.001 | 0.002 | 0.002 |
| 7.62 | 0.000 | 0.001 | 0.001 | 0.001 | 0.001 | 0.002 |
| 7.88 | 0.000 | 0.000 | 0.001 | 0.001 | 0.001 | 0.001 |
| 8.12 | 0.000 | 0.000 | 0.000 | 0.001 | 0.001 | 0.001 |
| 8.38 | 0.000 | 0.000 | 0.000 | 0.000 | 0.001 | 0.001 |
| 8.62 | 0.000 | 0.000 | 0.000 | 0.000 | 0.000 | 0.001 |
| 8.88 | 0.000 | 0.000 | 0.000 | 0.000 | 0.000 | 0.001 |
| 9.12 | 0.000 | 0.000 | 0.000 | 0.000 | 0.000 | 0.001 |

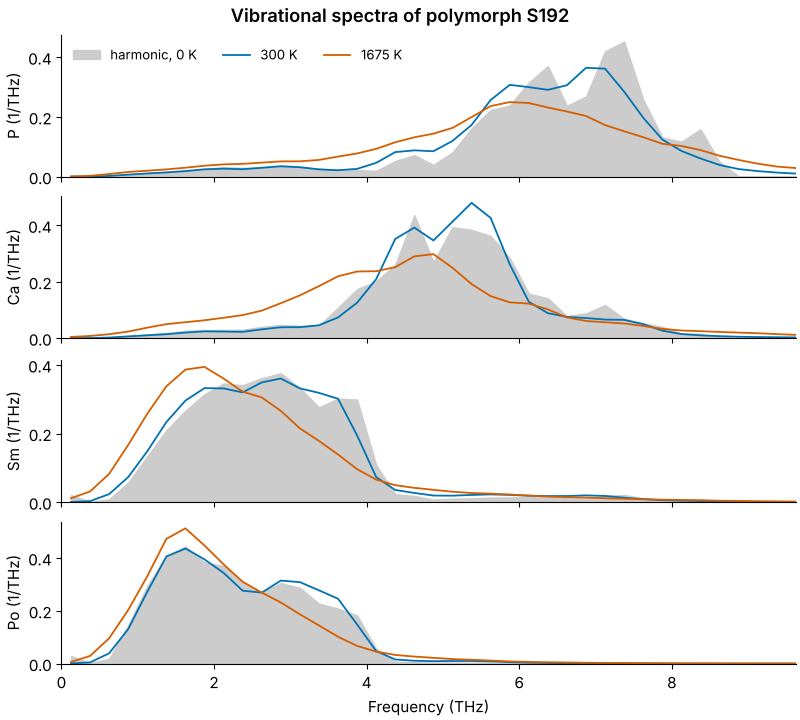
Each element's vibrational spectrum in polymorph S192, from its velocities at 300 and 1675 K, over the harmonic spectrum of the same box at 0 K (grey). Each curve has an area of 1.

Each element's mean frequency is the first moment of its spectrum before smoothing, from 0.2 THz to a quarter above the highest harmonic mode. Broad tails count in it, so it can rise while the peaks fall. The table has it in THz, with the error from the scatter between parts of the run, as a root mean square over the temperatures, and its change from the harmonic one.

| Element | Harmonic | 300 K | 650 K | 1000 K | 1325 K | 1675 K |
| --- | --- | --- | --- | --- | --- | --- |
| P | 6.34 | 6.24 ± 0.06 (−1.7%) | 6.18 ± 0.06 (−2.6%) | 6.11 ± 0.06 (−3.7%) | 5.99 ± 0.06 (−5.6%) | 5.93 ± 0.06 (−6.6%) |
| Ca | 5.08 | 5.11 ± 0.07 (+0.4%) | 4.98 ± 0.07 (−2.1%) | 4.94 ± 0.07 (−2.9%) | 4.70 ± 0.07 (−7.6%) | 4.60 ± 0.07 (−9.5%) |
| Sm | 2.79 | 2.79 ± 0.02 (+0.1%) | 2.63 ± 0.02 (−5.4%) | 2.60 ± 0.02 (−6.6%) | 2.52 ± 0.02 (−9.5%) | 2.51 ± 0.02 (−10.0%) |
| Po | 2.28 | 2.36 ± 0.03 (+3.8%) | 2.23 ± 0.03 (−1.9%) | 2.22 ± 0.03 (−2.3%) | 2.19 ± 0.03 (−3.7%) | 2.16 ± 0.03 (−5.3%) |

## Core-level photoemission of CaSm5Po4P3, polymorph S192

A core electron's binding energy is the cost of taking it out, and has two parts. The first is the depth of its level in the ground state, which follows the electrostatic potential at the atom. The second is the energy that the other electrons gain as they screen the hole. The second's change between crystals can outweigh the first's, so both are calculated. What the hole adds to the depth is E(hole) − E(ground) + the level in that supercell + the images' correction, or in a metal less the Fermi level in place of that correction. Softer PAW files move the zero of all levels, so a supercell's level differs from that in the crystal's own cell.

The depths come from the crystal's own cell, in r²SCAN at a cutoff of 500 eV, on the structure that r²SCAN+rVV10 relaxed. They are repeated in LAK, a meta-GGA of another design, for an error bar. A level includes exchange and correlation, and feels the potential over its own shell, so its shifts differ from shell to shell, and from those of the electrostatic potential at the core. The holes are made one at a time in supercells, in the same functional at 450 eV with the atoms held, and with softer PAW files for the atoms that only screen. They are made on sites that are picked to differ in depth and in neighbours, and each other site takes the screening of the one that is most like it in both.

Every energy with a hole holds a constant of that atom's PAW file, so the sums below aren't binding energies, and only their differences between crystals or sites have meaning. Each crystal's energies are counted from its own valence top, or from its Fermi level if it has no gap. A spectrometer counts from the Fermi level, whose place in a gap depends on the sample, so a measurement would shift all of one insulator's lines together, and their spacings are the safer test. Spin–orbit partners, multiplets and satellites aren't calculated.

Polymorph S192 has the space group P1 and 26 atoms in its cell. The 4f shell of Sm is frozen in the core, without spin.

They made up the lowest mixture of competing phases at 0 K in the learned potential of the structure search. DFT may favour another mixture, so a sample that split could hold other phases, with other spectra.

### CaSm5Po4P3, polymorph S192

Within 0.02 Å its space group is P1, and its cell of 26 atoms has these vectors in Å, which fix x, y and z: a₁ = (7.4625, 0.0274, 0.0067); a₂ = (2.5350, 9.4955, -0.0551); a₃ = (0.0537, -0.0622, 11.4237). Each atom's number in VASP's tables for this cell (a supercell has its own), its site and its fractional coordinates are:

```
  1 P1    0.56635 0.51884 0.31246
  2 P2    0.71529 0.12761 0.46582
  3 P3    0.86640 0.66931 0.61733
  4 P4    0.71683 0.59879 0.96564
  5 P5    0.14402 0.31992 0.38969
  6 P6    0.42915 0.46255 0.68286
  7 Ca1   0.77992 0.40733 0.52533
  8 Ca2   0.22392 0.58575 0.47072
  9 Sm1   0.63558 0.34142 0.88025
 10 Sm2   0.38272 0.66245 0.12233
 11 Sm3   0.90536 0.94285 0.64645
 12 Sm4   0.90212 0.46703 0.19449
 13 Sm5   0.37427 0.20125 0.58732
 14 Sm6   0.50052 0.25538 0.26951
 15 Sm7   0.77698 0.86860 0.03139
 16 Sm8   0.05271 0.06483 0.33626
 17 Sm9   0.06887 0.53842 0.80603
 18 Sm10  0.53403 0.71694 0.74236
 19 Po1   0.14933 0.82808 0.88921
 20 Po2   0.27444 0.38320 0.03458
 21 Po3   0.55402 0.03590 0.81942
 22 Po4   0.41515 0.96987 0.17269
 23 Po5   0.01168 0.23501 0.74825
 24 Po6   0.98556 0.75595 0.26438
 25 Po7   0.31363 0.88615 0.52664
 26 Po8   0.86342 0.16937 0.09590
```

| Site | Atoms in the cell | Neighbours (within 1.2 times either atom's nearest, as they are or scaled by covalent radii, with no atom but hydrogen between; a cation among anions lists only those) |
| --- | --- | --- |
| P1 | 1 | 3 Sm at 2.76–2.80 Å; 2 Ca at 2.97–3.05 Å |
| P2 | 1 | 4 Sm at 2.81–2.89 Å; 1 Ca at 2.99 Å |
| P3 | 1 | 3 Sm at 2.77–2.80 Å; 2 Ca at 3.00–3.06 Å |
| P4 | 1 | 6 Sm at 2.90–3.11 Å |
| P5 | 1 | 4 Sm at 2.83–3.01 Å; 2 Ca at 2.97–3.04 Å |
| P6 | 1 | 4 Sm at 2.83–2.94 Å; 2 Ca at 2.97–3.09 Å |
| Ca1 | 1 | 5 P at 2.97–3.09 Å; 1 Po at 3.31 Å |
| Ca2 | 1 | 4 P at 2.97–3.06 Å; 2 Po at 3.18–3.25 Å |
| Sm1 | 1 | 2 P at 2.83–2.91 Å; 4 Po at 3.10–3.28 Å |
| Sm2 | 1 | 2 P at 2.77–2.99 Å; 4 Po at 3.14–3.38 Å |
| Sm3 | 1 | 2 P at 2.80–2.89 Å; 4 Po at 3.20–3.37 Å |
| Sm4 | 1 | 3 P at 2.76–3.10 Å; 3 Po at 3.16–3.23 Å |
| Sm5 | 1 | 3 P at 2.81–2.91 Å; 3 Po at 3.21–3.31 Å |
| Sm6 | 1 | 3 P at 2.80–2.90 Å; 3 Po at 3.22–3.27 Å |
| Sm7 | 1 | 1 P at 2.90 Å; 5 Po at 3.07–3.26 Å |
| Sm8 | 1 | 2 P at 2.83–2.84 Å; 4 Po at 3.15–3.30 Å |
| Sm9 | 1 | 3 P at 2.77–3.11 Å; 3 Po at 3.18–3.22 Å |
| Sm10 | 1 | 3 P at 2.78–3.00 Å; 3 Po at 3.20–3.29 Å |
| Po1 | 1 | 5 Sm at 3.14–3.38 Å |
| Po2 | 1 | 5 Sm at 3.15–3.26 Å |
| Po3 | 1 | 5 Sm at 3.17–3.29 Å |
| Po4 | 1 | 4 Sm at 3.07–3.22 Å |
| Po5 | 1 | 4 Sm at 3.10–3.37 Å; 1 Ca at 3.31 Å |
| Po6 | 1 | 4 Sm at 3.15–3.30 Å; 1 Ca at 3.18 Å |
| Po7 | 1 | 4 Sm at 3.15–3.31 Å; 1 Ca at 3.25 Å |
| Po8 | 1 | 5 Sm at 3.15–3.27 Å |

The ground state in r²SCAN, on a 3×3×2 mesh, where the highest filled level is at 2.9736 and the lowest empty one at 3.2115 eV. Its core levels, by atom, are:

```
       N       E                     dE             d eps       ncg     rms          rms(c)
DAV:   8    -0.888967467850E+03   -0.83049E-06   -0.46540E-05  3888   0.358E-02
   1 F= -.88896747E+03 E0= -.88896747E+03  d E =-.276951E-09

the core state eigenenergies are
   1-  1s  -2102.3808  2s   -172.1788  2p   -122.3674
   2-  1s  -2102.4970  2s   -172.2862  2p   -122.4754
   3-  1s  -2102.4079  2s   -172.2009  2p   -122.3899
   4-  1s  -2103.2269  2s   -172.9560  2p   -123.1492
   5-  1s  -2102.8283  2s   -172.6006  2p   -122.7908
   6-  1s  -2102.8810  2s   -172.6620  2p   -122.8516
   7-  1s  -3980.6278  2s   -417.2985  2p   -338.0480
   8-  1s  -3980.9582  2s   -417.6280  2p   -338.3775
   9-  1s -46817.6843  2s  -7682.4639  2p  -6860.1429  3s  -1697.0831  3p  -1438.8511
       3d  -1089.9210  4s   -343.9192  4p   -258.2119  4d   -137.4309  4f     -6.4747
  10-  1s -46817.4820  2s  -7682.2596  2p  -6859.9388  3s  -1696.8753  3p  -1438.6433
       3d  -1089.7136  4s   -343.7058  4p   -257.9980  4d   -137.2161  4f     -6.2541
  11-  1s -46817.5442  2s  -7682.3202  2p  -6859.9998  3s  -1696.9321  3p  -1438.7001
       3d  -1089.7709  4s   -343.7564  4p   -258.0481  4d   -137.2653  4f     -6.2973
  12-  1s -46817.6216  2s  -7682.3989  2p  -6860.0783  3s  -1697.0126  3p  -1438.7807
       3d  -1089.8513  4s   -343.8398  4p   -258.1317  4d   -137.3494  4f     -6.3845
  13-  1s -46817.4981  2s  -7682.2791  2p  -6859.9581  3s  -1696.8974  3p  -1438.6655
       3d  -1089.7355  4s   -343.7321  4p   -258.0247  4d   -137.2437  4f     -6.2854
  14-  1s -46817.1157  2s  -7681.8984  2p  -6859.5770  3s  -1696.5220  3p  -1438.2900
       3d  -1089.3594  4s   -343.3652  4p   -257.6586  4d   -136.8788  4f     -5.9292
  15-  1s -46817.7825  2s  -7682.5598  2p  -6860.2389  3s  -1697.1780  3p  -1438.9461
       3d  -1090.0159  4s   -344.0126  4p   -258.3051  4d   -137.5236  4f     -6.5665
  16-  1s -46817.4942  2s  -7682.2744  2p  -6859.9533  3s  -1696.8953  3p  -1438.6633
       3d  -1089.7330  4s   -343.7342  4p   -258.0272  4d   -137.2466  4f     -6.2935
  17-  1s -46817.3029  2s  -7682.0840  2p  -6859.7628  3s  -1696.7046  3p  -1438.4727
       3d  -1089.5424  4s   -343.5431  4p   -257.8361  4d   -137.0555  4f     -6.1010
  18-  1s -46817.5254  2s  -7682.3049  2p  -6859.9840  3s  -1696.9221  3p  -1438.6902
       3d  -1089.7603  4s   -343.7550  4p   -258.0474  4d   -137.2660  4f     -6.3067
  19-  1s -93463.9733  2s -16908.3528  2p -14428.1747  3s  -4119.8766  3p  -3412.1151
       3d  -2715.0536  4s   -965.5394  4p   -732.5756  4d   -469.7680  4f   -181.4032
       5p   -105.3223
  20-  1s -93464.0311  2s -16908.4137  2p -14428.2354  3s  -4119.9393  3p  -3412.1778
       3d  -2715.1163  4s   -965.6044  4p   -732.6410  4d   -469.8336  4f   -181.4690
       5p   -105.3922
  21-  1s -93464.1597  2s -16908.5404  2p -14428.3622  3s  -4120.0648  3p  -3412.3033
       3d  -2715.2418  4s   -965.7283  4p   -732.7647  4d   -469.9571  4f   -181.5923
       5p   -105.5127
  22-  1s -93463.6937  2s -16908.0757  2p -14427.8975  3s  -4119.5999  3p  -3411.8384
       3d  -2714.7771  4s   -965.2628  4p   -732.2991  4d   -469.4915  4f   -181.1267
       5p   -105.0449
  23-  1s -93463.8796  2s -16908.2612  2p -14428.0830  3s  -4119.7856  3p  -3412.0241
       3d  -2714.9627  4s   -965.4489  4p   -732.4852  4d   -469.6777  4f   -181.3129
       5p   -105.2323
  24-  1s -93464.0530  2s -16908.4339  2p -14428.2558  3s  -4119.9577  3p  -3412.1962
       3d  -2715.1349  4s   -965.6201  4p   -732.6563  4d   -469.8487  4f   -181.4838
       5p   -105.4014
  25-  1s -93463.9916  2s -16908.3715  2p -14428.1934  3s  -4119.8947  3p  -3412.1332
       3d  -2715.0719  4s   -965.5566  4p   -732.5928  4d   -469.7851  4f   -181.4202
       5p   -105.3369
  26-  1s -93464.1416  2s -16908.5229  2p -14428.3447  3s  -4120.0476  3p  -3412.2862
       3d  -2715.2247  4s   -965.7116  4p   -732.7480  4d   -469.9405  4f   -181.5758
       5p   -105.4967
```

The ground state in LAK, on a 3×3×2 mesh, where the highest filled level is at 3.2717 and the lowest empty one at 3.5301 eV. Its core levels, by atom, are:

```
       N       E                     dE             d eps       ncg     rms          rms(c)
DAV:  10     0.835525160401E+03   -0.16726E-05   -0.41198E-06  2504   0.185E-02
   1 F= 0.83552516E+03 E0= 0.83552516E+03  d E =-.185013E-10

the core state eigenenergies are
   1-  1s  -2105.7828  2s   -174.2857  2p   -124.1759
   2-  1s  -2105.8987  2s   -174.3943  2p   -124.2849
   3-  1s  -2105.8111  2s   -174.3084  2p   -124.1990
   4-  1s  -2106.6315  2s   -175.0716  2p   -124.9655
   5-  1s  -2106.2327  2s   -174.7115  2p   -124.6031
   6-  1s  -2106.2850  2s   -174.7724  2p   -124.6634
   7-  1s  -3987.3309  2s   -420.4602  2p   -341.3581
   8-  1s  -3987.6810  2s   -420.8075  2p   -341.7055
   9-  1s -46845.9259  2s  -7698.7729  2p  -6877.8301  3s  -1703.4900  3p  -1445.5838
       3d  -1097.8097  4s   -347.2020  4p   -261.4318  4d   -140.3314  4f     -8.0046
  10-  1s -46845.7026  2s  -7698.5474  2p  -6877.6049  3s  -1703.2605  3p  -1445.3543
       3d  -1097.5807  4s   -346.9663  4p   -261.1956  4d   -140.0943  4f     -7.7612
  11-  1s -46845.7578  2s  -7698.6011  2p  -6877.6589  3s  -1703.3100  3p  -1445.4038
       3d  -1097.6307  4s   -347.0092  4p   -261.2379  4d   -140.1358  4f     -7.7959
  12-  1s -46845.8866  2s  -7698.7312  2p  -6877.7890  3s  -1703.4412  3p  -1445.5350
       3d  -1097.7619  4s   -347.1419  4p   -261.3707  4d   -140.2689  4f     -7.9305
  13-  1s -46845.7682  2s  -7698.6170  2p  -6877.6743  3s  -1703.3321  3p  -1445.4259
       3d  -1097.6521  4s   -347.0410  4p   -261.2707  4d   -140.1704  4f     -7.8392
  14-  1s -46845.3636  2s  -7698.2147  2p  -6877.2715  3s  -1702.9357  3p  -1445.0294
       3d  -1097.2549  4s   -346.6541  4p   -260.8846  4d   -139.7856  4f     -7.4648
  15-  1s -46846.0006  2s  -7698.8447  2p  -6877.9020  3s  -1703.5619  3p  -1445.6556
       3d  -1097.8814  4s   -347.2738  4p   -261.5033  4d   -140.4025  4f     -8.0762
  16-  1s -46845.7423  2s  -7698.5902  2p  -6877.6472  3s  -1703.3089  3p  -1445.4026
       3d  -1097.6283  4s   -347.0235  4p   -261.2536  4d   -140.1536  4f     -7.8296
  17-  1s -46845.5462  2s  -7698.3949  2p  -6877.4520  3s  -1703.1126  3p  -1445.2064
       3d  -1097.4322  4s   -346.8257  4p   -261.0557  4d   -139.9557  4f     -7.6295
  18-  1s -46845.7948  2s  -7698.6420  2p  -6877.6994  3s  -1703.3559  3p  -1445.4497
       3d  -1097.6760  4s   -347.0628  4p   -261.2923  4d   -140.1915  4f     -7.8590
  19-  1s -93499.1740  2s -16931.5471  2p -14453.9017  3s  -4130.5160  3p  -3423.4216
       3d  -2727.7261  4s   -970.6342  4p   -737.6042  4d   -474.9349  4f   -186.1450
       5p   -107.2275
  20-  1s -93499.2218  2s -16931.5980  2p -14453.9525  3s  -4130.5687  3p  -3423.4743
       3d  -2727.7788  4s   -970.6891  4p   -737.6594  4d   -474.9904  4f   -186.2007
       5p   -107.2883
  21-  1s -93499.3661  2s -16931.7404  2p -14454.0949  3s  -4130.7099  3p  -3423.6155
       3d  -2727.9201  4s   -970.8289  4p   -737.7990  4d   -475.1298  4f   -186.3400
       5p   -107.4243
  22-  1s -93498.9174  2s -16931.2928  2p -14453.6474  3s  -4130.2613  3p  -3423.1669
       3d  -2727.4717  4s   -970.3786  4p   -737.3485  4d   -474.6793  4f   -185.8893
       5p   -106.9706
  23-  1s -93499.0738  2s -16931.4490  2p -14453.8035  3s  -4130.4182  3p  -3423.3238
       3d  -2727.6285  4s   -970.5365  4p   -737.5066  4d   -474.8374  4f   -186.0475
       5p   -107.1309
  24-  1s -93499.2411  2s -16931.6152  2p -14453.9698  3s  -4130.5839  3p  -3423.4895
       3d  -2727.7942  4s   -970.7015  4p   -737.6715  4d   -475.0022  4f   -186.2122
       5p   -107.2938
  25-  1s -93499.1954  2s -16931.5685  2p -14453.9231  3s  -4130.5366  3p  -3423.4422
       3d  -2727.7469  4s   -970.6536  4p   -737.6235  4d   -474.9541  4f   -186.1641
       5p   -107.2440
  26-  1s -93499.3473  2s -16931.7223  2p -14454.0768  3s  -4130.6921  3p  -3423.5977
       3d  -2727.9023  4s   -970.8114  4p   -737.7816  4d   -475.1125  4f   -186.3227
       5p   -107.4079
```

A level's depth is the highest filled level less its own energy:

| Site | Shell | Depth in r²SCAN (eV) | Depth in LAK (eV) |
| --- | --- | --- | --- |
| P1 | 2p | 125.341 | 127.448 |
| P2 | 2p | 125.449 | 127.557 |
| P3 | 2p | 125.364 | 127.471 |
| P4 | 2p | 126.123 | 128.237 |
| P5 | 2p | 125.764 | 127.875 |
| P6 | 2p | 125.825 | 127.935 |
| Ca1 | 2p | 341.022 | 344.630 |
| Ca2 | 2p | 341.351 | 344.977 |
| Sm1 | 3d | 1092.895 | 1101.081 |
| Sm2 | 3d | 1092.687 | 1100.852 |
| Sm3 | 3d | 1092.745 | 1100.902 |
| Sm4 | 3d | 1092.825 | 1101.034 |
| Sm5 | 3d | 1092.709 | 1100.924 |
| Sm6 | 3d | 1092.333 | 1100.527 |
| Sm7 | 3d | 1092.990 | 1101.153 |
| Sm8 | 3d | 1092.707 | 1100.900 |
| Sm9 | 3d | 1092.516 | 1100.704 |
| Sm10 | 3d | 1092.734 | 1100.948 |
| Po1 | 4f | 184.377 | 189.417 |
| Po2 | 4f | 184.443 | 189.472 |
| Po3 | 4f | 184.566 | 189.612 |
| Po4 | 4f | 184.100 | 189.161 |
| Po5 | 4f | 184.287 | 189.319 |
| Po6 | 4f | 184.457 | 189.484 |
| Po7 | 4f | 184.394 | 189.436 |
| Po8 | 4f | 184.549 | 189.594 |

Its holes are made in a supercell of 52 atoms, in which a hole's images lie at least 10.7 Å away. The electron leaves the cell, whose charge a uniform background cancels.

The charge's images are screened by the electrons' permittivity, which r²SCAN gives, for independent particles and at zero frequency, as:

```
  frequency dependent      REAL DIELECTRIC FUNCTION (independent particle, no local field effects) density-density
     E(ev)        X           Y           Z
  ------------------------------------------------
    0.000000   13.062811   12.106370   12.996753
```

Only the diagonal is shown and used.

With it, Ewald's sum for a point charge in this supercell gives 0.138 eV, which the images have taken off the hole's energy and is added back.

A hole in P1's 2p shell, on a 3×2×2 mesh. The settings with the hole are below, and then the last cycles without it and with it.

```
ENCUT = 450
LREAL = Auto
NBANDS = 212
ISMEAR = 0
SIGMA = 0.03
METAGGA = R2SCAN
ICORELEVEL = 2
CLNT = 1
CLN = 2
CLL = 1
CLZ = 1
NELECT = 408.0

       N       E                     dE             d eps       ncg     rms          rms(c)
DAV:   7    -0.175934578132E+04    0.54523E-04   -0.36803E-04  3160   0.439E-02    0.995E-02
DAV:   8    -0.175934578829E+04   -0.69678E-05   -0.15082E-04  2440   0.291E-02
   1 F= -.17593458E+04 E0= -.17593458E+04  d E =-.976750E-07
the core state eigenenergies are
   1-  1s  -2101.3743  2s   -171.1728  2p   -121.3615

       N       E                     dE             d eps       ncg     rms          rms(c)
DAV:  13    -0.180184947095E+04    0.41628E-04   -0.52832E-04  2952   0.485E-02    0.468E-02
DAV:  14    -0.180184949734E+04   -0.26383E-04   -0.16394E-04  2496   0.246E-02
   1 F= -.18018495E+04 E0= -.18018495E+04  d E =-.317985E-06
```

VASP's list of core levels for the supercell without the hole has it at -121.3615 eV. So the hole adds (-1801.849) − (-1759.346) + (-121.362) + 0.138 = -163.727 eV to the level's depth.

A hole in P2's 2p shell, on a 3×2×2 mesh. The settings with the hole are below, and then the last cycles without it and with it.

```
ENCUT = 450
LREAL = Auto
NBANDS = 212
ISMEAR = 0
SIGMA = 0.03
METAGGA = R2SCAN
ICORELEVEL = 2
CLNT = 1
CLN = 2
CLL = 1
CLZ = 1
NELECT = 408.0

       N       E                     dE             d eps       ncg     rms          rms(c)
DAV:   6    -0.175934508786E+04    0.28058E-04   -0.10684E-03  3864   0.665E-02    0.230E-01
DAV:   7    -0.175934504467E+04    0.43192E-04   -0.35305E-04  3064   0.439E-02
   1 F= -.17593450E+04 E0= -.17593450E+04  d E =-.977440E-07
the core state eigenenergies are
   1-  1s  -2101.4947  2s   -171.2835  2p   -121.4727

       N       E                     dE             d eps       ncg     rms          rms(c)
DAV:  12    -0.180173885227E+04   -0.15807E-03   -0.10644E-03  3352   0.592E-02    0.573E-02
DAV:  13    -0.180173880072E+04    0.51555E-04   -0.30986E-04  2528   0.386E-02
   1 F= -.18017388E+04 E0= -.18017388E+04  d E =-.219462E-05
```

VASP's list of core levels for the supercell without the hole has it at -121.4727 eV. So the hole adds (-1801.739) − (-1759.345) + (-121.473) + 0.138 = -163.729 eV to the level's depth.

A hole in P4's 2p shell, on a 3×2×2 mesh. The settings with the hole are below, and then the last cycles without it and with it.

```
ENCUT = 450
LREAL = Auto
NBANDS = 212
ISMEAR = 0
SIGMA = 0.03
METAGGA = R2SCAN
ICORELEVEL = 2
CLNT = 1
CLN = 2
CLL = 1
CLZ = 1
NELECT = 408.0

       N       E                     dE             d eps       ncg     rms          rms(c)
DAV:   6    -0.175934651176E+04    0.23978E-04   -0.10312E-03  3904   0.647E-02    0.227E-01
DAV:   7    -0.175934648169E+04    0.30069E-04   -0.30490E-04  2936   0.419E-02
   1 F= -.17593465E+04 E0= -.17593465E+04  d E =-.966144E-07
the core state eigenenergies are
   1-  1s  -2102.2209  2s   -171.9508  2p   -122.1440

       N       E                     dE             d eps       ncg     rms          rms(c)
DAV:  13    -0.180107142114E+04    0.80534E-04   -0.19210E-04  2352   0.301E-02    0.790E-02
DAV:  14    -0.180107141249E+04    0.86589E-05   -0.11385E-04  2416   0.226E-02
   1 F= -.18010714E+04 E0= -.18010714E+04  d E =-.328643E-06
```

VASP's list of core levels for the supercell without the hole has it at -122.1440 eV. So the hole adds (-1801.071) − (-1759.346) + (-122.144) + 0.138 = -163.731 eV to the level's depth.

A hole in P5's 2p shell, on a 3×2×2 mesh. The settings with the hole are below, and then the last cycles without it and with it.

```
ENCUT = 450
LREAL = Auto
NBANDS = 212
ISMEAR = 0
SIGMA = 0.03
METAGGA = R2SCAN
ICORELEVEL = 2
CLNT = 1
CLN = 2
CLL = 1
CLZ = 1
NELECT = 408.0

       N       E                     dE             d eps       ncg     rms          rms(c)
DAV:   6    -0.175934705748E+04    0.19830E-04   -0.10189E-03  3768   0.559E-02    0.228E-01
DAV:   7    -0.175934706538E+04   -0.78948E-05   -0.26525E-04  2864   0.404E-02
   1 F= -.17593471E+04 E0= -.17593471E+04  d E =-.913005E-07
the core state eigenenergies are
   1-  1s  -2101.8213  2s   -171.5938  2p   -121.7840

       N       E                     dE             d eps       ncg     rms          rms(c)
DAV:  13    -0.180139399163E+04    0.79133E-04   -0.35476E-04  2624   0.365E-02    0.767E-02
DAV:  14    -0.180139399542E+04   -0.37934E-05   -0.15456E-04  2456   0.258E-02
   1 F= -.18013940E+04 E0= -.18013940E+04  d E =-.249049E-05
```

VASP's list of core levels for the supercell without the hole has it at -121.7840 eV. So the hole adds (-1801.394) − (-1759.347) + (-121.784) + 0.138 = -163.693 eV to the level's depth.

A hole in Ca1's 2p shell, on a 3×2×2 mesh. The settings with the hole are below, and then the last cycles without it and with it.

```
ENCUT = 450
LREAL = Auto
NBANDS = 213
ISMEAR = 0
SIGMA = 0.03
NELECT = 410.0
METAGGA = R2SCAN
ICORELEVEL = 2
CLNT = 2
CLN = 2
CLL = 1
CLZ = 1

       N       E                     dE             d eps       ncg     rms          rms(c)
DAV:   7    -0.176428922622E+04   -0.18338E-03   -0.14590E-03  3618   0.993E-02    0.125E-01
DAV:   8    -0.176428923611E+04   -0.98814E-05   -0.40429E-04  3336   0.537E-02
   1 F= -.17642892E+04 E0= -.17642892E+04  d E =-.928605E-07
the core state eigenenergies are
  13-  1s  -3979.5399  2s   -416.2299  2p   -336.9773

       N       E                     dE             d eps       ncg     rms          rms(c)
DAV:  13    -0.193506212968E+04   -0.24654E-05   -0.65902E-04  4064   0.675E-02    0.135E-01
DAV:  14    -0.193506213821E+04   -0.85300E-05   -0.40182E-05  2048   0.246E-02
   1 F= -.19350621E+04 E0= -.19350620E+04  d E =-.366948E-03
```

VASP's list of core levels for the supercell without the hole has it at -336.9773 eV. So the hole adds (-1935.062) − (-1764.289) + (-336.977) + 0.138 = -507.612 eV to the level's depth.

A hole in Ca2's 2p shell, on a 3×2×2 mesh. The hole pulls an empty level down to the valence top or below it, and the gap, which is negative if an empty level of one spin lies under a filled one of the other, goes from 0.19 to 0.03 eV. Electrons flow into that level, and the charge may spread. The settings with the hole are below, and then the last cycles without it and with it.

```
ENCUT = 450
LREAL = Auto
NBANDS = 213
ISMEAR = 0
SIGMA = 0.03
NELECT = 410.0
METAGGA = R2SCAN
ICORELEVEL = 2
CLNT = 2
CLN = 2
CLL = 1
CLZ = 1

       N       E                     dE             d eps       ncg     rms          rms(c)
DAV:   6    -0.176428966749E+04    0.29841E-05   -0.12677E-03  4512   0.101E-01    0.238E-01
DAV:   7    -0.176428965292E+04    0.14570E-04   -0.19000E-04  2752   0.476E-02
   1 F= -.17642897E+04 E0= -.17642897E+04  d E =-.100242E-06
the core state eigenenergies are
  13-  1s  -3979.8758  2s   -416.5655  2p   -337.3129

       N       E                     dE             d eps       ncg     rms          rms(c)
DAV:  13    -0.193478024398E+04   -0.48780E-04   -0.22948E-03  4280   0.863E-02    0.157E-01
DAV:  14    -0.193478026626E+04   -0.22280E-04   -0.27218E-04  2312   0.301E-02
   1 F= -.19347803E+04 E0= -.19347792E+04  d E =-.211124E-02
```

VASP's list of core levels for the supercell without the hole has it at -337.3129 eV. So the hole adds (-1934.779) − (-1764.290) + (-337.313) + 0.138 = -507.665 eV to the level's depth.

A hole in Sm2's 3d shell, on a 3×2×2 mesh. The settings with the hole are below, and then the last cycles without it and with it.

```
ENCUT = 450
LREAL = Auto
NBANDS = 212
ISMEAR = 0
SIGMA = 0.03
METAGGA = R2SCAN
ICORELEVEL = 2
CLNT = 3
CLN = 3
CLL = 2
CLZ = 1
NELECT = 408.0

       N       E                     dE             d eps       ncg     rms          rms(c)
DAV:   6    -0.175933678458E+04    0.19237E-04   -0.92307E-04  3816   0.526E-02    0.221E-01
DAV:   7    -0.175933678330E+04    0.12747E-05   -0.28424E-04  2888   0.397E-02
   1 F= -.17593368E+04 E0= -.17593368E+04  d E =-.917423E-07
the core state eigenenergies are
  17-  1s -46816.4633  2s  -7681.2405  2p  -6858.9198  3s  -1695.8563  3p  -1437.6244
       3d  -1088.6946  4s   -342.6872  4p   -256.9794  4d   -136.1975  4f     -5.2360

       N       E                     dE             d eps       ncg     rms          rms(c)
DAV:  14    -0.180747500692E+04   -0.19741E-03   -0.10732E-03  3632   0.647E-02    0.104E+00
DAV:  15    -0.180747503245E+04   -0.25534E-04   -0.54016E-05  2080   0.218E-02
   1 F= -.18074750E+04 E0= -.18074750E+04  d E =-.149616E-03
```

VASP's list of core levels for the supercell without the hole has it at -1088.6946 eV. So the hole adds (-1807.475) − (-1759.337) + (-1088.695) + 0.138 = -1136.695 eV to the level's depth.

A hole in Sm4's 3d shell, on a 3×2×2 mesh. The hole pulls an empty level down to the valence top or below it, and the gap, which is negative if an empty level of one spin lies under a filled one of the other, goes from 0.19 to 0.04 eV. Electrons flow into that level, and the charge may spread. The settings with the hole are below, and then the last cycles without it and with it.

```
ENCUT = 450
LREAL = Auto
NBANDS = 212
ISMEAR = 0
SIGMA = 0.03
METAGGA = R2SCAN
ICORELEVEL = 2
CLNT = 3
CLN = 3
CLL = 2
CLZ = 1
NELECT = 408.0

       N       E                     dE             d eps       ncg     rms          rms(c)
DAV:   6    -0.175933678458E+04    0.19236E-04   -0.92307E-04  3816   0.526E-02    0.221E-01
DAV:   7    -0.175933678330E+04    0.12748E-05   -0.28424E-04  2888   0.397E-02
   1 F= -.17593368E+04 E0= -.17593368E+04  d E =-.917423E-07
the core state eigenenergies are
  17-  1s -46816.6044  2s  -7681.3815  2p  -6859.0609  3s  -1695.9954  3p  -1437.7635
       3d  -1088.8340  4s   -342.8230  4p   -257.1149  4d   -136.3326  4f     -5.3682

       N       E                     dE             d eps       ncg     rms          rms(c)
DAV:  27    -0.180732716158E+04    0.12005E-03   -0.16483E-04  2728   0.238E-02    0.554E-01
DAV:  28    -0.180732714967E+04    0.11905E-04   -0.20453E-05  1984   0.127E-02
   1 F= -.18073271E+04 E0= -.18073262E+04  d E =-.191892E-02
```

VASP's list of core levels for the supercell without the hole has it at -1088.8340 eV. So the hole adds (-1807.326) − (-1759.337) + (-1088.834) + 0.138 = -1136.686 eV to the level's depth.

A hole in Sm6's 3d shell, on a 3×2×2 mesh. The settings with the hole are below, and then the last cycles without it and with it.

```
ENCUT = 450
LREAL = Auto
NBANDS = 212
ISMEAR = 0
SIGMA = 0.03
METAGGA = R2SCAN
ICORELEVEL = 2
CLNT = 3
CLN = 3
CLL = 2
CLZ = 1
NELECT = 408.0

       N       E                     dE             d eps       ncg     rms          rms(c)
DAV:   6    -0.175933678458E+04    0.19236E-04   -0.92307E-04  3816   0.526E-02    0.221E-01
DAV:   7    -0.175933678331E+04    0.12742E-05   -0.28424E-04  2888   0.397E-02
   1 F= -.17593368E+04 E0= -.17593368E+04  d E =-.917423E-07
the core state eigenenergies are
  17-  1s -46816.1002  2s  -7680.8828  2p  -6858.5614  3s  -1695.5065  3p  -1437.2745
       3d  -1088.3438  4s   -342.3500  4p   -256.6435  4d   -135.8636  4f     -4.9145

       N       E                     dE             d eps       ncg     rms          rms(c)
DAV:  36    -0.180776386617E+04    0.11404E-03   -0.15125E-04  2704   0.219E-02    0.293E-01
DAV:  37    -0.180776383369E+04    0.32480E-04   -0.31293E-05  1984   0.149E-02
   1 F= -.18077638E+04 E0= -.18077635E+04  d E =-.710883E-03
```

VASP's list of core levels for the supercell without the hole has it at -1088.3438 eV. So the hole adds (-1807.763) − (-1759.337) + (-1088.344) + 0.138 = -1136.633 eV to the level's depth.

A hole in Sm7's 3d shell, on a 3×2×2 mesh. The settings with the hole are below, and then the last cycles without it and with it.

```
ENCUT = 450
LREAL = Auto
NBANDS = 212
ISMEAR = 0
SIGMA = 0.03
METAGGA = R2SCAN
ICORELEVEL = 2
CLNT = 3
CLN = 3
CLL = 2
CLZ = 1
NELECT = 408.0

       N       E                     dE             d eps       ncg     rms          rms(c)
DAV:   6    -0.175933678458E+04    0.19236E-04   -0.92307E-04  3816   0.526E-02    0.221E-01
DAV:   7    -0.175933678330E+04    0.12742E-05   -0.28424E-04  2888   0.397E-02
   1 F= -.17593368E+04 E0= -.17593368E+04  d E =-.917423E-07
the core state eigenenergies are
  17-  1s -46816.7651  2s  -7681.5419  2p  -6859.2210  3s  -1696.1603  3p  -1437.9284
       3d  -1088.9982  4s   -342.9953  4p   -257.2878  4d   -136.5063  4f     -5.5500

       N       E                     dE             d eps       ncg     rms          rms(c)
DAV:  19    -0.180725214609E+04    0.42074E-03   -0.26186E-03  4240   0.776E-02    0.158E+00
DAV:  20    -0.180725212276E+04    0.23329E-04   -0.22552E-04  2856   0.314E-02
   1 F= -.18072521E+04 E0= -.18072518E+04  d E =-.673127E-03
```

VASP's list of core levels for the supercell without the hole has it at -1088.9982 eV. So the hole adds (-1807.252) − (-1759.337) + (-1088.998) + 0.138 = -1136.775 eV to the level's depth.

A hole in Sm8's 3d shell, on a 3×2×2 mesh. The settings with the hole are below, and then the last cycles without it and with it.

```
ENCUT = 450
LREAL = Auto
NBANDS = 212
ISMEAR = 0
SIGMA = 0.03
METAGGA = R2SCAN
ICORELEVEL = 2
CLNT = 3
CLN = 3
CLL = 2
CLZ = 1
NELECT = 408.0

       N       E                     dE             d eps       ncg     rms          rms(c)
DAV:   6    -0.175933678458E+04    0.19236E-04   -0.92307E-04  3816   0.526E-02    0.221E-01
DAV:   7    -0.175933678331E+04    0.12748E-05   -0.28424E-04  2888   0.397E-02
   1 F= -.17593368E+04 E0= -.17593368E+04  d E =-.917423E-07
the core state eigenenergies are
  17-  1s -46816.4781  2s  -7681.2581  2p  -6858.9370  3s  -1695.8792  3p  -1437.6472
       3d  -1088.7168  4s   -342.7185  4p   -257.0115  4d   -136.2308  4f     -5.2783

       N       E                     dE             d eps       ncg     rms          rms(c)
DAV:  15    -0.180745630306E+04    0.62886E-03   -0.62902E-03  4096   0.902E-02    0.631E-02
DAV:  16    -0.180745632431E+04   -0.21242E-04   -0.47514E-04  3432   0.443E-02
   1 F= -.18074563E+04 E0= -.18074561E+04  d E =-.476538E-03
```

VASP's list of core levels for the supercell without the hole has it at -1088.7168 eV. So the hole adds (-1807.456) − (-1759.337) + (-1088.717) + 0.138 = -1136.698 eV to the level's depth.

A hole in Sm10's 3d shell, on a 3×2×2 mesh. The hole pulls an empty level down to the valence top or below it, and the gap, which is negative if an empty level of one spin lies under a filled one of the other, goes from 0.19 to 0.02 eV. Electrons flow into that level, and the charge may spread. The settings with the hole are below, and then the last cycles without it and with it.

```
ENCUT = 450
LREAL = Auto
NBANDS = 212
ISMEAR = 0
SIGMA = 0.03
METAGGA = R2SCAN
ICORELEVEL = 2
CLNT = 3
CLN = 3
CLL = 2
CLZ = 1
NELECT = 408.0

       N       E                     dE             d eps       ncg     rms          rms(c)
DAV:   6    -0.175933678458E+04    0.19236E-04   -0.92307E-04  3816   0.526E-02    0.221E-01
DAV:   7    -0.175933678330E+04    0.12750E-05   -0.28424E-04  2888   0.397E-02
   1 F= -.17593368E+04 E0= -.17593368E+04  d E =-.917423E-07
the core state eigenenergies are
  17-  1s -46816.5109  2s  -7681.2902  2p  -6858.9693  3s  -1695.9076  3p  -1437.6757
       3d  -1088.7458  4s   -342.7409  4p   -257.0334  4d   -136.2520  4f     -5.2931

       N       E                     dE             d eps       ncg     rms          rms(c)
DAV:  18    -0.180739815375E+04   -0.28545E-03   -0.37905E-04  3336   0.364E-02    0.132E-01
DAV:  19    -0.180739811093E+04    0.42822E-04   -0.17866E-04  2848   0.282E-02
   1 F= -.18073981E+04 E0= -.18073968E+04  d E =-.260941E-02
```

VASP's list of core levels for the supercell without the hole has it at -1088.7458 eV. So the hole adds (-1807.397) − (-1759.337) + (-1088.746) + 0.138 = -1136.668 eV to the level's depth.

A hole in Po1's 4f shell, on a 3×2×2 mesh. The settings with the hole are below, and then the last cycles without it and with it.

```
ENCUT = 450
LREAL = Auto
NBANDS = 218
ISMEAR = 0
SIGMA = 0.03
NELECT = 420.0
METAGGA = R2SCAN
ICORELEVEL = 2
CLNT = 4
CLN = 4
CLL = 3
CLZ = 1

       N       E                     dE             d eps       ncg     rms          rms(c)
DAV:  22    -0.175924299318E+04    0.72398E-04   -0.17375E-03  4256   0.816E-02    0.239E-01
DAV:  23    -0.175924297699E+04    0.16192E-04   -0.76538E-05  2048   0.459E-02
   1 F= -.17592430E+04 E0= -.17592430E+04  d E =-.930023E-07
the core state eigenenergies are
  37-  1s -93463.0098  2s -16907.3928  2p -14427.2145  3s  -4118.9207  3p  -3411.1593
       3d  -2714.0974  4s   -964.5898  4p   -731.6267  4d   -468.8196  4f   -180.4551
       5p   -104.3820

       N       E                     dE             d eps       ncg     rms          rms(c)
DAV:  13    -0.208554016924E+04   -0.76309E-04   -0.45509E-04  3656   0.532E-02    0.448E-02
DAV:  14    -0.208554017081E+04   -0.15609E-05   -0.99269E-05  2286   0.358E-02
   1 F= -.20855402E+04 E0= -.20855402E+04  d E =-.926202E-10
```

VASP's list of core levels for the supercell without the hole has it at -180.4551 eV. So the hole adds (-2085.540) − (-1759.243) + (-180.455) + 0.138 = -506.614 eV to the level's depth.

A hole in Po3's 4f shell, on a 3×2×2 mesh. The settings with the hole are below, and then the last cycles without it and with it.

```
ENCUT = 450
LREAL = Auto
NBANDS = 218
ISMEAR = 0
SIGMA = 0.03
NELECT = 420.0
METAGGA = R2SCAN
ICORELEVEL = 2
CLNT = 4
CLN = 4
CLL = 3
CLZ = 1

       N       E                     dE             d eps       ncg     rms          rms(c)
DAV:  25    -0.175924461107E+04   -0.43801E-04   -0.97744E-04  3608   0.901E-02    0.246E-01
DAV:  26    -0.175924465089E+04   -0.39821E-04   -0.24452E-04  2744   0.457E-02
   1 F= -.17592447E+04 E0= -.17592447E+04  d E =-.733991E-07
the core state eigenenergies are
  37-  1s -93463.2007  2s -16907.5848  2p -14427.4065  3s  -4119.1134  3p  -3411.3520
       3d  -2714.2901  4s   -964.7834  4p   -731.8205  4d   -469.0134  4f   -180.6490
       5p   -104.5774

       N       E                     dE             d eps       ncg     rms          rms(c)
DAV:  10    -0.208534296555E+04   -0.22226E-04   -0.42053E-03  4448   0.173E-01    0.121E-01
DAV:  11    -0.208534300618E+04   -0.40630E-04   -0.39289E-04  3480   0.512E-02
   1 F= -.20853430E+04 E0= -.20853430E+04  d E =-.334643E-08
```

VASP's list of core levels for the supercell without the hole has it at -180.6490 eV. So the hole adds (-2085.343) − (-1759.245) + (-180.649) + 0.138 = -506.610 eV to the level's depth.

A hole in Po4's 4f shell, on a 3×2×2 mesh. The settings with the hole are below, and then the last cycles without it and with it.

```
ENCUT = 450
LREAL = Auto
NBANDS = 218
ISMEAR = 0
SIGMA = 0.03
NELECT = 420.0
METAGGA = R2SCAN
ICORELEVEL = 2
CLNT = 4
CLN = 4
CLL = 3
CLZ = 1

       N       E                     dE             d eps       ncg     rms          rms(c)
DAV:  18    -0.175924409309E+04    0.68991E-03   -0.25196E-03  4000   0.831E-02    0.220E-01
DAV:  19    -0.175924410872E+04   -0.15633E-04   -0.31595E-04  3376   0.523E-02
   1 F= -.17592441E+04 E0= -.17592441E+04  d E =-.872626E-07
the core state eigenenergies are
  37-  1s -93462.7289  2s -16907.1143  2p -14426.9359  3s  -4118.6425  3p  -3410.8811
       3d  -2713.8194  4s   -964.3116  4p   -731.3486  4d   -468.5415  4f   -180.1770
       5p   -104.1030

       N       E                     dE             d eps       ncg     rms          rms(c)
DAV:  11    -0.208586008622E+04   -0.10875E-03   -0.11657E-03  3720   0.646E-02    0.140E-01
DAV:  12    -0.208586011353E+04   -0.27304E-04   -0.98913E-05  2344   0.370E-02
   1 F= -.20858601E+04 E0= -.20858601E+04  d E =-.109169E-09
```

VASP's list of core levels for the supercell without the hole has it at -180.1770 eV. So the hole adds (-2085.860) − (-1759.244) + (-180.177) + 0.138 = -506.655 eV to the level's depth.

A hole in Po6's 4f shell, on a 3×2×2 mesh. The settings with the hole are below, and then the last cycles without it and with it.

```
ENCUT = 450
LREAL = Auto
NBANDS = 218
ISMEAR = 0
SIGMA = 0.03
NELECT = 420.0
METAGGA = R2SCAN
ICORELEVEL = 2
CLNT = 4
CLN = 4
CLL = 3
CLZ = 1

       N       E                     dE             d eps       ncg     rms          rms(c)
DAV:  12    -0.175924462384E+04   -0.12196E-04   -0.58722E-04  4072   0.621E-02    0.140E-01
DAV:  13    -0.175924462504E+04   -0.11947E-05   -0.43566E-05  1984   0.298E-02
   1 F= -.17592446E+04 E0= -.17592446E+04  d E =-.973152E-07
the core state eigenenergies are
  37-  1s -93463.0848  2s -16907.4694  2p -14427.2910  3s  -4118.9975  3p  -3411.2361
       3d  -2714.1743  4s   -964.6665  4p   -731.7035  4d   -468.8964  4f   -180.5319
       5p   -104.4580

       N       E                     dE             d eps       ncg     rms          rms(c)
DAV:  13    -0.208543057604E+04   -0.10253E-03   -0.55593E-04  3904   0.586E-02    0.455E-02
DAV:  14    -0.208543057760E+04   -0.15636E-05   -0.77112E-05  2200   0.327E-02
   1 F= -.20854306E+04 E0= -.20854306E+04  d E =-.287296E-07
```

VASP's list of core levels for the supercell without the hole has it at -180.5319 eV. So the hole adds (-2085.431) − (-1759.245) + (-180.532) + 0.138 = -506.580 eV to the level's depth.

| Site | Depth (eV) | Hole taken from | What it adds (eV) | Sum (eV) |
| --- | --- | --- | --- | --- |
| P1 | 125.341 | P1 | -163.727 | -38.386 |
| P2 | 125.449 | P2 | -163.729 | -38.280 |
| P3 | 125.364 | P1 | -163.727 | -38.364 |
| P4 | 126.123 | P4 | -163.731 | -37.608 |
| P5 | 125.764 | P5 | -163.693 | -37.929 |
| P6 | 125.825 | P5 | -163.693 | -37.868 |
| Ca1 | 341.022 | Ca1 | -507.612 | -166.591 |
| Ca2 | 341.351 | Ca2 | -507.665 | -166.314 |
| Sm1 | 1092.895 | Sm2 | -1136.695 | -43.800 |
| Sm2 | 1092.687 | Sm2 | -1136.695 | -44.008 |
| Sm3 | 1092.745 | Sm2 | -1136.695 | -43.950 |
| Sm4 | 1092.825 | Sm4 | -1136.686 | -43.861 |
| Sm5 | 1092.709 | Sm10 | -1136.668 | -43.959 |
| Sm6 | 1092.333 | Sm6 | -1136.633 | -44.300 |
| Sm7 | 1092.990 | Sm7 | -1136.775 | -43.786 |
| Sm8 | 1092.707 | Sm8 | -1136.698 | -43.992 |
| Sm9 | 1092.516 | Sm6 | -1136.633 | -44.117 |
| Sm10 | 1092.734 | Sm10 | -1136.668 | -43.934 |
| Po1 | 184.377 | Po1 | -506.614 | -322.238 |
| Po2 | 184.443 | Po1 | -506.614 | -322.172 |
| Po3 | 184.566 | Po3 | -506.610 | -322.044 |
| Po4 | 184.100 | Po4 | -506.655 | -322.555 |
| Po5 | 184.287 | Po6 | -506.580 | -322.294 |
| Po6 | 184.457 | Po6 | -506.580 | -322.123 |
| Po7 | 184.394 | Po6 | -506.580 | -322.186 |
| Po8 | 184.549 | Po3 | -506.610 | -322.060 |

### Sm2Po3, a competing phase

Within 0.02 Å its space group is Pnma, and its cell of 20 atoms has these vectors in Å, which fix x, y and z: a₁ = (4.4614, 0.0003, -0.0002); a₂ = (-0.0022, 12.4789, 0.0127); a₃ = (-0.0009, -0.0127, 12.2020). Each atom's number in VASP's tables for this cell (a supercell has its own), its site and its fractional coordinates are:

```
  1 Sm1   0.74996 0.01960 0.18825
  2 Sm1   0.75032 0.51961 0.31172
  3 Sm1   0.24989 0.98030 0.81169
  4 Sm1   0.24991 0.48041 0.68827
  5 Sm2   0.25003 0.80245 0.50373
  6 Sm2   0.24985 0.30258 0.99634
  7 Sm2   0.75013 0.19754 0.49644
  8 Sm2   0.74993 0.69748 0.00356
  9 Po1   0.74983 0.95757 0.62272
 10 Po1   0.75070 0.45775 0.87740
 11 Po1   0.24977 0.04237 0.37721
 12 Po1   0.25016 0.54233 0.12287
 13 Po2   0.24978 0.88210 0.05801
 14 Po2   0.25065 0.38216 0.44199
 15 Po2   0.74996 0.11791 0.94183
 16 Po2   0.75032 0.61786 0.55801
 17 Po3   0.74985 0.77693 0.30364
 18 Po3   0.74950 0.27689 0.19631
 19 Po3   0.24980 0.22319 0.69647
 20 Po3   0.24970 0.72297 0.80350
```

| Site | Atoms in the cell | Neighbours (within 1.2 times either atom's nearest, as they are or scaled by covalent radii, with no atom but hydrogen between; a cation among anions lists only those) |
| --- | --- | --- |
| Sm1 | 4 | 7 Po at 3.21–3.34 Å |
| Sm2 | 4 | 7 Po at 3.27–3.37 Å; 1 Po at 3.79 Å |
| Po1 | 4 | 5 Sm at 3.22–3.37 Å |
| Po2 | 4 | 5 Sm at 3.23–3.28 Å; 1 Po at 3.69 Å |
| Po3 | 4 | 4 Sm at 3.21–3.34 Å; 1 Po at 3.68 Å; 1 Sm at 3.79 Å |

The ground state in r²SCAN, on a 5×2×2 mesh, where the highest filled level is at 3.0781 and the lowest empty one at 3.1644 eV. Its core levels, by atom, are:

```
       N       E                     dE             d eps       ncg     rms          rms(c)
DAV:   9    -0.977537030371E+03    0.26206E-06   -0.30354E-06  2688   0.183E-02
   1 F= -.97753703E+03 E0= -.97753692E+03  d E =-.213709E-03

the core state eigenenergies are
   1-  1s -46818.0283  2s  -7682.7935  2p  -6860.4739  3s  -1697.3983  3p  -1439.1664
       3d  -1090.2376  4s   -344.2115  4p   -258.5019  4d   -137.7165  4f     -6.7420
   2-  1s -46818.0260  2s  -7682.7913  2p  -6860.4716  3s  -1697.3962  3p  -1439.1643
       3d  -1090.2355  4s   -344.2096  4p   -258.5000  4d   -137.7146  4f     -6.7402
   3-  1s -46818.0294  2s  -7682.7947  2p  -6860.4750  3s  -1697.3995  3p  -1439.1676
       3d  -1090.2388  4s   -344.2127  4p   -258.5030  4d   -137.7177  4f     -6.7431
   4-  1s -46818.0274  2s  -7682.7927  2p  -6860.4731  3s  -1697.3976  3p  -1439.1657
       3d  -1090.2369  4s   -344.2109  4p   -258.5013  4d   -137.7160  4f     -6.7415
   5-  1s -46818.2217  2s  -7682.9803  2p  -6860.6617  3s  -1697.5721  3p  -1439.3403
       3d  -1090.4131  4s   -344.3642  4p   -258.6526  4d   -137.8640  4f     -6.8691
   6-  1s -46818.2209  2s  -7682.9795  2p  -6860.6609  3s  -1697.5713  3p  -1439.3395
       3d  -1090.4123  4s   -344.3634  4p   -258.6518  4d   -137.8632  4f     -6.8683
   7-  1s -46818.2251  2s  -7682.9836  2p  -6860.6650  3s  -1697.5753  3p  -1439.3435
       3d  -1090.4164  4s   -344.3672  4p   -258.6556  4d   -137.8670  4f     -6.8719
   8-  1s -46818.2241  2s  -7682.9827  2p  -6860.6640  3s  -1697.5744  3p  -1439.3426
       3d  -1090.4154  4s   -344.3664  4p   -258.6548  4d   -137.8662  4f     -6.8712
   9-  1s -93464.1159  2s -16908.4930  2p -14428.3149  3s  -4120.0161  3p  -3412.2546
       3d  -2715.1931  4s   -965.6781  4p   -732.7142  4d   -469.9064  4f   -181.5415
       5p   -105.4591
  10-  1s -93464.1153  2s -16908.4923  2p -14428.3143  3s  -4120.0154  3p  -3412.2539
       3d  -2715.1924  4s   -965.6774  4p   -732.7135  4d   -469.9057  4f   -181.5408
       5p   -105.4584
  11-  1s -93464.1138  2s -16908.4908  2p -14428.3128  3s  -4120.0139  3p  -3412.2524
       3d  -2715.1909  4s   -965.6760  4p   -732.7121  4d   -469.9042  4f   -181.5394
       5p   -105.4570
  12-  1s -93464.1145  2s -16908.4915  2p -14428.3135  3s  -4120.0147  3p  -3412.2532
       3d  -2715.1917  4s   -965.6768  4p   -732.7129  4d   -469.9050  4f   -181.5402
       5p   -105.4579
  13-  1s -93464.2066  2s -16908.5862  2p -14428.4080  3s  -4120.1115  3p  -3412.3500
       3d  -2715.2884  4s   -965.7767  4p   -732.8132  4d   -470.0057  4f   -181.6411
       5p   -105.5656
  14-  1s -93464.2061  2s -16908.5857  2p -14428.4075  3s  -4120.1110  3p  -3412.3496
       3d  -2715.2879  4s   -965.7763  4p   -732.8128  4d   -470.0053  4f   -181.6406
       5p   -105.5651
  15-  1s -93464.2048  2s -16908.5843  2p -14428.4062  3s  -4120.1096  3p  -3412.3481
       3d  -2715.2865  4s   -965.7748  4p   -732.8112  4d   -470.0038  4f   -181.6391
       5p   -105.5635
  16-  1s -93464.2069  2s -16908.5866  2p -14428.4084  3s  -4120.1119  3p  -3412.3504
       3d  -2715.2887  4s   -965.7771  4p   -732.8136  4d   -470.0062  4f   -181.6415
       5p   -105.5661
  17-  1s -93463.9120  2s -16908.2854  2p -14428.1076  3s  -4119.8060  3p  -3412.0445
       3d  -2714.9831  4s   -965.4652  4p   -732.5010  4d   -469.6929  4f   -181.3277
       5p   -105.2408
  18-  1s -93463.9119  2s -16908.2853  2p -14428.1075  3s  -4119.8060  3p  -3412.0444
       3d  -2714.9830  4s   -965.4651  4p   -732.5009  4d   -469.6928  4f   -181.3276
       5p   -105.2407
  19-  1s -93463.9140  2s -16908.2874  2p -14428.1096  3s  -4119.8080  3p  -3412.0465
       3d  -2714.9851  4s   -965.4672  4p   -732.5030  4d   -469.6949  4f   -181.3297
       5p   -105.2429
  20-  1s -93463.9150  2s -16908.2884  2p -14428.1106  3s  -4119.8091  3p  -3412.0476
       3d  -2714.9862  4s   -965.4683  4p   -732.5041  4d   -469.6960  4f   -181.3308
       5p   -105.2440
```

The ground state in LAK, on a 5×2×2 mesh, where the highest filled level is at 3.4483 and the lowest empty one at 3.4819 eV. Its core levels, by atom, are:

```
       N       E                     dE             d eps       ncg     rms          rms(c)
DAV:  10     0.100091770338E+04   -0.17128E-05   -0.23114E-06  2688   0.193E-02
   1 F= 0.10009177E+04 E0= 0.10009183E+04  d E =-.123660E-02

the core state eigenenergies are
   1-  1s -46846.1399  2s  -7698.9721  2p  -6878.0305  3s  -1703.6776  3p  -1445.7715
       3d  -1097.9984  4s   -347.3707  4p   -261.5982  4d   -140.4934  4f     -8.1521
   2-  1s -46846.1378  2s  -7698.9700  2p  -6878.0283  3s  -1703.6756  3p  -1445.7694
       3d  -1097.9963  4s   -347.3689  4p   -261.5963  4d   -140.4916  4f     -8.1505
   3-  1s -46846.1411  2s  -7698.9733  2p  -6878.0316  3s  -1703.6788  3p  -1445.7726
       3d  -1097.9995  4s   -347.3718  4p   -261.5993  4d   -140.4945  4f     -8.1531
   4-  1s -46846.1391  2s  -7698.9713  2p  -6878.0297  3s  -1703.6769  3p  -1445.7707
       3d  -1097.9976  4s   -347.3701  4p   -261.5976  4d   -140.4928  4f     -8.1516
   5-  1s -46846.3132  2s  -7699.1383  2p  -6878.1978  3s  -1703.8301  3p  -1445.9240
       3d  -1098.1526  4s   -347.5010  4p   -261.7264  4d   -140.6182  4f     -8.2559
   6-  1s -46846.3125  2s  -7699.1376  2p  -6878.1970  3s  -1703.8293  3p  -1445.9232
       3d  -1098.1518  4s   -347.5003  4p   -261.7257  4d   -140.6175  4f     -8.2551
   7-  1s -46846.3165  2s  -7699.1416  2p  -6878.2010  3s  -1703.8332  3p  -1445.9271
       3d  -1098.1557  4s   -347.5039  4p   -261.7293  4d   -140.6211  4f     -8.2586
   8-  1s -46846.3154  2s  -7699.1406  2p  -6878.2000  3s  -1703.8323  3p  -1445.9261
       3d  -1098.1547  4s   -347.5031  4p   -261.7285  4d   -140.6203  4f     -8.2579
   9-  1s -93499.2618  2s -16931.6324  2p -14453.9871  3s  -4130.6012  3p  -3423.5068
       3d  -2727.8113  4s   -970.7194  4p   -737.6893  4d   -475.0199  4f   -186.2300
       5p   -107.3149
  10-  1s -93499.2610  2s -16931.6316  2p -14453.9863  3s  -4130.6004  3p  -3423.5060
       3d  -2727.8105  4s   -970.7185  4p   -737.6885  4d   -475.0191  4f   -186.2292
       5p   -107.3141
  11-  1s -93499.2602  2s -16931.6307  2p -14453.9854  3s  -4130.5996  3p  -3423.5052
       3d  -2727.8096  4s   -970.7176  4p   -737.6875  4d   -475.0181  4f   -186.2283
       5p   -107.3130
  12-  1s -93499.2609  2s -16931.6314  2p -14453.9861  3s  -4130.6003  3p  -3423.5059
       3d  -2727.8103  4s   -970.7184  4p   -737.6883  4d   -475.0189  4f   -186.2291
       5p   -107.3139
  13-  1s -93499.3489  2s -16931.7221  2p -14454.0767  3s  -4130.6930  3p  -3423.5986
       3d  -2727.9029  4s   -970.8141  4p   -737.7845  4d   -475.1154  4f   -186.3257
       5p   -107.4170
  14-  1s -93499.3486  2s -16931.7218  2p -14454.0763  3s  -4130.6926  3p  -3423.5983
       3d  -2727.9026  4s   -970.8138  4p   -737.7841  4d   -475.1151  4f   -186.3254
       5p   -107.4166
  15-  1s -93499.3470  2s -16931.7201  2p -14454.0747  3s  -4130.6910  3p  -3423.5966
       3d  -2727.9009  4s   -970.8121  4p   -737.7825  4d   -475.1134  4f   -186.3237
       5p   -107.4150
  16-  1s -93499.3493  2s -16931.7225  2p -14454.0770  3s  -4130.6934  3p  -3423.5990
       3d  -2727.9033  4s   -970.8146  4p   -737.7849  4d   -475.1159  4f   -186.3262
       5p   -107.4175
  17-  1s -93499.0716  2s -16931.4387  2p -14453.7936  3s  -4130.4052  3p  -3423.3107
       3d  -2727.6153  4s   -970.5203  4p   -737.4899  4d   -474.8202  4f   -186.0301
       5p   -107.1074
  18-  1s -93499.0716  2s -16931.4386  2p -14453.7936  3s  -4130.4051  3p  -3423.3107
       3d  -2727.6152  4s   -970.5203  4p   -737.4899  4d   -474.8202  4f   -186.0300
       5p   -107.1073
  19-  1s -93499.0735  2s -16931.4406  2p -14453.7956  3s  -4130.4071  3p  -3423.3127
       3d  -2727.6172  4s   -970.5223  4p   -737.4919  4d   -474.8222  4f   -186.0320
       5p   -107.1093
  20-  1s -93499.0745  2s -16931.4416  2p -14453.7965  3s  -4130.4081  3p  -3423.3136
       3d  -2727.6182  4s   -970.5233  4p   -737.4929  4d   -474.8232  4f   -186.0330
       5p   -107.1104
```

A level's depth is the highest filled level less its own energy:

| Site | Shell | Depth in r²SCAN (eV) | Depth in LAK (eV) |
| --- | --- | --- | --- |
| Sm1 | 3d | 1093.315 | 1101.446 |
| Sm2 | 3d | 1093.492 | 1101.602 |
| Po1 | 4f | 184.619 | 189.677 |
| Po2 | 4f | 184.719 | 189.774 |
| Po3 | 4f | 184.407 | 189.480 |

Its holes are made in a supercell of 60 atoms, in which a hole's images lie at least 13.0 Å away. The electron leaves the cell, whose charge a uniform background cancels.

With a gap under 0.15 eV its permittivity wasn't calculated, so the images aren't corrected for, and only its lines' spacings can be set against another crystal's.

A hole in Sm1's 3d shell, on a 2×2×2 mesh. The settings with the hole are below, and then the last cycles without it and with it.

```
ENCUT = 450
LREAL = Auto
NBANDS = 249
ISMEAR = 0
SIGMA = 0.03
METAGGA = R2SCAN
ICORELEVEL = 2
CLNT = 1
CLN = 3
CLL = 2
CLZ = 1
NELECT = 480.0

       N       E                     dE             d eps       ncg     rms          rms(c)
DAV:   6    -0.293596375965E+04    0.62011E-03   -0.43253E-03  4584   0.919E-02    0.162E-01
DAV:   7    -0.293596379533E+04   -0.35681E-04   -0.48241E-04  3696   0.357E-02
   1 F= -.29359638E+04 E0= -.29359630E+04  d E =-.150187E-02
the core state eigenenergies are
   1-  1s -46816.0839  2s  -7680.8484  2p  -6858.5288  3s  -1695.4533  3p  -1437.2214
       3d  -1088.2926  4s   -342.2667  4p   -256.5570  4d   -135.7716  4f     -4.7976

       N       E                     dE             d eps       ncg     rms          rms(c)
DAV:  20    -0.298473604747E+04    0.86584E-04   -0.54874E-04  3712   0.236E-02    0.906E-02
DAV:  21    -0.298473604397E+04    0.35054E-05   -0.56082E-05  2384   0.115E-02
   1 F= -.29847360E+04 E0= -.29847349E+04  d E =-.236754E-02
```

VASP's list of core levels for the supercell without the hole has it at -1088.2926 eV. So the hole adds (-2984.735) − (-2935.963) + (-1088.293) + 0.000 = -1137.064 eV to the level's depth.

A hole in Sm2's 3d shell, on a 2×2×2 mesh. The settings with the hole are below, and then the last cycles without it and with it.

```
ENCUT = 450
LREAL = Auto
NBANDS = 249
ISMEAR = 0
SIGMA = 0.03
METAGGA = R2SCAN
ICORELEVEL = 2
CLNT = 1
CLN = 3
CLL = 2
CLZ = 1
NELECT = 480.0

       N       E                     dE             d eps       ncg     rms          rms(c)
DAV:   6    -0.293596375965E+04    0.62011E-03   -0.43253E-03  4584   0.919E-02    0.162E-01
DAV:   7    -0.293596379533E+04   -0.35682E-04   -0.48241E-04  3696   0.357E-02
   1 F= -.29359638E+04 E0= -.29359630E+04  d E =-.150187E-02
the core state eigenenergies are
   1-  1s -46816.2764  2s  -7681.0345  2p  -6858.7158  3s  -1695.6264  3p  -1437.3946
       3d  -1088.4674  4s   -342.4188  4p   -256.7072  4d   -135.9185  4f     -4.9243

       N       E                     dE             d eps       ncg     rms          rms(c)
DAV:  17    -0.298458850994E+04    0.12151E-03   -0.91602E-04  3592   0.485E-02    0.646E-02
DAV:  18    -0.298458847928E+04    0.30666E-04   -0.11840E-04  2840   0.185E-02
   1 F= -.29845885E+04 E0= -.29845875E+04  d E =-.194691E-02
```

VASP's list of core levels for the supercell without the hole has it at -1088.4674 eV. So the hole adds (-2984.588) − (-2935.963) + (-1088.467) + 0.000 = -1137.092 eV to the level's depth.

A hole in Po2's 4f shell, on a 2×2×2 mesh. The settings with the hole are below, and then the last cycles without it and with it.

```
ENCUT = 450
LREAL = Auto
NBANDS = 255
ISMEAR = 0
SIGMA = 0.03
NELECT = 492.0
METAGGA = R2SCAN
ICORELEVEL = 2
CLNT = 2
CLN = 4
CLL = 3
CLZ = 1

       N       E                     dE             d eps       ncg     rms          rms(c)
DAV:   7    -0.293586629617E+04   -0.15574E-03   -0.92668E-04  4472   0.578E-02    0.206E-01
DAV:   8    -0.293586628245E+04    0.13718E-04   -0.54249E-05  2384   0.357E-02
   1 F= -.29358663E+04 E0= -.29358655E+04  d E =-.148545E-02
the core state eigenenergies are
  25-  1s -93462.3031  2s -16906.6864  2p -14426.5080  3s  -4118.2161  3p  -3410.4548
       3d  -2713.3926  4s   -963.8881  4p   -730.9254  4d   -468.1185  4f   -179.7542
       5p   -103.6876

       N       E                     dE             d eps       ncg     rms          rms(c)
DAV:  11    -0.326289917159E+04    0.15242E-03   -0.15399E-03  3792   0.612E-02    0.283E-01
DAV:  12    -0.326289912337E+04    0.48213E-04   -0.33239E-04  3920   0.410E-02
   1 F= -.32628991E+04 E0= -.32628984E+04  d E =-.136444E-02
```

VASP's list of core levels for the supercell without the hole has it at -179.7542 eV. So the hole adds (-3262.898) − (-2935.866) + (-179.754) + 0.000 = -506.787 eV to the level's depth.

A hole in Po3's 4f shell, on a 2×2×2 mesh. The settings with the hole are below, and then the last cycles without it and with it.

```
ENCUT = 450
LREAL = Auto
NBANDS = 255
ISMEAR = 0
SIGMA = 0.03
NELECT = 492.0
METAGGA = R2SCAN
ICORELEVEL = 2
CLNT = 2
CLN = 4
CLL = 3
CLZ = 1

       N       E                     dE             d eps       ncg     rms          rms(c)
DAV:   7    -0.293586116179E+04   -0.12491E-03   -0.63143E-04  3872   0.549E-02    0.117E-01
DAV:   8    -0.293586116365E+04   -0.18547E-05   -0.36926E-05  2392   0.351E-02
   1 F= -.29358612E+04 E0= -.29358604E+04  d E =-.147567E-02
the core state eigenenergies are
  25-  1s -93462.0093  2s -16906.3864  2p -14426.2084  3s  -4117.9116  3p  -3410.1502
       3d  -2713.0883  4s   -963.5777  4p   -730.6143  4d   -467.8067  4f   -179.4419
       5p   -103.3642

       N       E                     dE             d eps       ncg     rms          rms(c)
DAV:  14    -0.326325293411E+04    0.44334E-04   -0.65995E-04  3864   0.490E-02    0.444E-02
DAV:  15    -0.326325294482E+04   -0.10707E-04   -0.90074E-05  2456   0.259E-02
   1 F= -.32632529E+04 E0= -.32632523E+04  d E =-.126706E-02
```

VASP's list of core levels for the supercell without the hole has it at -179.4419 eV. So the hole adds (-3263.252) − (-2935.860) + (-179.442) + 0.000 = -506.834 eV to the level's depth.

| Site | Depth (eV) | Hole taken from | What it adds (eV) | Sum (eV) |
| --- | --- | --- | --- | --- |
| Sm1 | 1093.315 | Sm1 | -1137.064 | -43.749 |
| Sm2 | 1093.492 | Sm2 | -1137.092 | -43.599 |
| Po1 | 184.619 | Po2 | -506.787 | -322.169 |
| Po2 | 184.719 | Po2 | -506.787 | -322.068 |
| Po3 | 184.407 | Po3 | -506.834 | -322.427 |

### CaPo, a competing phase

Within 0.02 Å its space group is Fm-3m, and its cell of 2 atoms has these vectors in Å, which fix x, y and z: a₁ = (0.0000, 3.2497, 3.2497); a₂ = (3.2497, 0.0000, 3.2497); a₃ = (3.2497, 3.2497, 0.0000). Each atom's number in VASP's tables for this cell (a supercell has its own), its site and its fractional coordinates are:

```
  1 Ca1   0.50000 0.50000 0.50000
  2 Po1   0.00000 0.00000 0.00000
```

| Site | Atoms in the cell | Neighbours (within 1.2 times either atom's nearest, as they are or scaled by covalent radii, with no atom but hydrogen between; a cation among anions lists only those) |
| --- | --- | --- |
| Ca1 | 1 | 6 Po at 3.25 Å |
| Po1 | 1 | 6 Ca at 3.25 Å |

The ground state in r²SCAN, on a 6×6×6 mesh, where the highest filled level is at 2.9519 and the lowest empty one at 4.7225 eV. Its core levels, by atom, are:

```
       N       E                     dE             d eps       ncg     rms          rms(c)
DAV:   7    -0.745972377289E+02   -0.38248E-06   -0.23902E-07  1168   0.586E-03
   1 F= -.74597238E+02 E0= -.74597238E+02  d E =-.237247E-21

the core state eigenenergies are
   1-  1s  -3981.1935  2s   -417.8521  2p   -338.6028
   2-  1s -93463.4567  2s -16907.8373  2p -14427.6592  3s  -4119.3586  3p  -3411.5970
       3d  -2714.5362  4s   -965.0165  4p   -732.0522  4d   -469.2442  4f   -180.8790
       5p   -104.7852
```

The ground state in LAK, on a 6×6×6 mesh, where the highest filled level is at 3.2831 and the lowest empty one at 5.0140 eV. Its core levels, by atom, are:

```
       N       E                     dE             d eps       ncg     rms          rms(c)
DAV:   9     0.487771239861E+02   -0.22720E-07   -0.27605E-08   816   0.154E-03
   1 F= 0.48777124E+02 E0= 0.48777124E+02  d E =-.267447-116

the core state eigenenergies are
   1-  1s  -3987.8580  2s   -420.9694  2p   -341.8687
   2-  1s -93498.6181  2s -16930.9910  2p -14453.3457  3s  -4129.9567  3p  -3422.8621
       3d  -2727.1674  4s   -970.0689  4p   -737.0382  4d   -474.3684  4f   -185.5781
       5p   -106.6508
```

A level's depth is the highest filled level less its own energy:

| Site | Shell | Depth in r²SCAN (eV) | Depth in LAK (eV) |
| --- | --- | --- | --- |
| Ca1 | 2p | 341.555 | 345.152 |
| Po1 | 4f | 183.831 | 188.861 |

Its holes are made in a supercell of 26 atoms, in which a hole's images lie at least 10.3 Å away. The electron leaves the cell, whose charge a uniform background cancels.

The charge's images are screened by the electrons' permittivity, which r²SCAN gives, for independent particles and at zero frequency, as:

```
  frequency dependent      REAL DIELECTRIC FUNCTION (independent particle, no local field effects) density-density
     E(ev)        X           Y           Z          XY          YZ          ZX
  --------------------------------------------------------------------------------------------------------------
    0.000000    7.116102    7.116102    7.116102    0.000000    0.000000   -0.000000
```

With it, Ewald's sum for a point charge in this supercell gives 0.303 eV, which the images have taken off the hole's energy and is added back.

A hole in Ca1's 2p shell, on a 3×3×3 mesh. The settings with the hole are below, and then the last cycles without it and with it.

```
ENCUT = 450
LREAL = Auto
NBANDS = 100
ISMEAR = 0
SIGMA = 0.03
NELECT = 184.0
METAGGA = R2SCAN
ICORELEVEL = 2
CLNT = 1
CLN = 2
CLL = 1
CLZ = 1

       N       E                     dE             d eps       ncg     rms          rms(c)
DAV:   4    -0.911470907024E+03    0.13653E-04   -0.52758E-06   816   0.108E-02    0.424E-03
DAV:   5    -0.911470906574E+03    0.44999E-06   -0.18434E-06   808   0.124E-02
   1 F= -.91147091E+03 E0= -.91147091E+03  d E =-.187776E-28
the core state eigenenergies are
   1-  1s  -3980.2764  2s   -416.9532  2p   -337.7020

       N       E                     dE             d eps       ncg     rms          rms(c)
DAV:  32    -0.108168036422E+04    0.29350E-04   -0.22280E-05   816   0.314E-02    0.627E-02
DAV:  33    -0.108168034764E+04    0.16576E-04   -0.34311E-05   848   0.271E-02
   1 F= -.10816803E+04 E0= -.10816803E+04  d E =-.143909E-45
```

VASP's list of core levels for the supercell without the hole has it at -337.7020 eV. So the hole adds (-1081.680) − (-911.471) + (-337.702) + 0.303 = -507.608 eV to the level's depth.

A hole in Po1's 4f shell, on a 3×3×3 mesh. The settings with the hole are below, and then the last cycles without it and with it.

```
ENCUT = 450
LREAL = Auto
NBANDS = 105
ISMEAR = 0
SIGMA = 0.03
NELECT = 194.0
METAGGA = R2SCAN
ICORELEVEL = 2
CLNT = 2
CLN = 4
CLL = 3
CLZ = 1

       N       E                     dE             d eps       ncg     rms          rms(c)
DAV:  10    -0.906430783969E+03    0.54765E-04   -0.90015E-06   791   0.324E-02    0.153E-02
DAV:  11    -0.906430765035E+03    0.18934E-04   -0.10966E-05   764   0.256E-02
   1 F= -.90643077E+03 E0= -.90643077E+03  d E =-.501261E-85
the core state eigenenergies are
  14-  1s -93462.7479  2s -16907.1323  2p -14426.9539  3s  -4118.6580  3p  -3410.8966
       3d  -2713.8352  4s   -964.3227  4p   -731.3591  4d   -468.5517  4f   -180.1869
       5p   -104.1018

       N       E                     dE             d eps       ncg     rms          rms(c)
DAV:  10    -0.123286959800E+04   -0.10821E-03   -0.12336E-03  1630   0.199E-01    0.635E-02
DAV:  11    -0.123286961408E+04   -0.16089E-04   -0.87679E-05  1200   0.421E-02
   1 F= -.12328696E+04 E0= -.12328696E+04  d E =0.000000E+00
```

VASP's list of core levels for the supercell without the hole has it at -180.1869 eV. So the hole adds (-1232.870) − (-906.431) + (-180.187) + 0.303 = -506.323 eV to the level's depth.

| Site | Depth (eV) | Hole taken from | What it adds (eV) | Sum (eV) |
| --- | --- | --- | --- | --- |
| Ca1 | 341.555 | Ca1 | -507.608 | -166.054 |
| Po1 | 183.831 | Po1 | -506.323 | -322.492 |

### Shifts

So P1's line lies at -38.386 − (-38.119) = -0.27 eV from it. The column without the hole is the same difference of the depths alone, and the error bar is how much that changes in LAK.

| Element | Reference | Mean of its sums (eV) |
| --- | --- | --- |
| Ca | CaPo | -166.054 |
| Po | CaPo | -322.492 |

| Line | Phase | Site | Atoms | Reference | Shift (eV) | That shell's level, without the hole (eV) | Own hole |
| --- | --- | --- | --- | --- | --- | --- | --- |
| Ca 2p | S192 | Ca1 | 1 | CaPo | -0.54 ± 0.15 | -0.53 | yes |
| Ca 2p | S192 | Ca2 | 1 | CaPo | -0.26 ± 0.17 | -0.20 | yes |
| Po 4f | S192 | Po1 | 1 | CaPo | +0.25 ± 0.01 | +0.55 | yes |
| Po 4f | S192 | Po2 | 1 | CaPo | +0.32 ± <0.01 | +0.61 | no |
| Po 4f | S192 | Po3 | 1 | CaPo | +0.45 ± 0.02 | +0.74 | yes |
| Po 4f | S192 | Po4 | 1 | CaPo | -0.06 ± 0.03 | +0.27 | yes |
| Po 4f | S192 | Po5 | 1 | CaPo | +0.20 ± <0.01 | +0.46 | no |
| Po 4f | S192 | Po6 | 1 | CaPo | +0.37 ± <0.01 | +0.63 | yes |
| Po 4f | S192 | Po7 | 1 | CaPo | +0.31 ± 0.01 | +0.56 | no |
| Po 4f | S192 | Po8 | 1 | CaPo | +0.43 ± 0.01 | +0.72 | no |

Where a hole closes the gap in one of two crystals that are compared, that crystal's correction for images is added to the ± of that line's shifts and spacings, and where it does in both, the difference between their corrections is.

The spacing of two elements' lines needs no valence top, and no correction for images while both holes stay compact, so its change from a competing phase is the surer mark. Its error bar is how much the same change, taken from the depths alone, differs in LAK.

| Lines | Phase | Competing phase | Difference of the mean sums (eV) | The same in the competing phase (eV) | Change (eV) |
| --- | --- | --- | --- | --- | --- |
| Po 4f − Ca 2p | S192 | CaPo | -155.757 | -156.438 | +0.68 ± 0.15 |
| Po 4f − Sm 3d | S192 | Sm2Po3 | -278.238 | -278.547 | +0.31 ± 0.23 |

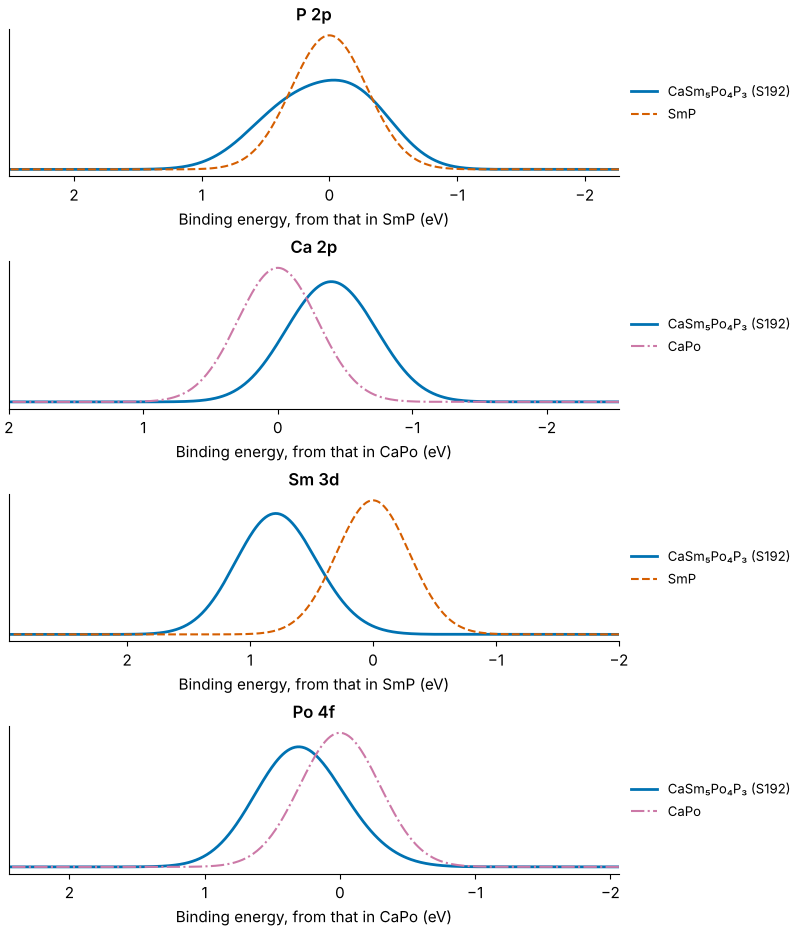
The core-level photoemission lines of CaSm5Po4P3 (S192) and of its competing phases, with a core hole, in r²SCAN. Each crystal's energies are counted from its own valence top, or Fermi level if it has no gap, so unless both are metals, an offset between two crystals' lines includes the difference between those zeros. Each panel's zero is the mean line of the phase that its axis names. Lines are drawn 0.7 eV wide, without spin–orbit partners or satellites.

Each is the whole time from the start to the converged result. Like runs can differ several times over from one machine to another.

```
```

## Valence photoemission of CaSm5Po4P3, polymorph S192

An X-ray ejects a valence electron from close to a nucleus, where its orbital is much as in the free atom. So the spectrum is the density of filled states, with each element's s, p, d and f parts weighted by that atomic shell's cross-section: I(E) = Σ (σ/s) × D(E), with s the share that is explained below. The weights fall at different rates as the photons harden, so two photon energies tell the orbitals apart.

The states are from r²SCAN, at a cutoff of 500 eV, on the structure that r²SCAN+rVV10 relaxed, and are repeated in LAK, a meta-GGA of another design, for an error bar. Their energies are Kohn–Sham levels, which put localised bands at too small a binding energy. Spin–orbit splitting, satellites, lifetimes and the angle of emission are left out. Spectra are broadened to 0.6 eV at half height.

A cross-section is for a whole electron, while D(E) counts only the part of each state that lies inside the atoms' spheres. So each cross-section is divided by the share of the free atom's orbital that lies inside the same sphere. That is rough where the share is small, as for a cation's empty outer shells.

Nothing bound by more than 34 eV is shown. The line of Sm 4f is missing too, since that shell is frozen, though it would lie among these bands and could be the tallest.

Polymorph S192 has the space group P1 and 26 atoms in its cell. The 4f shell of Sm is frozen in the core, without spin.

They made up the lowest mixture of competing phases at 0 K in the learned potential of the structure search. DFT may favour another mixture, so a sample that split could hold other phases, with other spectra.

The cross-sections are calculated for free atoms in their ground configurations, in the Hartree–Fock–Slater model, without relativity. For each electron of a shell l they are σ = (4π²αω/3)[l R(l − 1)² + (l + 1) R(l + 1)²]/(2l + 1), with R the radial dipole integral to the continuum. Each orbital is given the cross-section of the element's outermost shell of that kind. Where the filled s or p shell beneath is in the valence too, states within 6 eV of that deep band's peak are given the deep shell's cross-section instead. A d or f part with no such shell in the valence is mostly the neighbours' tails, and gets no weight.

| Shell | Level in the free atom (eV) | Barns per electron at 1.5 keV | Barns per electron at 6 keV | Radius set for the sphere (Å) | Share inside it |
| --- | --- | --- | --- | --- | --- |
| P 3s | -17.1 | 743 | 24.1 | 1.1 | 0.687 |
| P 3p | -8.4 | 162 | 1.45 | 1.1 | 0.496 |
| Ca 4s | -5.4 | 179 | 7.33 | 1.45 | 0.208 |
| Ca 4p | -3.1 | 40.2 | 0.508 | 1.45 | 0.0626 |
| Ca 3p | -33.8 | 1120 | 13.9 | 1.45 | 0.99 |
| Ca 3d | -5.7 | 32.7 | 0.0921 | 1.45 | 0.853 |
| Sm 6s | -4.8 | 161 | 11.5 | 1.45 | 0.109 |
| Sm 6p | -2.8 | 72.8 | 4.03 | 1.45 | 0.0292 |
| Sm 5p | -26.8 | 1700 | 94 | 1.45 | 0.953 |
| Sm 5d | -4.7 | 682 | 14.4 | 1.45 | 0.61 |
| Po 6s | -16.3 | 754 | 58.8 | 1.4 | 0.744 |
| Po 6p | -8.2 | 527 | 38.9 | 1.4 | 0.525 |
| Po 5d | -44.8 | 4730 | 197 | 1.4 | 0.996 |

### CaSm5Po4P3, polymorph S192

In r²SCAN, on a 4×3×3 mesh, the highest filled level is at 3.1120 eV. The settings and the last cycles are below, and then, as a sample of VASP's projections, those of the highest filled band at the first k-point. The atoms are 6 P, 2 Ca, 10 Sm, 8 Po, in that order.

```
ENCUT = 500
ISMEAR = 0
SIGMA = 0.03
METAGGA = R2SCAN
LORBIT = 1
RWIGS = 1.1 1.45 1.45 1.4

       N       E                     dE             d eps       ncg     rms          rms(c)
DAV:   9    -0.888992902479E+03    0.26942E-04   -0.53822E-04  8384   0.102E-01    0.327E-02
DAV:  10    -0.888992880115E+03    0.22364E-04   -0.13804E-04  6512   0.602E-02
   1 F= -.88899288E+03 E0= -.88899288E+03  d E =-.150667E-09

band   152 # energy    3.11204865 # occ.  1.99999998
ion      s     py     pz     px    dxy    dyz    dz2    dxz  x2-y2  fy3x2   fxyz   fyz2    fz3   fxz2   fzx2    fx3    tot
    1  0.000  0.000  0.006  0.016  0.000  0.000  0.000  0.000  0.000  0.000  0.000  0.000  0.000  0.000  0.000  0.000  0.022
    2  0.000  0.000  0.010  0.013  0.000  0.000  0.000  0.000  0.000  0.000  0.000  0.000  0.000  0.000  0.000  0.000  0.023
    3  0.000  0.000  0.006  0.012  0.000  0.000  0.000  0.000  0.000  0.000  0.000  0.000  0.000  0.000  0.000  0.000  0.019
    4  0.000  0.000  0.003  0.015  0.000  0.000  0.000  0.000  0.000  0.000  0.000  0.000  0.000  0.000  0.000  0.000  0.018
    5  0.000  0.000  0.004  0.007  0.000  0.000  0.000  0.000  0.000  0.000  0.000  0.000  0.000  0.000  0.000  0.000  0.012
    6  0.000  0.000  0.003  0.008  0.000  0.000  0.000  0.000  0.000  0.000  0.000  0.000  0.000  0.000  0.000  0.000  0.011
    7  0.000  0.000  0.001  0.001  0.000  0.000  0.000  0.000  0.000  0.000  0.000  0.000  0.000  0.000  0.000  0.000  0.002
    8  0.000  0.000  0.000  0.000  0.000  0.000  0.000  0.000  0.000  0.000  0.000  0.000  0.000  0.000  0.000  0.000  0.001
    9  0.000  0.000  0.000  0.001  0.000  0.000  0.000  0.000  0.000  0.000  0.000  0.000  0.000  0.000  0.000  0.000  0.002
   10  0.000  0.000  0.000  0.001  0.000  0.003  0.000  0.000  0.002  0.000  0.000  0.000  0.000  0.000  0.000  0.000  0.008
   11  0.000  0.000  0.000  0.000  0.001  0.002  0.000  0.003  0.001  0.000  0.000  0.000  0.000  0.000  0.000  0.000  0.008
   12  0.000  0.000  0.000  0.001  0.000  0.000  0.000  0.000  0.000  0.000  0.000  0.000  0.000  0.000  0.000  0.000  0.003
   13  0.000  0.000  0.000  0.000  0.000  0.000  0.000  0.000  0.001  0.000  0.000  0.000  0.000  0.000  0.000  0.000  0.003
   14  0.000  0.000  0.000  0.001  0.000  0.001  0.000  0.000  0.000  0.000  0.000  0.001  0.000  0.000  0.000  0.000  0.003
   15  0.000  0.000  0.000  0.001  0.000  0.000  0.000  0.001  0.000  0.000  0.000  0.000  0.000  0.000  0.000  0.000  0.004
   16  0.000  0.000  0.000  0.000  0.000  0.000  0.002  0.000  0.000  0.000  0.000  0.000  0.000  0.000  0.000  0.000  0.004
   17  0.000  0.000  0.001  0.001  0.001  0.001  0.000  0.000  0.000  0.000  0.000  0.000  0.000  0.000  0.000  0.000  0.005
   18  0.000  0.000  0.000  0.001  0.000  0.000  0.001  0.001  0.000  0.000  0.000  0.000  0.000  0.000  0.000  0.000  0.004
   19  0.000  0.000  0.019  0.033  0.000  0.000  0.000  0.000  0.000  0.000  0.000  0.000  0.000  0.000  0.000  0.000  0.053
   20  0.000  0.000  0.013  0.029  0.000  0.000  0.000  0.000  0.000  0.000  0.000  0.000  0.000  0.000  0.000  0.000  0.043
   21  0.000  0.000  0.012  0.032  0.000  0.000  0.000  0.000  0.000  0.000  0.000  0.000  0.000  0.000  0.000  0.000  0.044
   22  0.000  0.002  0.036  0.047  0.000  0.000  0.000  0.000  0.000  0.000  0.000  0.000  0.000  0.000  0.000  0.000  0.085
   23  0.000  0.000  0.016  0.027  0.000  0.000  0.000  0.000  0.000  0.000  0.000  0.000  0.000  0.000  0.000  0.000  0.044
   24  0.000  0.000  0.006  0.029  0.000  0.000  0.000  0.000  0.000  0.000  0.000  0.000  0.000  0.000  0.000  0.000  0.035
   25  0.000  0.000  0.022  0.011  0.000  0.000  0.000  0.000  0.000  0.000  0.000  0.000  0.000  0.000  0.000  0.000  0.034
   26  0.000  0.000  0.008  0.030  0.000  0.000  0.000  0.000  0.000  0.000  0.000  0.000  0.000  0.000  0.000  0.000  0.038
tot    0.002  0.004  0.168  0.315  0.004  0.007  0.005  0.006  0.005  0.001  0.000  0.004  0.000  0.002  0.002  0.001  0.526
```

In LAK, on a 4×3×3 mesh, the highest filled level is at 3.4091 eV. The settings and the last cycles are below, and then, as a sample of VASP's projections, those of the highest filled band at the first k-point. The atoms are 6 P, 2 Ca, 10 Sm, 8 Po, in that order.

```
ENCUT = 500
ISMEAR = 0
SIGMA = 0.03
METAGGA = LAK
LORBIT = 1
RWIGS = 1.1 1.45 1.45 1.4

       N       E                     dE             d eps       ncg     rms          rms(c)
DAV:  10     0.835462326178E+03   -0.73832E-04   -0.15336E-04  6624   0.731E-02    0.470E-01
DAV:  11     0.835462307474E+03   -0.18704E-04   -0.18213E-04  7232   0.606E-02
   1 F= 0.83546231E+03 E0= 0.83546231E+03  d E =-.152743E-10

band   152 # energy    3.40909782 # occ.  2.00000000
ion      s     py     pz     px    dxy    dyz    dz2    dxz  x2-y2  fy3x2   fxyz   fyz2    fz3   fxz2   fzx2    fx3    tot
    1  0.000  0.000  0.006  0.013  0.000  0.000  0.000  0.000  0.000  0.000  0.000  0.000  0.000  0.000  0.000  0.000  0.019
    2  0.000  0.000  0.011  0.010  0.000  0.000  0.000  0.000  0.000  0.000  0.000  0.000  0.000  0.000  0.000  0.000  0.021
    3  0.000  0.000  0.006  0.009  0.000  0.000  0.000  0.000  0.000  0.000  0.000  0.000  0.000  0.000  0.000  0.000  0.015
    4  0.000  0.000  0.003  0.012  0.000  0.000  0.000  0.000  0.000  0.000  0.000  0.000  0.000  0.000  0.000  0.000  0.016
    5  0.000  0.000  0.004  0.005  0.000  0.000  0.000  0.000  0.000  0.000  0.000  0.000  0.000  0.000  0.000  0.000  0.010
    6  0.000  0.000  0.003  0.006  0.000  0.000  0.000  0.000  0.000  0.000  0.000  0.000  0.000  0.000  0.000  0.000  0.009
    7  0.000  0.000  0.001  0.000  0.000  0.000  0.000  0.000  0.000  0.000  0.000  0.000  0.000  0.000  0.000  0.000  0.002
    8  0.000  0.000  0.000  0.000  0.000  0.000  0.000  0.000  0.000  0.000  0.000  0.000  0.000  0.000  0.000  0.000  0.001
    9  0.000  0.000  0.000  0.000  0.000  0.000  0.000  0.000  0.001  0.000  0.000  0.000  0.000  0.000  0.000  0.000  0.003
   10  0.000  0.000  0.000  0.001  0.000  0.003  0.000  0.000  0.002  0.000  0.000  0.000  0.000  0.000  0.000  0.000  0.008
   11  0.000  0.000  0.000  0.000  0.001  0.001  0.000  0.003  0.001  0.000  0.000  0.000  0.000  0.000  0.000  0.000  0.007
   12  0.000  0.000  0.000  0.000  0.000  0.000  0.000  0.000  0.000  0.000  0.000  0.000  0.000  0.000  0.000  0.000  0.003
   13  0.000  0.000  0.000  0.000  0.000  0.000  0.000  0.000  0.001  0.000  0.000  0.000  0.000  0.000  0.000  0.000  0.003
   14  0.000  0.000  0.000  0.001  0.000  0.000  0.000  0.000  0.000  0.000  0.000  0.001  0.000  0.000  0.000  0.000  0.003
   15  0.000  0.000  0.000  0.000  0.000  0.000  0.001  0.001  0.000  0.000  0.000  0.001  0.000  0.000  0.000  0.000  0.004
   16  0.000  0.000  0.000  0.000  0.000  0.000  0.002  0.000  0.000  0.000  0.000  0.000  0.000  0.000  0.000  0.000  0.004
   17  0.000  0.000  0.001  0.001  0.001  0.001  0.000  0.000  0.000  0.000  0.000  0.000  0.000  0.000  0.000  0.000  0.005
   18  0.000  0.000  0.000  0.000  0.000  0.000  0.001  0.001  0.000  0.000  0.000  0.000  0.000  0.000  0.000  0.000  0.004
   19  0.001  0.000  0.023  0.030  0.000  0.000  0.000  0.000  0.000  0.000  0.000  0.000  0.000  0.000  0.000  0.000  0.054
   20  0.000  0.001  0.013  0.026  0.000  0.000  0.000  0.000  0.000  0.000  0.000  0.000  0.000  0.000  0.000  0.000  0.040
   21  0.000  0.000  0.014  0.029  0.000  0.000  0.000  0.000  0.000  0.000  0.000  0.000  0.000  0.000  0.000  0.000  0.043
   22  0.000  0.003  0.048  0.046  0.000  0.000  0.000  0.000  0.000  0.000  0.000  0.000  0.000  0.000  0.000  0.000  0.097
   23  0.000  0.000  0.018  0.024  0.000  0.000  0.000  0.000  0.000  0.000  0.000  0.000  0.000  0.000  0.000  0.000  0.042
   24  0.000  0.000  0.007  0.028  0.000  0.000  0.000  0.000  0.000  0.000  0.000  0.000  0.000  0.000  0.000  0.000  0.035
   25  0.000  0.000  0.028  0.008  0.000  0.000  0.000  0.000  0.000  0.000  0.000  0.000  0.000  0.000  0.000  0.000  0.036
   26  0.000  0.000  0.009  0.028  0.000  0.000  0.000  0.000  0.000  0.000  0.000  0.000  0.000  0.000  0.000  0.000  0.037
tot    0.002  0.005  0.196  0.280  0.004  0.007  0.005  0.006  0.005  0.001  0.000  0.004  0.000  0.002  0.001  0.001  0.520
```

The filled states of r²SCAN, per eV and atom, summed from VASP's projections with a Gaussian of standard deviation 0.15 eV, and the two spectra in barns per eV and atom, are below. Rows with next to no filled states are left out.

| Binding energy (eV) | P s | P p | Ca s | Ca p | Ca d | Sm s | Sm p | Sm d | Po s | Po p | Po d | At 1.5 keV | At 6 keV |
| --- | --- | --- | --- | --- | --- | --- | --- | --- | --- | --- | --- | --- | --- |
| -0.2 | 0.000 | 0.001 | 0.000 | 0.000 | 0.000 | 0.000 | 0.000 | 0.000 | 0.000 | 0.002 | 0.000 | 8.31 | 0.513 |
| 0.0 | 0.000 | 0.003 | 0.000 | 0.000 | 0.000 | 0.000 | 0.000 | 0.001 | 0.000 | 0.011 | 0.000 | 27.8 | 1.69 |
| 0.2 | 0.000 | 0.013 | 0.000 | 0.000 | 0.001 | 0.000 | 0.001 | 0.006 | 0.000 | 0.040 | 0.000 | 67.1 | 4 |
| 0.4 | 0.000 | 0.029 | 0.000 | 0.000 | 0.002 | 0.000 | 0.003 | 0.016 | 0.001 | 0.086 | 0.001 | 122 | 7.07 |
| 0.6 | 0.000 | 0.049 | 0.000 | 0.001 | 0.004 | 0.001 | 0.005 | 0.026 | 0.001 | 0.114 | 0.001 | 180 | 10.1 |
| 0.8 | 0.001 | 0.086 | 0.000 | 0.001 | 0.008 | 0.002 | 0.008 | 0.039 | 0.002 | 0.136 | 0.001 | 236 | 12.7 |
| 1.0 | 0.001 | 0.117 | 0.000 | 0.002 | 0.010 | 0.002 | 0.011 | 0.051 | 0.002 | 0.154 | 0.001 | 288 | 14.9 |
| 1.2 | 0.001 | 0.144 | 0.000 | 0.002 | 0.012 | 0.003 | 0.015 | 0.064 | 0.002 | 0.161 | 0.001 | 337 | 16.8 |
| 1.4 | 0.001 | 0.184 | 0.000 | 0.003 | 0.015 | 0.004 | 0.018 | 0.085 | 0.002 | 0.172 | 0.002 | 382 | 18.4 |
| 1.6 | 0.001 | 0.193 | 0.001 | 0.004 | 0.013 | 0.004 | 0.019 | 0.103 | 0.002 | 0.180 | 0.002 | 418 | 19.7 |
| 1.8 | 0.001 | 0.183 | 0.001 | 0.004 | 0.009 | 0.004 | 0.018 | 0.114 | 0.002 | 0.186 | 0.002 | 448 | 21.1 |
| 2.0 | 0.001 | 0.180 | 0.001 | 0.005 | 0.006 | 0.004 | 0.020 | 0.127 | 0.002 | 0.210 | 0.002 | 478 | 22.9 |
| 2.2 | 0.001 | 0.165 | 0.001 | 0.005 | 0.005 | 0.005 | 0.021 | 0.132 | 0.002 | 0.242 | 0.002 | 496 | 24.5 |
| 2.4 | 0.002 | 0.132 | 0.002 | 0.004 | 0.003 | 0.006 | 0.021 | 0.122 | 0.002 | 0.258 | 0.001 | 473 | 24.3 |
| 2.6 | 0.002 | 0.089 | 0.003 | 0.003 | 0.002 | 0.006 | 0.018 | 0.084 | 0.002 | 0.218 | 0.001 | 406 | 21.7 |
| 2.8 | 0.002 | 0.064 | 0.003 | 0.002 | 0.002 | 0.008 | 0.015 | 0.047 | 0.002 | 0.163 | 0.001 | 332 | 18.5 |
| 3.0 | 0.002 | 0.056 | 0.004 | 0.002 | 0.002 | 0.011 | 0.013 | 0.038 | 0.003 | 0.156 | 0.000 | 293 | 16.9 |
| 3.2 | 0.002 | 0.047 | 0.004 | 0.001 | 0.002 | 0.014 | 0.011 | 0.037 | 0.003 | 0.167 | 0.000 | 284 | 16.9 |
| 3.4 | 0.002 | 0.039 | 0.003 | 0.001 | 0.001 | 0.018 | 0.009 | 0.037 | 0.003 | 0.182 | 0.000 | 277 | 16.9 |
| 3.6 | 0.002 | 0.033 | 0.002 | 0.001 | 0.001 | 0.020 | 0.006 | 0.033 | 0.002 | 0.168 | 0.000 | 246 | 15.2 |
| 3.8 | 0.002 | 0.024 | 0.001 | 0.000 | 0.001 | 0.017 | 0.004 | 0.021 | 0.001 | 0.119 | 0.000 | 185 | 11.5 |
| 4.0 | 0.001 | 0.014 | 0.001 | 0.000 | 0.000 | 0.011 | 0.002 | 0.011 | 0.001 | 0.065 | 0.000 | 114 | 7.16 |
| 4.2 | 0.000 | 0.005 | 0.000 | 0.000 | 0.000 | 0.005 | 0.000 | 0.004 | 0.000 | 0.024 | 0.000 | 55.3 | 3.5 |
| 4.4 | 0.000 | 0.001 | 0.000 | 0.000 | 0.000 | 0.001 | 0.000 | 0.001 | 0.000 | 0.006 | 0.000 | 20.4 | 1.3 |
| 4.6 | 0.000 | 0.000 | 0.000 | 0.000 | 0.000 | 0.000 | 0.000 | 0.000 | 0.000 | 0.001 | 0.000 | 5.43 | 0.347 |
| 8.6 | 0.003 | 0.000 | 0.000 | 0.000 | 0.000 | 0.000 | 0.000 | 0.000 | 0.000 | 0.000 | 0.000 | 38.3 | 1.32 |
| 8.8 | 0.058 | 0.000 | 0.000 | 0.000 | 0.000 | 0.001 | 0.003 | 0.002 | 0.000 | 0.000 | 0.000 | 120 | 4.17 |
| 9.0 | 0.237 | 0.000 | 0.000 | 0.002 | 0.001 | 0.003 | 0.010 | 0.009 | 0.001 | 0.000 | 0.000 | 221 | 7.67 |
| 9.2 | 0.242 | 0.000 | 0.001 | 0.001 | 0.001 | 0.003 | 0.010 | 0.009 | 0.001 | 0.000 | 0.000 | 264 | 9.16 |
| 9.4 | 0.174 | 0.000 | 0.001 | 0.001 | 0.001 | 0.002 | 0.007 | 0.005 | 0.001 | 0.000 | 0.000 | 254 | 8.84 |
| 9.6 | 0.218 | 0.000 | 0.001 | 0.001 | 0.001 | 0.003 | 0.009 | 0.006 | 0.001 | 0.000 | 0.000 | 232 | 8.09 |
| 9.8 | 0.168 | 0.000 | 0.001 | 0.000 | 0.000 | 0.003 | 0.007 | 0.004 | 0.001 | 0.000 | 0.000 | 177 | 6.2 |
| 10.0 | 0.052 | 0.000 | 0.000 | 0.000 | 0.000 | 0.001 | 0.002 | 0.001 | 0.000 | 0.000 | 0.000 | 94.2 | 3.3 |
| 10.2 | 0.004 | 0.000 | 0.000 | 0.000 | 0.000 | 0.000 | 0.000 | 0.000 | 0.000 | 0.000 | 0.000 | 31.4 | 1.1 |
| 12.0 | 0.000 | 0.000 | 0.000 | 0.000 | 0.000 | 0.000 | 0.000 | 0.000 | 0.009 | 0.000 | 0.000 | 51.1 | 3.91 |
| 12.2 | 0.000 | 0.000 | 0.000 | 0.000 | 0.000 | 0.000 | 0.002 | 0.001 | 0.095 | 0.000 | 0.000 | 162 | 12.4 |
| 12.4 | 0.000 | 0.000 | 0.000 | 0.000 | 0.000 | 0.001 | 0.006 | 0.002 | 0.301 | 0.000 | 0.000 | 349 | 26.7 |
| 12.6 | 0.000 | 0.000 | 0.000 | 0.000 | 0.000 | 0.001 | 0.011 | 0.004 | 0.601 | 0.000 | 0.000 | 525 | 40.2 |
| 12.8 | 0.000 | 0.000 | 0.000 | 0.000 | 0.000 | 0.002 | 0.012 | 0.004 | 0.645 | 0.000 | 0.000 | 546 | 41.9 |
| 13.0 | 0.000 | 0.000 | 0.000 | 0.000 | 0.000 | 0.002 | 0.007 | 0.002 | 0.366 | 0.000 | 0.000 | 394 | 30.2 |
| 13.2 | 0.000 | 0.000 | 0.000 | 0.000 | 0.000 | 0.001 | 0.002 | 0.000 | 0.132 | 0.000 | 0.000 | 199 | 15.3 |
| 13.4 | 0.000 | 0.000 | 0.000 | 0.000 | 0.000 | 0.000 | 0.000 | 0.000 | 0.020 | 0.000 | 0.000 | 69.8 | 5.36 |
| 13.6 | 0.000 | 0.000 | 0.000 | 0.000 | 0.000 | 0.000 | 0.000 | 0.000 | 0.001 | 0.000 | 0.000 | 16.2 | 1.24 |
| 20.6 | 0.000 | 0.000 | 0.000 | 0.000 | 0.000 | 0.000 | 0.001 | 0.000 | 0.000 | 0.000 | 0.000 | 81.2 | 4.48 |
| 20.8 | 0.000 | 0.000 | 0.000 | 0.000 | 0.000 | 0.000 | 0.041 | 0.000 | 0.000 | 0.000 | 0.000 | 416 | 23 |
| 21.0 | 0.000 | 0.000 | 0.000 | 0.000 | 0.000 | 0.000 | 0.442 | 0.000 | 0.000 | 0.000 | 0.000 | 1370 | 75.6 |
| 21.2 | 0.001 | 0.001 | 0.000 | 0.001 | 0.000 | 0.000 | 1.546 | 0.000 | 0.001 | 0.000 | 0.001 | 3030 | 168 |
| 21.4 | 0.002 | 0.001 | 0.000 | 0.002 | 0.000 | 0.000 | 3.230 | 0.000 | 0.002 | 0.001 | 0.001 | 4580 | 253 |
| 21.6 | 0.003 | 0.001 | 0.000 | 0.002 | 0.000 | 0.000 | 3.343 | 0.000 | 0.004 | 0.001 | 0.002 | 4640 | 256 |
| 21.8 | 0.001 | 0.000 | 0.000 | 0.008 | 0.000 | 0.000 | 1.623 | 0.000 | 0.003 | 0.001 | 0.001 | 3160 | 171 |
| 22.0 | 0.000 | 0.000 | 0.000 | 0.145 | 0.000 | 0.000 | 0.328 | 0.000 | 0.001 | 0.000 | 0.000 | 1590 | 76.5 |
| 22.2 | 0.000 | 0.000 | 0.000 | 0.568 | 0.000 | 0.000 | 0.019 | 0.000 | 0.000 | 0.000 | 0.000 | 866 | 26.3 |
| 22.4 | 0.000 | 0.000 | 0.000 | 0.633 | 0.000 | 0.000 | 0.002 | 0.000 | 0.000 | 0.000 | 0.000 | 686 | 11.2 |
| 22.6 | 0.000 | 0.000 | 0.000 | 0.609 | 0.000 | 0.000 | 0.001 | 0.000 | 0.000 | 0.000 | 0.000 | 546 | 7.1 |
| 22.8 | 0.000 | 0.000 | 0.000 | 0.217 | 0.000 | 0.000 | 0.000 | 0.000 | 0.000 | 0.000 | 0.000 | 313 | 3.93 |
| 23.0 | 0.000 | 0.000 | 0.000 | 0.015 | 0.000 | 0.000 | 0.000 | 0.000 | 0.000 | 0.000 | 0.000 | 111 | 1.39 |
| 27.8 | 0.000 | 0.000 | 0.000 | 0.000 | 0.000 | 0.000 | 0.000 | 0.000 | 0.000 | 0.000 | 0.003 | 462 | 19.2 |
| 28.0 | 0.000 | 0.000 | 0.000 | 0.000 | 0.000 | 0.000 | 0.000 | 0.000 | 0.000 | 0.000 | 0.115 | 2150 | 89.7 |
| 28.2 | 0.000 | 0.000 | 0.000 | 0.000 | 0.000 | 0.000 | 0.000 | 0.000 | 0.000 | 0.000 | 0.880 | 6640 | 277 |
| 28.4 | 0.000 | 0.000 | 0.000 | 0.000 | 0.000 | 0.000 | 0.000 | 0.000 | 0.000 | 0.000 | 2.784 | 13900 | 580 |
| 28.6 | 0.000 | 0.000 | 0.000 | 0.000 | 0.000 | 0.000 | 0.001 | 0.000 | 0.000 | 0.000 | 5.638 | 19300 | 804 |
| 28.8 | 0.000 | 0.000 | 0.000 | 0.000 | 0.000 | 0.000 | 0.001 | 0.000 | 0.000 | 0.000 | 4.523 | 16900 | 702 |
| 29.0 | 0.000 | 0.000 | 0.000 | 0.000 | 0.000 | 0.000 | 0.000 | 0.000 | 0.000 | 0.000 | 1.085 | 8910 | 371 |
| 29.2 | 0.000 | 0.000 | 0.000 | 0.000 | 0.000 | 0.000 | 0.000 | 0.000 | 0.000 | 0.000 | 0.065 | 2780 | 116 |
| 29.4 | 0.000 | 0.000 | 0.000 | 0.000 | 0.000 | 0.000 | 0.000 | 0.000 | 0.000 | 0.000 | 0.001 | 503 | 20.9 |

The peaks at 1.5 keV are below. A peak's place in LAK is the energy that has the same share of the electrons above it.

| Phase | Binding energy (eV) | In LAK (eV) | Height (b/eV per atom) | Made of |
| --- | --- | --- | --- | --- |
| S192 | 2.2 ± 0.1 | 2.3 | 496 | Po p 47%, Sm d 28%, P p 10%, Sm p 10% |
| S192 | 9.2 ± 0.3 | 9.5 | 264 | P s 86% |
| S192 | 12.7 ± 0.1 | 12.8 | 561 | Po s 95% |
| S192 | 21.5 ± <0.1 | 21.5 | 4850 | Sm p 100% |
| S192 | 28.6 ± 0.5 | 29.1 | 19300 | Po d 100% |

### Sm2Po3, a competing phase

In r²SCAN, on a 6×2×3 mesh, the highest filled level is at 3.0783 eV. The settings and the last cycles are below, and then, as a sample of VASP's projections, those of the highest filled band at the first k-point. The atoms are 8 Sm, 12 Po, in that order.

```
ENCUT = 500
ISMEAR = 0
SIGMA = 0.03
METAGGA = R2SCAN
LORBIT = 1
RWIGS = 1.45 1.4

       N       E                     dE             d eps       ncg     rms          rms(c)
DAV:   6    -0.977546003809E+03    0.48900E-04   -0.49953E-04  8952   0.133E-01    0.348E-02
DAV:   7    -0.977546002502E+03    0.13070E-05   -0.40865E-05  5008   0.391E-02
   1 F= -.97754600E+03 E0= -.97754594E+03  d E =-.122972E-03

band   152 # energy    3.07828195 # occ.  1.95631033
ion      s     py     pz     px    dxy    dyz    dz2    dxz  x2-y2  fy3x2   fxyz   fyz2    fz3   fxz2   fzx2    fx3    tot
    1  0.000  0.000  0.003  0.000  0.000  0.000  0.008  0.000  0.000  0.000  0.000  0.000  0.000  0.000  0.000  0.000  0.012
    2  0.000  0.000  0.003  0.000  0.000  0.000  0.008  0.000  0.000  0.000  0.000  0.000  0.000  0.000  0.000  0.000  0.012
    3  0.000  0.000  0.003  0.000  0.000  0.000  0.008  0.000  0.000  0.000  0.000  0.000  0.000  0.000  0.000  0.000  0.012
    4  0.000  0.000  0.003  0.000  0.000  0.000  0.008  0.000  0.000  0.000  0.000  0.000  0.000  0.000  0.000  0.000  0.012
    5  0.000  0.000  0.001  0.000  0.000  0.001  0.001  0.000  0.008  0.000  0.000  0.000  0.000  0.000  0.000  0.000  0.011
    6  0.000  0.000  0.001  0.000  0.000  0.001  0.001  0.000  0.008  0.000  0.000  0.000  0.000  0.000  0.000  0.000  0.011
    7  0.000  0.000  0.001  0.000  0.000  0.001  0.001  0.000  0.008  0.000  0.000  0.000  0.000  0.000  0.000  0.000  0.012
    8  0.000  0.000  0.001  0.000  0.000  0.001  0.001  0.000  0.008  0.000  0.000  0.000  0.000  0.000  0.000  0.000  0.012
    9  0.000  0.000  0.030  0.000  0.000  0.000  0.000  0.000  0.000  0.000  0.000  0.000  0.000  0.000  0.000  0.000  0.031
   10  0.000  0.000  0.030  0.000  0.000  0.000  0.000  0.000  0.000  0.000  0.000  0.000  0.000  0.000  0.000  0.000  0.031
   11  0.000  0.000  0.030  0.000  0.000  0.000  0.000  0.000  0.000  0.000  0.000  0.000  0.000  0.000  0.000  0.000  0.031
   12  0.000  0.000  0.031  0.000  0.000  0.000  0.000  0.000  0.000  0.000  0.000  0.000  0.000  0.000  0.000  0.000  0.031
   13  0.000  0.000  0.041  0.000  0.000  0.000  0.000  0.000  0.001  0.000  0.000  0.000  0.000  0.000  0.000  0.000  0.043
   14  0.000  0.000  0.041  0.000  0.000  0.000  0.000  0.000  0.001  0.000  0.000  0.000  0.000  0.000  0.000  0.000  0.043
   15  0.000  0.000  0.041  0.000  0.000  0.000  0.000  0.000  0.001  0.000  0.000  0.000  0.000  0.000  0.000  0.000  0.043
   16  0.000  0.000  0.041  0.000  0.000  0.000  0.000  0.000  0.001  0.000  0.000  0.000  0.000  0.000  0.000  0.000  0.043
   17  0.000  0.002  0.032  0.000  0.000  0.000  0.000  0.000  0.000  0.000  0.000  0.000  0.000  0.000  0.000  0.000  0.034
   18  0.000  0.001  0.032  0.000  0.000  0.000  0.000  0.000  0.000  0.000  0.000  0.000  0.000  0.000  0.000  0.000  0.034
   19  0.000  0.002  0.032  0.000  0.000  0.000  0.000  0.000  0.000  0.000  0.000  0.000  0.000  0.000  0.000  0.000  0.034
   20  0.000  0.001  0.032  0.000  0.000  0.000  0.000  0.000  0.000  0.000  0.000  0.000  0.000  0.000  0.000  0.000  0.034
tot    0.003  0.007  0.431  0.000  0.000  0.008  0.037  0.000  0.036  0.002  0.000  0.001  0.001  0.000  0.001  0.000  0.527
```

In LAK, on a 6×2×3 mesh, the highest filled level is at 3.4483 eV. The settings and the last cycles are below, and then, as a sample of VASP's projections, those of the highest filled band at the first k-point. The atoms are 8 Sm, 12 Po, in that order.

```
ENCUT = 500
ISMEAR = 0
SIGMA = 0.03
METAGGA = LAK
LORBIT = 1
RWIGS = 1.45 1.4

       N       E                     dE             d eps       ncg     rms          rms(c)
DAV:   8     0.100090832668E+04   -0.35482E-04   -0.46101E-05  5200   0.527E-02    0.319E-03
DAV:   9     0.100090832319E+04   -0.34826E-05   -0.12680E-05  4480   0.423E-02
   1 F= 0.10009083E+04 E0= 0.10009087E+04  d E =-.693044E-03

band   152 # energy    3.44832362 # occ.  1.56530413
ion      s     py     pz     px    dxy    dyz    dz2    dxz  x2-y2  fy3x2   fxyz   fyz2    fz3   fxz2   fzx2    fx3    tot
    1  0.000  0.000  0.003  0.000  0.000  0.000  0.009  0.000  0.000  0.000  0.000  0.000  0.000  0.000  0.000  0.000  0.013
    2  0.000  0.000  0.003  0.000  0.000  0.000  0.009  0.000  0.000  0.000  0.000  0.000  0.000  0.000  0.000  0.000  0.013
    3  0.000  0.000  0.003  0.000  0.000  0.000  0.008  0.000  0.000  0.000  0.000  0.000  0.000  0.000  0.000  0.000  0.012
    4  0.000  0.000  0.003  0.000  0.000  0.000  0.009  0.000  0.000  0.000  0.000  0.000  0.000  0.000  0.000  0.000  0.013
    5  0.000  0.000  0.001  0.000  0.000  0.001  0.001  0.000  0.008  0.000  0.000  0.000  0.000  0.000  0.000  0.000  0.012
    6  0.000  0.000  0.001  0.000  0.000  0.001  0.001  0.000  0.008  0.000  0.000  0.000  0.000  0.000  0.000  0.000  0.012
    7  0.000  0.000  0.001  0.000  0.000  0.001  0.001  0.000  0.008  0.000  0.000  0.000  0.000  0.000  0.000  0.000  0.012
    8  0.000  0.000  0.001  0.000  0.000  0.001  0.001  0.000  0.008  0.000  0.000  0.000  0.000  0.000  0.000  0.000  0.012
    9  0.000  0.000  0.030  0.000  0.000  0.000  0.000  0.000  0.000  0.000  0.000  0.000  0.000  0.000  0.000  0.000  0.031
   10  0.000  0.000  0.030  0.000  0.000  0.000  0.000  0.000  0.000  0.000  0.000  0.000  0.000  0.000  0.000  0.000  0.031
   11  0.000  0.000  0.030  0.000  0.000  0.000  0.000  0.000  0.000  0.000  0.000  0.000  0.000  0.000  0.000  0.000  0.030
   12  0.000  0.000  0.030  0.000  0.000  0.000  0.000  0.000  0.000  0.000  0.000  0.000  0.000  0.000  0.000  0.000  0.031
   13  0.001  0.000  0.040  0.000  0.000  0.000  0.000  0.000  0.000  0.000  0.000  0.000  0.000  0.000  0.000  0.000  0.042
   14  0.001  0.000  0.041  0.000  0.000  0.000  0.000  0.000  0.000  0.000  0.000  0.000  0.000  0.000  0.000  0.000  0.042
   15  0.001  0.000  0.041  0.000  0.000  0.000  0.000  0.000  0.000  0.000  0.000  0.000  0.000  0.000  0.000  0.000  0.043
   16  0.001  0.000  0.040  0.000  0.000  0.000  0.000  0.000  0.000  0.000  0.000  0.000  0.000  0.000  0.000  0.000  0.042
   17  0.000  0.001  0.031  0.000  0.000  0.000  0.000  0.000  0.000  0.000  0.000  0.000  0.000  0.000  0.000  0.000  0.033
   18  0.000  0.001  0.031  0.000  0.000  0.000  0.000  0.000  0.000  0.000  0.000  0.000  0.000  0.000  0.000  0.000  0.033
   19  0.000  0.001  0.031  0.000  0.000  0.000  0.000  0.000  0.000  0.000  0.000  0.000  0.000  0.000  0.000  0.000  0.033
   20  0.000  0.001  0.031  0.000  0.000  0.000  0.000  0.000  0.000  0.000  0.000  0.000  0.000  0.000  0.000  0.000  0.033
tot    0.004  0.007  0.422  0.000  0.000  0.008  0.040  0.000  0.036  0.002  0.000  0.001  0.001  0.000  0.001  0.000  0.522
```

The filled states of r²SCAN, per eV and atom, summed from VASP's projections with a Gaussian of standard deviation 0.15 eV, and the two spectra in barns per eV and atom, are below. Rows with next to no filled states are left out.

| Binding energy (eV) | Sm s | Sm p | Sm d | Po s | Po p | Po d | At 1.5 keV | At 6 keV |
| --- | --- | --- | --- | --- | --- | --- | --- | --- |
| -0.2 | 0.000 | 0.000 | 0.000 | 0.000 | 0.002 | 0.000 | 10.7 | 0.67 |
| 0.0 | 0.000 | 0.000 | 0.002 | 0.000 | 0.011 | 0.000 | 40.3 | 2.53 |
| 0.2 | 0.000 | 0.002 | 0.011 | 0.000 | 0.058 | 0.001 | 105 | 6.6 |
| 0.4 | 0.001 | 0.004 | 0.031 | 0.001 | 0.155 | 0.002 | 195 | 12.1 |
| 0.6 | 0.001 | 0.005 | 0.045 | 0.002 | 0.201 | 0.003 | 279 | 17.3 |
| 0.8 | 0.002 | 0.006 | 0.061 | 0.002 | 0.246 | 0.004 | 355 | 21.8 |
| 1.0 | 0.002 | 0.008 | 0.077 | 0.002 | 0.308 | 0.004 | 427 | 26.1 |
| 1.2 | 0.002 | 0.008 | 0.091 | 0.003 | 0.348 | 0.004 | 484 | 29.6 |
| 1.4 | 0.003 | 0.009 | 0.096 | 0.004 | 0.368 | 0.004 | 520 | 31.8 |
| 1.6 | 0.003 | 0.011 | 0.097 | 0.004 | 0.381 | 0.004 | 537 | 32.9 |
| 1.8 | 0.003 | 0.013 | 0.095 | 0.004 | 0.381 | 0.004 | 533 | 32.7 |
| 2.0 | 0.003 | 0.012 | 0.089 | 0.003 | 0.355 | 0.004 | 509 | 31.3 |
| 2.2 | 0.004 | 0.012 | 0.078 | 0.004 | 0.323 | 0.003 | 482 | 29.8 |
| 2.4 | 0.005 | 0.012 | 0.075 | 0.005 | 0.325 | 0.003 | 464 | 28.9 |
| 2.6 | 0.006 | 0.012 | 0.069 | 0.006 | 0.320 | 0.003 | 449 | 28.2 |
| 2.8 | 0.007 | 0.012 | 0.059 | 0.006 | 0.304 | 0.002 | 425 | 26.9 |
| 3.0 | 0.007 | 0.012 | 0.050 | 0.007 | 0.281 | 0.002 | 394 | 25.3 |
| 3.2 | 0.007 | 0.011 | 0.039 | 0.007 | 0.248 | 0.001 | 373 | 24.2 |
| 3.4 | 0.007 | 0.014 | 0.040 | 0.007 | 0.270 | 0.001 | 374 | 24.4 |
| 3.6 | 0.008 | 0.016 | 0.043 | 0.006 | 0.297 | 0.001 | 370 | 24.2 |
| 3.8 | 0.010 | 0.011 | 0.033 | 0.005 | 0.240 | 0.001 | 343 | 22.7 |
| 4.0 | 0.014 | 0.008 | 0.027 | 0.005 | 0.219 | 0.001 | 317 | 21.1 |
| 4.2 | 0.021 | 0.007 | 0.026 | 0.004 | 0.238 | 0.000 | 293 | 19.8 |
| 4.4 | 0.022 | 0.005 | 0.021 | 0.004 | 0.207 | 0.000 | 233 | 15.9 |
| 4.6 | 0.009 | 0.002 | 0.008 | 0.001 | 0.081 | 0.000 | 134 | 9.16 |
| 4.8 | 0.001 | 0.000 | 0.001 | 0.000 | 0.011 | 0.000 | 50.4 | 3.45 |
| 5.0 | 0.000 | 0.000 | 0.000 | 0.000 | 0.000 | 0.000 | 11.7 | 0.803 |
| 12.0 | 0.000 | 0.000 | 0.000 | 0.002 | 0.000 | 0.000 | 56.6 | 4.37 |
| 12.2 | 0.000 | 0.001 | 0.000 | 0.074 | 0.000 | 0.000 | 220 | 17 |
| 12.4 | 0.000 | 0.005 | 0.003 | 0.521 | 0.000 | 0.000 | 505 | 38.9 |
| 12.6 | 0.001 | 0.009 | 0.005 | 0.863 | 0.001 | 0.000 | 754 | 58 |
| 12.8 | 0.001 | 0.013 | 0.005 | 0.819 | 0.001 | 0.000 | 846 | 65 |
| 13.0 | 0.002 | 0.016 | 0.005 | 0.845 | 0.001 | 0.000 | 793 | 60.8 |
| 13.2 | 0.002 | 0.012 | 0.002 | 0.595 | 0.001 | 0.000 | 614 | 47.1 |
| 13.4 | 0.002 | 0.006 | 0.001 | 0.310 | 0.000 | 0.000 | 385 | 29.5 |
| 13.6 | 0.002 | 0.002 | 0.000 | 0.154 | 0.000 | 0.000 | 199 | 15.3 |
| 13.8 | 0.001 | 0.000 | 0.000 | 0.046 | 0.000 | 0.000 | 83.2 | 6.41 |
| 14.0 | 0.000 | 0.000 | 0.000 | 0.005 | 0.000 | 0.000 | 25.6 | 1.98 |
| 21.4 | 0.000 | 0.002 | 0.000 | 0.000 | 0.000 | 0.000 | 311 | 17.2 |
| 21.6 | 0.000 | 0.131 | 0.000 | 0.000 | 0.000 | 0.000 | 1510 | 83.5 |
| 21.8 | 0.000 | 1.887 | 0.000 | 0.002 | 0.001 | 0.002 | 4050 | 224 |
| 22.0 | 0.000 | 5.413 | 0.000 | 0.008 | 0.003 | 0.005 | 6010 | 332 |
| 22.2 | 0.000 | 3.199 | 0.000 | 0.006 | 0.001 | 0.002 | 4940 | 273 |
| 22.4 | 0.000 | 0.388 | 0.000 | 0.001 | 0.000 | 0.000 | 2250 | 124 |
| 22.6 | 0.000 | 0.009 | 0.000 | 0.000 | 0.000 | 0.000 | 566 | 31.3 |
| 28.0 | 0.000 | 0.000 | 0.000 | 0.000 | 0.000 | 0.001 | 884 | 36.8 |
| 28.2 | 0.000 | 0.000 | 0.000 | 0.000 | 0.000 | 0.121 | 4720 | 197 |
| 28.4 | 0.000 | 0.000 | 0.000 | 0.000 | 0.000 | 1.973 | 14900 | 622 |
| 28.6 | 0.000 | 0.001 | 0.000 | 0.000 | 0.000 | 6.987 | 29500 | 1230 |
| 28.8 | 0.000 | 0.001 | 0.000 | 0.000 | 0.000 | 10.527 | 37700 | 1570 |
| 29.0 | 0.000 | 0.001 | 0.000 | 0.000 | 0.000 | 8.047 | 30900 | 1290 |
| 29.2 | 0.000 | 0.000 | 0.000 | 0.000 | 0.000 | 1.699 | 15600 | 648 |
| 29.4 | 0.000 | 0.000 | 0.000 | 0.000 | 0.000 | 0.077 | 4620 | 193 |
| 29.6 | 0.000 | 0.000 | 0.000 | 0.000 | 0.000 | 0.001 | 785 | 32.7 |

The peaks at 1.5 keV are below. A peak's place in LAK is the energy that has the same share of the electrons above it.

| Phase | Binding energy (eV) | In LAK (eV) | Height (b/eV per atom) | Made of |
| --- | --- | --- | --- | --- |
| Sm2Po3 | 1.7 ± <0.1 | 1.7 | 538 | Po p 70%, Sm d 20% |
| Sm2Po3 | 12.8 ± 0.2 | 13.0 | 846 | Po s 96% |
| Sm2Po3 | 22.0 ± <0.1 | 22.0 | 6010 | Sm p 100% |
| Sm2Po3 | 28.8 ± 0.5 | 29.3 | 37700 | Po d 100% |

### CaPo, a competing phase

In r²SCAN, on a 7×7×7 mesh, the highest filled level is at 2.9515 eV. The settings and the last cycles are below, and then, as a sample of VASP's projections, those of the highest filled band at the first k-point. The atoms are 1 Ca, 1 Po, in that order.

```
ENCUT = 500
ISMEAR = 0
SIGMA = 0.03
METAGGA = R2SCAN
LORBIT = 1
RWIGS = 1.45 1.4

       N       E                     dE             d eps       ncg     rms          rms(c)
DAV:   5    -0.745984792126E+02   -0.54571E-04   -0.95989E-05  1984   0.169E-01    0.179E-02
DAV:   6    -0.745984802305E+02   -0.10179E-05   -0.94592E-06  2048   0.433E-02
   1 F= -.74598480E+02 E0= -.74598480E+02  d E =-.143267E-21

band    14 # energy    2.95147017 # occ.  2.00000000
ion      s     py     pz     px    dxy    dyz    dz2    dxz  x2-y2  fy3x2   fxyz   fyz2    fz3   fxz2   fzx2    fx3    tot
    1  0.000  0.005  0.006  0.006  0.000  0.000  0.000  0.000  0.000  0.002  0.000  0.001  0.003  0.001  0.000  0.002  0.025
    2  0.000  0.150  0.183  0.170  0.000  0.000  0.000  0.000  0.000  0.000  0.000  0.000  0.000  0.000  0.000  0.000  0.503
tot    0.000  0.155  0.189  0.175  0.000  0.000  0.000  0.000  0.000  0.002  0.000  0.001  0.003  0.001  0.000  0.002  0.528
```

In LAK, on a 7×7×7 mesh, the highest filled level is at 3.2827 eV. The settings and the last cycles are below, and then, as a sample of VASP's projections, those of the highest filled band at the first k-point. The atoms are 1 Ca, 1 Po, in that order.

```
ENCUT = 500
ISMEAR = 0
SIGMA = 0.03
METAGGA = LAK
LORBIT = 1
RWIGS = 1.45 1.4

       N       E                     dE             d eps       ncg     rms          rms(c)
DAV:   7     0.487758175890E+02   -0.56793E-05   -0.38903E-06  1840   0.208E-02    0.395E-03
DAV:   8     0.487758166098E+02   -0.97920E-06   -0.17508E-06  1648   0.805E-03
   1 F= 0.48775817E+02 E0= 0.48775817E+02  d E =-.233416-116

band    14 # energy    3.28270145 # occ.  2.00000000
ion      s     py     pz     px    dxy    dyz    dz2    dxz  x2-y2  fy3x2   fxyz   fyz2    fz3   fxz2   fzx2    fx3    tot
    1  0.000  0.006  0.006  0.006  0.000  0.000  0.000  0.000  0.000  0.002  0.000  0.001  0.003  0.001  0.000  0.002  0.026
    2  0.000  0.169  0.164  0.164  0.000  0.000  0.000  0.000  0.000  0.000  0.000  0.000  0.000  0.000  0.000  0.000  0.497
tot    0.000  0.174  0.170  0.170  0.000  0.000  0.000  0.000  0.000  0.002  0.000  0.001  0.003  0.001  0.000  0.002  0.522
```

The filled states of r²SCAN, per eV and atom, summed from VASP's projections with a Gaussian of standard deviation 0.15 eV, and the two spectra in barns per eV and atom, are below. Rows with next to no filled states are left out.

| Binding energy (eV) | Ca s | Ca p | Ca d | Po s | Po p | Po d | At 1.5 keV | At 6 keV |
| --- | --- | --- | --- | --- | --- | --- | --- | --- |
| -0.2 | 0.000 | 0.000 | 0.000 | 0.000 | 0.005 | 0.000 | 12.2 | 0.883 |
| 0.0 | 0.000 | 0.001 | 0.001 | 0.000 | 0.021 | 0.000 | 34.9 | 2.52 |
| 0.2 | 0.000 | 0.002 | 0.005 | 0.000 | 0.072 | 0.000 | 72.6 | 5.23 |
| 0.4 | 0.000 | 0.003 | 0.009 | 0.000 | 0.105 | 0.000 | 126 | 9.02 |
| 0.6 | 0.000 | 0.005 | 0.021 | 0.000 | 0.157 | 0.001 | 218 | 15.6 |
| 0.8 | 0.000 | 0.011 | 0.048 | 0.000 | 0.337 | 0.001 | 372 | 26.7 |
| 1.0 | 0.002 | 0.017 | 0.087 | 0.001 | 0.530 | 0.001 | 565 | 40.5 |
| 1.2 | 0.005 | 0.028 | 0.136 | 0.003 | 0.809 | 0.002 | 706 | 50.4 |
| 1.4 | 0.008 | 0.031 | 0.114 | 0.002 | 0.740 | 0.002 | 684 | 48.6 |
| 1.6 | 0.009 | 0.024 | 0.056 | 0.001 | 0.454 | 0.002 | 526 | 37.2 |
| 1.8 | 0.005 | 0.021 | 0.027 | 0.002 | 0.291 | 0.002 | 366 | 25.7 |
| 2.0 | 0.007 | 0.016 | 0.019 | 0.003 | 0.217 | 0.001 | 271 | 18.9 |
| 2.2 | 0.010 | 0.011 | 0.015 | 0.005 | 0.182 | 0.001 | 235 | 16.3 |
| 2.4 | 0.014 | 0.014 | 0.013 | 0.005 | 0.201 | 0.001 | 247 | 17.1 |
| 2.6 | 0.018 | 0.015 | 0.014 | 0.005 | 0.223 | 0.001 | 303 | 21 |
| 2.8 | 0.038 | 0.024 | 0.022 | 0.007 | 0.392 | 0.001 | 357 | 24.7 |
| 3.0 | 0.040 | 0.016 | 0.020 | 0.005 | 0.335 | 0.001 | 322 | 22.2 |
| 3.2 | 0.021 | 0.004 | 0.008 | 0.002 | 0.137 | 0.000 | 208 | 14.4 |
| 3.4 | 0.014 | 0.001 | 0.005 | 0.000 | 0.075 | 0.000 | 105 | 7.25 |
| 3.6 | 0.004 | 0.000 | 0.001 | 0.000 | 0.022 | 0.000 | 43.6 | 3 |
| 3.8 | 0.000 | 0.000 | 0.000 | 0.000 | 0.001 | 0.000 | 13 | 0.894 |
| 11.6 | 0.000 | 0.000 | 0.000 | 0.004 | 0.000 | 0.000 | 111 | 8.63 |
| 11.8 | 0.000 | 0.001 | 0.001 | 0.155 | 0.000 | 0.000 | 413 | 32.1 |
| 12.0 | 0.001 | 0.010 | 0.006 | 1.047 | 0.000 | 0.000 | 860 | 66.7 |
| 12.2 | 0.004 | 0.014 | 0.007 | 1.486 | 0.000 | 0.000 | 1030 | 79.7 |
| 12.4 | 0.004 | 0.006 | 0.002 | 0.651 | 0.000 | 0.000 | 733 | 56.8 |
| 12.6 | 0.002 | 0.001 | 0.000 | 0.170 | 0.000 | 0.000 | 330 | 25.6 |
| 12.8 | 0.000 | 0.000 | 0.000 | 0.024 | 0.000 | 0.000 | 100 | 7.75 |
| 13.0 | 0.000 | 0.000 | 0.000 | 0.001 | 0.000 | 0.000 | 20.7 | 1.6 |
| 22.2 | 0.000 | 0.013 | 0.000 | 0.000 | 0.000 | 0.000 | 560 | 7.01 |
| 22.4 | 0.000 | 0.630 | 0.000 | 0.000 | 0.000 | 0.000 | 2140 | 26.8 |
| 22.6 | 0.000 | 5.055 | 0.000 | 0.002 | 0.001 | 0.003 | 4410 | 55.2 |
| 22.8 | 0.000 | 6.924 | 0.000 | 0.003 | 0.001 | 0.003 | 4920 | 61.6 |
| 23.0 | 0.000 | 1.621 | 0.000 | 0.001 | 0.000 | 0.001 | 2970 | 37.2 |
| 23.2 | 0.000 | 0.065 | 0.000 | 0.000 | 0.000 | 0.000 | 968 | 12.1 |
| 27.4 | 0.000 | 0.000 | 0.000 | 0.000 | 0.000 | 0.002 | 1620 | 67.5 |
| 27.6 | 0.000 | 0.000 | 0.000 | 0.000 | 0.000 | 0.195 | 8420 | 351 |
| 27.8 | 0.000 | 0.001 | 0.000 | 0.000 | 0.000 | 3.782 | 23700 | 986 |
| 28.0 | 0.000 | 0.002 | 0.000 | 0.000 | 0.000 | 12.604 | 36000 | 1500 |
| 28.2 | 0.000 | 0.001 | 0.000 | 0.000 | 0.000 | 7.227 | 29700 | 1240 |
| 28.4 | 0.000 | 0.000 | 0.000 | 0.000 | 0.000 | 0.714 | 13200 | 551 |
| 28.6 | 0.000 | 0.000 | 0.000 | 0.000 | 0.000 | 0.012 | 3190 | 133 |

The peaks at 1.5 keV are below. A peak's place in LAK is the energy that has the same share of the electrons above it.

| Phase | Binding energy (eV) | In LAK (eV) | Height (b/eV per atom) | Made of |
| --- | --- | --- | --- | --- |
| CaPo | 1.3 ± <0.1 | 1.3 | 718 | Po p 95% |
| CaPo | 2.8 ± <0.1 | 2.8 | 357 | Po p 87% |
| CaPo | 12.2 ± 0.2 | 12.4 | 1030 | Po s 99% |
| CaPo | 22.7 ± 0.4 | 23.1 | 5030 | Ca p 100% |
| CaPo | 28.0 ± 0.5 | 28.5 | 36000 | Po d 100% |

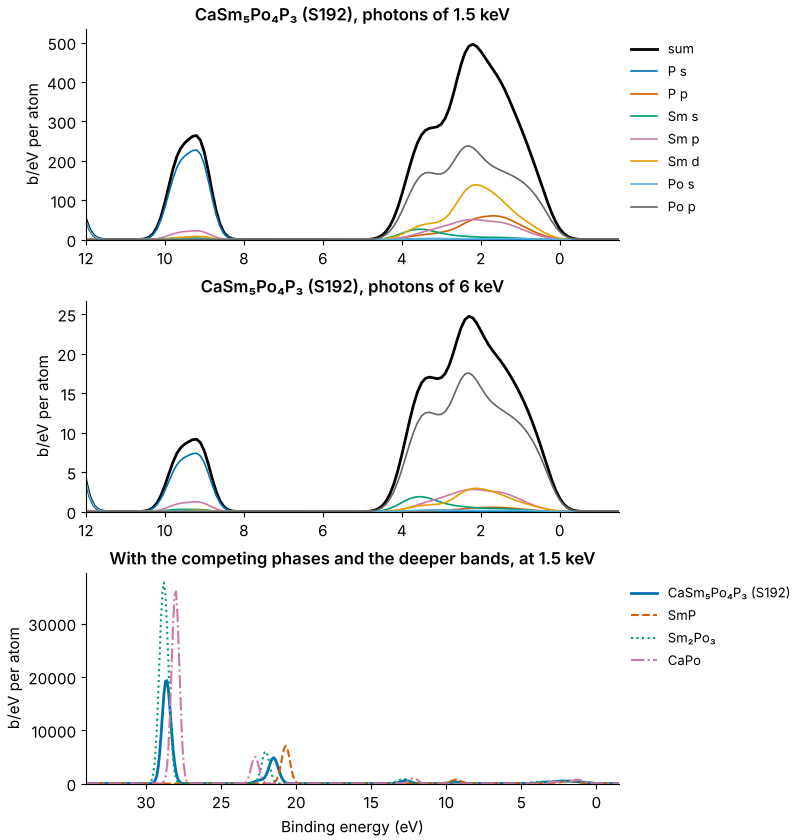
The valence photoemission of CaSm5Po4P3 (S192) in r²SCAN without spin–orbit coupling, by orbital at two photon energies, and beside its competing phases. Each crystal's energies are counted from its own valence top, or Fermi level if it has no gap, and lines are drawn 0.6 eV wide. The first two panels are scaled to the upper band, so a deeper peak may run off them.

Each is the whole time from the start to the converged result. Like runs can differ several times over from one machine to another.

```
```

## X-ray absorption at the K edges of CaSm5Po4P3, polymorph S192

At a K edge an X-ray lifts a 1s electron into the empty states that have p character at the same atom. The edge's place follows the atom's charge, and its shape the neighbours' arrangement, so it is a fingerprint of the site that needs no long-range order. An electron-loss spectrum at small angles has the same shape.

The hole pulls those states down, so it is put in. For each absorbing site a supercell is converged in r²SCAN at a cutoff of 450 eV, with the atoms held and one electron taken from that atom's 1s shell. With that density held, many more bands are found on a mesh at least as fine, and VASP sums the dipole transitions into the imaginary permittivity ε₂. It prints that multiplied by the factor CH_AMPLIFICATION, and the cross-section is σ = ωε₂V/c, with V the supercell's volume.

A transition's energy is the cost of making the hole, plus the empty level's own energy, which in a metal is counted from the Fermi level. That holds a constant of the absorber's PAW file, so only differences between crystals have meaning. The absorbing atom can have a fuller PAW file than the others, with its hole or without, so one supercell's energy and count of electrons can differ from one absorbing element to the next. The holes are made on sites that are picked to differ in the ground state's core levels and in neighbours, and each stands for the sites that are most like it in both. Quadrupole transitions, spin–orbit coupling, vibrations, multiplets and the hole's lifetime are left out.

Polymorph S192 has the space group P1 and 26 atoms in its cell. The 4f shell of Sm is frozen in the core, without spin.

They made up the lowest mixture of competing phases at 0 K in the learned potential of the structure search. DFT may favour another mixture, so a sample that split could hold other phases, with other spectra.

### CaSm5Po4P3, polymorph S192

Within 0.02 Å its space group is P1, and its cell of 26 atoms has these vectors in Å, which fix x, y and z: a₁ = (7.4625, 0.0274, 0.0067); a₂ = (2.5350, 9.4955, -0.0551); a₃ = (0.0537, -0.0622, 11.4237). Each atom's number in VASP's tables for this cell (a supercell has its own), its site and its fractional coordinates are:

(This output is printed above, under “Core-level photoemission of CaSm5Po4P3, polymorph S192”.)

(This table is printed above, under “Core-level photoemission of CaSm5Po4P3, polymorph S192”.)

Its holes are made in a supercell of 52 atoms, in which a hole's images lie at least 10.7 Å away. The electron leaves the cell, whose charge a uniform background cancels.

With this electronic permittivity, from r²SCAN for independent particles, the images' energy is 0.138 eV.

```
  frequency dependent      REAL DIELECTRIC FUNCTION (independent particle, no local field effects) density-density
     E(ev)        X           Y           Z
  ------------------------------------------------
    0.000000   13.062811   12.106370   12.996753
```

Only the diagonal is shown and used.

A hole in P1's 1s shell, on a 3×2×2 mesh. The settings with the hole are below, and then the last cycles without it and with it.

```
ENCUT = 450
LREAL = Auto
NBANDS = 212
ISMEAR = 0
SIGMA = 0.03
METAGGA = R2SCAN
ICORELEVEL = 2
CLNT = 1
CLN = 1
CLL = 0
CLZ = 1
NELECT = 408.0

       N       E                     dE             d eps       ncg     rms          rms(c)
DAV:   7    -0.175934578132E+04    0.54523E-04   -0.36803E-04  3160   0.439E-02    0.995E-02
DAV:   8    -0.175934578829E+04   -0.69682E-05   -0.15082E-04  2440   0.291E-02
   1 F= -.17593458E+04 E0= -.17593458E+04  d E =-.976750E-07
the core state eigenenergies are
   1-  1s  -2101.3743  2s   -171.1728  2p   -121.3615

       N       E                     dE             d eps       ncg     rms          rms(c)
DAV:  22    -0.169740229103E+04   -0.48098E-04   -0.54823E-04  2704   0.347E-02    0.426E-02
DAV:  23    -0.169740229292E+04   -0.18957E-05   -0.36854E-05  1968   0.138E-02
   1 F= -.16974023E+04 E0= -.16974023E+04  d E =-.845006E-07
```

The transitions use 1120 bands on a 3×2×2 mesh, and are amplified 200000 times. These are VASP's rows round the strongest, with the energy in eV on its own scale and ε₂ along xx, yy and zz, cut of the off-diagonal columns, which aren't used:

```
   2096.015655284434      0.353043494405      0.323970543830      0.346299777186
   2096.039881336107      0.380935370587      0.331850497637      0.365918986304
   2096.064107387780      0.412300300122      0.325699734677      0.434231027589
   2096.088333439453      0.426101172745      0.296603388375      0.506761003885
   2096.112559491125      0.409902835329      0.279707023742      0.570840404033
   2096.136785542798      0.377278548443      0.303526542659      0.638378979940
   2096.161011594471      0.357502022771      0.333044353872      0.669576009553
   2096.185237646144      0.356791180646      0.318552569945      0.616300671621
   2096.209463697817      0.359972711312      0.272361910137      0.518689219218
   2096.233689749490      0.345227275152      0.243536499791      0.440720620386
   2096.257915801163      0.300639769097      0.247659966336      0.379197101915
   2096.282141852836      0.249545906034      0.264307630543      0.317140129447
   2096.306367904509      0.222676590812      0.270376996333      0.263662150135
```

In the strongest row the mean of xx, yy and zz is 0.453, so before any further broadening σ = 2096.2 eV × (0.453/200000) × 1617 Å³/(ħc = 1973.3 eV Å) = 0.389 Mb, as 1 Å² is 100 Mb. The table's scale differs from the bands' by a constant, and on theirs that row is at 12.05 eV.

With the PAW file's arbitrary constant, the hole changes the energy by (-1697.402) − (-1759.346) = 61.943 eV, and the lowest empty level is at 4.177 eV. So on the scale with that constant, which isn't the photon's energy, the transitions begin at 66.120 eV. This site stands for P1, P3.

A hole in P2's 1s shell, on a 3×2×2 mesh. The settings with the hole are below, and then the last cycles without it and with it.

```
ENCUT = 450
LREAL = Auto
NBANDS = 212
ISMEAR = 0
SIGMA = 0.03
METAGGA = R2SCAN
ICORELEVEL = 2
CLNT = 1
CLN = 1
CLL = 0
CLZ = 1
NELECT = 408.0

       N       E                     dE             d eps       ncg     rms          rms(c)
DAV:   6    -0.175934508786E+04    0.28059E-04   -0.10684E-03  3864   0.665E-02    0.230E-01
DAV:   7    -0.175934504467E+04    0.43192E-04   -0.35305E-04  3064   0.439E-02
   1 F= -.17593450E+04 E0= -.17593450E+04  d E =-.977440E-07
the core state eigenenergies are
   1-  1s  -2101.4947  2s   -171.2835  2p   -121.4727

       N       E                     dE             d eps       ncg     rms          rms(c)
DAV:  17    -0.169728071479E+04    0.83303E-04   -0.14410E-04  2336   0.271E-02    0.507E-02
DAV:  18    -0.169728067648E+04    0.38315E-04   -0.26674E-04  2680   0.246E-02
   1 F= -.16972807E+04 E0= -.16972807E+04  d E =-.287399E-06
```

The transitions use 1120 bands on a 3×2×2 mesh, and are amplified 200000 times. These are VASP's rows round the strongest, with the energy in eV on its own scale and ε₂ along xx, yy and zz, cut of the off-diagonal columns, which aren't used:

```
   2096.845203195539      0.393480490296      0.283035602321      0.193337672299
   2096.869416626156      0.417856998471      0.318520237660      0.205217012285
   2096.893630056773      0.397575532778      0.331619112140      0.253935546155
   2096.917843487390      0.362444552945      0.338108472665      0.292643828645
   2096.942056918007      0.346642166144      0.360716065363      0.316478648003
   2096.966270348624      0.347503721884      0.411090657379      0.346598177434
   2096.990483779241      0.340305931040      0.456141062678      0.359470277991
   2097.014697209857      0.321088643687      0.436509408530      0.332159239562
   2097.038910640475      0.304090832355      0.347789970899      0.296709171260
   2097.063124071091      0.282137681430      0.253289746111      0.284280160512
   2097.087337501708      0.244402982688      0.210324374188      0.289510746023
   2097.111550932325      0.216635694516      0.218720683959      0.297992787552
   2097.135764362942      0.222516001229      0.236751853628      0.297496162157
```

In the strongest row the mean of xx, yy and zz is 0.385, so before any further broadening σ = 2097.0 eV × (0.385/200000) × 1617 Å³/(ħc = 1973.3 eV Å) = 0.331 Mb, as 1 Å² is 100 Mb. The table's scale differs from the bands' by a constant, and on theirs that row is at 12.87 eV.

With the PAW file's arbitrary constant, the hole changes the energy by (-1697.281) − (-1759.345) = 62.064 eV, and the lowest empty level is at 4.165 eV. So on the scale with that constant, which isn't the photon's energy, the transitions begin at 66.229 eV. This site stands for P2.

A hole in P4's 1s shell, on a 3×2×2 mesh. The settings with the hole are below, and then the last cycles without it and with it.

```
ENCUT = 450
LREAL = Auto
NBANDS = 212
ISMEAR = 0
SIGMA = 0.03
METAGGA = R2SCAN
ICORELEVEL = 2
CLNT = 1
CLN = 1
CLL = 0
CLZ = 1
NELECT = 408.0

       N       E                     dE             d eps       ncg     rms          rms(c)
DAV:   6    -0.175934651176E+04    0.23978E-04   -0.10312E-03  3904   0.647E-02    0.227E-01
DAV:   7    -0.175934648169E+04    0.30069E-04   -0.30490E-04  2936   0.419E-02
   1 F= -.17593465E+04 E0= -.17593465E+04  d E =-.966144E-07
the core state eigenenergies are
   1-  1s  -2102.2209  2s   -171.9508  2p   -122.1440

       N       E                     dE             d eps       ncg     rms          rms(c)
DAV:  12    -0.169654739358E+04    0.56520E-04   -0.45627E-04  2744   0.419E-02    0.580E-02
DAV:  13    -0.169654742260E+04   -0.29022E-04   -0.25277E-04  2520   0.309E-02
   1 F= -.16965474E+04 E0= -.16965474E+04  d E =-.315698E-07
```

The transitions use 1120 bands on a 3×2×2 mesh, and are amplified 200000 times. These are VASP's rows round the strongest, with the energy in eV on its own scale and ε₂ along xx, yy and zz, cut of the off-diagonal columns, which aren't used:

```
   2094.420230771424      0.217571879650      0.393235031402      0.460818086340
   2094.444459893990      0.229747642320      0.403205404106      0.439757965795
   2094.468689016556      0.214275169472      0.378235483270      0.432450472645
   2094.492918139122      0.216190673560      0.400014472174      0.432119671448
   2094.517147261687      0.269540596410      0.494126307146      0.430258518053
   2094.541376384253      0.350714951948      0.592271561988      0.442244024672
   2094.565605506818      0.403462657840      0.601887706053      0.462037820791
   2094.589834629384      0.423217654817      0.498794594731      0.435283189152
   2094.614063751950      0.442586378732      0.370412655104      0.360158956645
   2094.638292874516      0.445437667404      0.314876365752      0.294463196428
   2094.662521997081      0.407078545011      0.328250527554      0.257182213711
   2094.686751119647      0.345000448205      0.334583200128      0.229880434319
   2094.710980242212      0.279345778548      0.301217763404      0.217409733790
```

In the strongest row the mean of xx, yy and zz is 0.489, so before any further broadening σ = 2094.6 eV × (0.489/200000) × 1617 Å³/(ħc = 1973.3 eV Å) = 0.42 Mb, as 1 Å² is 100 Mb. The table's scale differs from the bands' by a constant, and on theirs that row is at 10.45 eV.

With the PAW file's arbitrary constant, the hole changes the energy by (-1696.547) − (-1759.346) = 62.799 eV, and the lowest empty level is at 4.179 eV. So on the scale with that constant, which isn't the photon's energy, the transitions begin at 66.978 eV. This site stands for P4.

A hole in P5's 1s shell, on a 3×2×2 mesh. The settings with the hole are below, and then the last cycles without it and with it.

```
ENCUT = 450
LREAL = Auto
NBANDS = 212
ISMEAR = 0
SIGMA = 0.03
METAGGA = R2SCAN
ICORELEVEL = 2
CLNT = 1
CLN = 1
CLL = 0
CLZ = 1
NELECT = 408.0

       N       E                     dE             d eps       ncg     rms          rms(c)
DAV:   6    -0.175934705748E+04    0.19830E-04   -0.10189E-03  3768   0.559E-02    0.228E-01
DAV:   7    -0.175934706538E+04   -0.78945E-05   -0.26524E-04  2864   0.404E-02
   1 F= -.17593471E+04 E0= -.17593471E+04  d E =-.913005E-07
the core state eigenenergies are
   1-  1s  -2101.8213  2s   -171.5938  2p   -121.7840

       N       E                     dE             d eps       ncg     rms          rms(c)
DAV:  12    -0.169691831070E+04    0.12789E-03   -0.86995E-04  3424   0.572E-02    0.129E-01
DAV:  13    -0.169691833310E+04   -0.22400E-04   -0.31361E-04  2696   0.336E-02
   1 F= -.16969183E+04 E0= -.16969183E+04  d E =-.771418E-06
```

The transitions use 1120 bands on a 3×2×2 mesh, and are amplified 200000 times. These are VASP's rows round the strongest, with the energy in eV on its own scale and ε₂ along xx, yy and zz, cut of the off-diagonal columns, which aren't used:

```
   2096.385103364909      0.243074336511      0.185969552601      0.310544781440
   2096.409308823063      0.244090037980      0.182682047502      0.331915418721
   2096.433514281218      0.278040441370      0.230355087241      0.379582973615
   2096.457719739372      0.322697530710      0.310423477408      0.424083923633
   2096.481925197527      0.364405134127      0.378774256498      0.449631387048
   2096.506130655681      0.405263648633      0.407763465968      0.468512496073
   2096.530336113835      0.437486637531      0.398481521095      0.462801688066
   2096.554541571990      0.427600308497      0.357421674934      0.401556735344
   2096.578747030144      0.371858990413      0.298743483952      0.317078208435
   2096.602952488299      0.322445055220      0.265930239648      0.274564720007
   2096.627157946453      0.324430953288      0.294154529172      0.275987608995
   2096.651363404608      0.364491307390      0.354642534780      0.268103942443
   2096.675568862762      0.393070219625      0.375840044910      0.231407368418
```

In the strongest row the mean of xx, yy and zz is 0.433, so before any further broadening σ = 2096.5 eV × (0.433/200000) × 1617 Å³/(ħc = 1973.3 eV Å) = 0.372 Mb, as 1 Å² is 100 Mb. The table's scale differs from the bands' by a constant, and on theirs that row is at 12.41 eV.

With the PAW file's arbitrary constant, the hole changes the energy by (-1696.918) − (-1759.347) = 62.429 eV, and the lowest empty level is at 4.170 eV. So on the scale with that constant, which isn't the photon's energy, the transitions begin at 66.599 eV. This site stands for P5, P6.

A hole in Ca1's 1s shell, on a 3×2×2 mesh. The settings with the hole are below, and then the last cycles without it and with it.

```
ENCUT = 450
LREAL = Auto
NBANDS = 213
ISMEAR = 0
SIGMA = 0.03
NELECT = 410.0
METAGGA = R2SCAN
ICORELEVEL = 2
CLNT = 2
CLN = 1
CLL = 0
CLZ = 1

       N       E                     dE             d eps       ncg     rms          rms(c)
DAV:   7    -0.176428922622E+04   -0.18338E-03   -0.14590E-03  3618   0.993E-02    0.125E-01
DAV:   8    -0.176428923611E+04   -0.98815E-05   -0.40429E-04  3336   0.537E-02
   1 F= -.17642892E+04 E0= -.17642892E+04  d E =-.928605E-07
the core state eigenenergies are
  13-  1s  -3979.5399  2s   -416.2299  2p   -336.9773

       N       E                     dE             d eps       ncg     rms          rms(c)
DAV:  16    -0.180956882306E+04    0.17389E-03   -0.13491E-03  4024   0.791E-02    0.591E-02
DAV:  17    -0.180956884422E+04   -0.21161E-04   -0.15380E-04  2680   0.318E-02
   1 F= -.18095688E+04 E0= -.18095688E+04  d E =-.130425E-03
```

The transitions use 1120 bands on a 3×2×2 mesh, and are amplified 600000 times. These are VASP's rows round the strongest, with the energy in eV on its own scale and ε₂ along xx, yy and zz, cut of the off-diagonal columns, which aren't used:

```
   3957.374988563812      0.106231454047      0.080036420669      0.068752100142
   3957.399980421764      0.105536613883      0.076813888945      0.092315870015
   3957.424972279715      0.115791535022      0.111184777010      0.124860054484
   3957.449964137666      0.127332876901      0.182707439771      0.161638924129
   3957.474955995618      0.124308941655      0.264445372812      0.201847843917
   3957.499947853569      0.108048473703      0.312367811967      0.231055250197
   3957.524939711520      0.100640841115      0.308891349957      0.242231853225
   3957.549931569471      0.110415162385      0.274562676992      0.253214683703
   3957.574923427423      0.119587009851      0.234230830561      0.272612732296
   3957.599915285374      0.122005072261      0.202204992778      0.283680478275
   3957.624907143325      0.139280651681      0.183479508471      0.263908680827
   3957.649899001277      0.174063000035      0.165677802137      0.210848031644
   3957.674890859228      0.191300517205      0.141835135011      0.148419113978
```

In the strongest row the mean of xx, yy and zz is 0.217, so before any further broadening σ = 3957.5 eV × (0.217/600000) × 1617 Å³/(ħc = 1973.3 eV Å) = 0.117 Mb, as 1 Å² is 100 Mb. The table's scale differs from the bands' by a constant, and on theirs that row is at 10.38 eV.

With the PAW file's arbitrary constant, the hole changes the energy by (-1809.569) − (-1764.289) = -45.280 eV, and the lowest empty level is at 4.154 eV. So on the scale with that constant, which isn't the photon's energy, the transitions begin at -41.126 eV. This site stands for Ca1.

A hole in Ca2's 1s shell, on a 3×2×2 mesh. The settings with the hole are below, and then the last cycles without it and with it.

```
ENCUT = 450
LREAL = Auto
NBANDS = 213
ISMEAR = 0
SIGMA = 0.03
NELECT = 410.0
METAGGA = R2SCAN
ICORELEVEL = 2
CLNT = 2
CLN = 1
CLL = 0
CLZ = 1

       N       E                     dE             d eps       ncg     rms          rms(c)
DAV:   6    -0.176428966749E+04    0.29852E-05   -0.12677E-03  4512   0.101E-01    0.238E-01
DAV:   7    -0.176428965292E+04    0.14570E-04   -0.19000E-04  2752   0.476E-02
   1 F= -.17642897E+04 E0= -.17642897E+04  d E =-.100242E-06
the core state eigenenergies are
  13-  1s  -3979.8758  2s   -416.5655  2p   -337.3129

       N       E                     dE             d eps       ncg     rms          rms(c)
DAV:  17    -0.180927548818E+04    0.66019E-04   -0.48456E-04  3936   0.502E-02    0.570E-02
DAV:  18    -0.180927549320E+04   -0.50263E-05   -0.42501E-05  2048   0.217E-02
   1 F= -.18092755E+04 E0= -.18092751E+04  d E =-.856212E-03
```

The transitions use 1120 bands on a 3×2×2 mesh, and are amplified 600000 times. These are VASP's rows round the strongest, with the energy in eV on its own scale and ε₂ along xx, yy and zz, cut of the off-diagonal columns, which aren't used:

```
   3956.695333618470      0.169815263053      0.102042195960      0.091457308317
   3956.720334448367      0.141141521336      0.096884620938      0.103284132920
   3956.745335278265      0.138764766823      0.108934471015      0.132847529853
   3956.770336108162      0.155314878175      0.131504757180      0.164575858318
   3956.795336938059      0.161802790922      0.147363043572      0.199638626632
   3956.820337767957      0.160521185502      0.149895685882      0.254832711150
   3956.845338597854      0.167655410072      0.143846130293      0.298067799886
   3956.870339427751      0.183988217786      0.138160626892      0.277532660037
   3956.895340257649      0.204888953166      0.134148993363      0.208686931860
   3956.920341087546      0.213089864694      0.122820247254      0.143223994059
   3956.945341917443      0.191576771832      0.104139146476      0.103995021846
   3956.970342747341      0.158823666585      0.091389521232      0.088508710950
   3956.995343577238      0.147647559990      0.096495262268      0.083711594006
```

In the strongest row the mean of xx, yy and zz is 0.203, so before any further broadening σ = 3956.8 eV × (0.203/600000) × 1617 Å³/(ħc = 1973.3 eV Å) = 0.11 Mb, as 1 Å² is 100 Mb. The table's scale differs from the bands' by a constant, and on theirs that row is at 9.70 eV.

With the PAW file's arbitrary constant, the hole changes the energy by (-1809.275) − (-1764.290) = -44.985 eV, and the lowest empty level is at 4.115 eV. So on the scale with that constant, which isn't the photon's energy, the transitions begin at -40.870 eV. This site stands for Ca2.

### Sm2Po3, a competing phase

Within 0.02 Å its space group is Pnma, and its cell of 20 atoms has these vectors in Å, which fix x, y and z: a₁ = (4.4614, 0.0003, -0.0002); a₂ = (-0.0022, 12.4789, 0.0127); a₃ = (-0.0009, -0.0127, 12.2020). Each atom's number in VASP's tables for this cell (a supercell has its own), its site and its fractional coordinates are:

(This output is printed above, under “Core-level photoemission of CaSm5Po4P3, polymorph S192”.)

(This table is printed above, under “Core-level photoemission of CaSm5Po4P3, polymorph S192”.)

Its holes are made in a supercell of 60 atoms, in which a hole's images lie at least 13.0 Å away. The electron leaves the cell, whose charge a uniform background cancels.

### CaPo, a competing phase

Within 0.02 Å its space group is Fm-3m, and its cell of 2 atoms has these vectors in Å, which fix x, y and z: a₁ = (0.0000, 3.2497, 3.2497); a₂ = (3.2497, 0.0000, 3.2497); a₃ = (3.2497, 3.2497, 0.0000). Each atom's number in VASP's tables for this cell (a supercell has its own), its site and its fractional coordinates are:

```
  1 Ca1   0.50000 0.50000 0.50000
  2 Po1   0.00000 0.00000 0.00000
```

| Site | Atoms in the cell | Neighbours (within 1.2 times either atom's nearest, as they are or scaled by covalent radii, with no atom but hydrogen between; a cation among anions lists only those) |
| --- | --- | --- |
| Ca1 | 1 | 6 Po at 3.25 Å |
| Po1 | 1 | 6 Ca at 3.25 Å |

Its holes are made in a supercell of 26 atoms, in which a hole's images lie at least 10.3 Å away. The electron leaves the cell, whose charge a uniform background cancels.

With this electronic permittivity, from r²SCAN for independent particles, the images' energy is 0.303 eV.

(This output is printed above, under “Core-level photoemission of CaSm5Po4P3, polymorph S192”.)

A hole in Ca1's 1s shell, on a 3×3×3 mesh. The settings with the hole are below, and then the last cycles without it and with it.

```
ENCUT = 450
LREAL = Auto
NBANDS = 100
ISMEAR = 0
SIGMA = 0.03
NELECT = 184.0
METAGGA = R2SCAN
ICORELEVEL = 2
CLNT = 1
CLN = 1
CLL = 0
CLZ = 1

       N       E                     dE             d eps       ncg     rms          rms(c)
DAV:   4    -0.911470907024E+03    0.13652E-04   -0.52759E-06   816   0.108E-02    0.424E-03
DAV:   5    -0.911470906574E+03    0.44994E-06   -0.18434E-06   808   0.124E-02
   1 F= -.91147091E+03 E0= -.91147091E+03  d E =-.187708E-28
the core state eigenenergies are
   1-  1s  -3980.2764  2s   -416.9532  2p   -337.7020

       N       E                     dE             d eps       ncg     rms          rms(c)
DAV:  14    -0.956152169335E+03   -0.16363E-03   -0.83663E-04  1360   0.116E-01    0.411E-01
DAV:  15    -0.956152159285E+03    0.10050E-04   -0.39134E-05   856   0.269E-02
   1 F= -.95615216E+03 E0= -.95615216E+03  d E =-.351012E-37
```

The transitions use 608 bands on a 3×3×3 mesh, and are amplified 600000 times. These are VASP's rows round the strongest, with the energy in eV on its own scale and ε₂ along xx, yy and zz, cut of the off-diagonal columns, which aren't used:

```
   3955.808358768316      0.459798646245      0.459798646245      0.459798646245
   3955.833324816753      0.454022540219      0.454022540219      0.454022540219
   3955.858290865189      0.427749492803      0.427749492803      0.427749492803
   3955.883256913626      0.443375899471      0.443375899471      0.443375899471
   3955.908222962063      0.509533572760      0.509533572760      0.509533572760
   3955.933189010499      0.580702446678      0.580702446678      0.580702446678
   3955.958155058936      0.584413436575      0.584413436575      0.584413436575
   3955.983121107372      0.491000453669      0.491000453669      0.491000453669
   3956.008087155809      0.373707532647      0.373707532647      0.373707532647
   3956.033053204245      0.315743519176      0.315743519176      0.315743519176
   3956.058019252682      0.308857843113      0.308857843113      0.308857843113
   3956.082985301118      0.320613095387      0.320613095387      0.320613095387
   3956.107951349555      0.346830744340      0.346830744340      0.346830744340
```

In the strongest row the mean of xx, yy and zz is 0.584, so before any further broadening σ = 3956.0 eV × (0.584/600000) × 892 Å³/(ħc = 1973.3 eV Å) = 0.174 Mb, as 1 Å² is 100 Mb. The table's scale differs from the bands' by a constant, and on theirs that row is at 8.81 eV.

With the PAW file's arbitrary constant, the hole changes the energy by (-956.152) − (-911.471) = -44.681 eV, and the lowest empty level is at 4.940 eV. So on the scale with that constant, which isn't the photon's energy, the transitions begin at -39.741 eV. This site stands for Ca1.

### The spectra

Each is the mean over directions and sites, broadened by a Gaussian of 0.7 eV and a Lorentzian of 0.4 eV. Energies are counted from where the reference's curve first reaches half its greatest height. Two crystals' maxima need not be the same features. So the reference's whole curve is moved, in steps of 0.01 eV up to 4 either way, and scaled, until it fits the other best by least squares, leaving out the last 4 eV. The misfit is the root mean square of what is left, as a share of the curve's own, and the shift is given only where that is under 15%. Transitions are kept up to 20 eV above the lowest empty level, or until bands run out, so an edge with weak low states ends soon after its main peak. A charged cell's images would raise a tightly bound final state by their energy and lower a free one by as much, so they aren't corrected for. The error bar is the largest of the difference between two crystals' image energies, the fit's own uncertainty, taken as half the range of shifts whose misfit is within a tenth of the best, and the spectra's step of 0.05 eV. Sm's edge in CaSm5Po4P3 wasn't calculated. Po's edge in CaSm5Po4P3 wasn't calculated. In S192 these sites' edges stand in for their element's other sites: P1, P2, P4 and P5 (of 6 sites).

#### P

The cross-sections are in Mb per atom.

| Energy (eV) | CaSm5Po4P3 (S192) |
| --- | --- |
| -5.90 | 0.000595 |
| -5.65 | 0.000759 |
| -5.40 | 0.00096 |
| -5.15 | 0.00119 |
| -4.90 | 0.00148 |
| -4.65 | 0.00182 |
| -4.40 | 0.00224 |
| -4.15 | 0.00282 |
| -3.90 | 0.0037 |
| -3.65 | 0.00509 |
| -3.40 | 0.00707 |
| -3.15 | 0.00943 |
| -2.90 | 0.0124 |
| -2.65 | 0.0167 |
| -2.40 | 0.0234 |
| -2.15 | 0.0325 |
| -1.90 | 0.044 |
| -1.65 | 0.0578 |
| -1.40 | 0.0741 |
| -1.15 | 0.0923 |
| -0.90 | 0.11 |
| -0.65 | 0.126 |
| -0.40 | 0.141 |
| -0.15 | 0.158 |
| +0.10 | 0.177 |
| +0.35 | 0.196 |
| +0.60 | 0.212 |
| +0.85 | 0.223 |
| +1.10 | 0.229 |
| +1.35 | 0.231 |
| +1.60 | 0.233 |
| +1.85 | 0.232 |
| +2.10 | 0.23 |
| +2.35 | 0.228 |
| +2.60 | 0.224 |
| +2.85 | 0.217 |
| +3.10 | 0.212 |
| +3.35 | 0.211 |
| +3.60 | 0.214 |
| +3.85 | 0.217 |
| +4.10 | 0.219 |
| +4.35 | 0.221 |
| +4.60 | 0.225 |
| +4.85 | 0.233 |
| +5.10 | 0.242 |
| +5.35 | 0.249 |
| +5.60 | 0.252 |
| +5.85 | 0.248 |
| +6.10 | 0.236 |
| +6.35 | 0.219 |
| +6.60 | 0.199 |
| +6.85 | 0.181 |
| +7.10 | 0.166 |
| +7.35 | 0.153 |
| +7.60 | 0.141 |
| +7.85 | 0.131 |
| +8.10 | 0.124 |
| +8.35 | 0.12 |
| +8.60 | 0.119 |
| +8.85 | 0.12 |
| +9.10 | 0.122 |
| +9.35 | 0.124 |
| +9.60 | 0.124 |
| +9.85 | 0.121 |
| +10.10 | 0.116 |
| +10.35 | 0.111 |
| +10.60 | 0.108 |
| +10.85 | 0.108 |
| +11.10 | 0.11 |
| +11.35 | 0.113 |
| +11.60 | 0.118 |
| +11.85 | 0.124 |
| +12.10 | 0.131 |
| +12.35 | 0.14 |
| +12.60 | 0.148 |
| +12.85 | 0.155 |
| +13.10 | 0.161 |
| +13.35 | 0.165 |
| +13.60 | 0.166 |
| +13.85 | 0.164 |
| +14.10 | 0.162 |
| +14.35 | 0.159 |
| +14.60 | 0.155 |
| +14.85 | 0.151 |
| +15.10 | 0.15 |
| +15.35 | 0.149 |
| +15.60 | 0.148 |
| +15.85 | 0.145 |
| +16.10 |  |

#### Ca

The curves' zero, the half height of CaPo's, lies at -36.90 eV on the scale with the file's constant. The cross-sections are in Mb per atom.

| Energy (eV) | CaSm5Po4P3 (S192) | CaPo |
| --- | --- | --- |
| -7.20 | 0 | 0 |
| -6.95 | 0 | 0 |
| -6.70 | 0 | 0 |
| -6.45 | 0.0000722 | 0 |
| -6.20 | 0.0000921 | 0 |
| -5.95 | 0.000116 | 0 |
| -5.70 | 0.000147 | 0 |
| -5.45 | 0.00019 | 0.000111 |
| -5.20 | 0.000255 | 0.000158 |
| -4.95 | 0.000363 | 0.000232 |
| -4.70 | 0.000526 | 0.000308 |
| -4.45 | 0.000747 | 0.000381 |
| -4.20 | 0.00103 | 0.00046 |
| -3.95 | 0.00135 | 0.000549 |
| -3.70 | 0.0017 | 0.000665 |
| -3.45 | 0.00205 | 0.000798 |
| -3.20 | 0.00242 | 0.000978 |
| -2.95 | 0.00296 | 0.00121 |
| -2.70 | 0.00386 | 0.00147 |
| -2.45 | 0.0052 | 0.00178 |
| -2.20 | 0.00688 | 0.00216 |
| -1.95 | 0.00869 | 0.00267 |
| -1.70 | 0.0105 | 0.00348 |
| -1.45 | 0.0124 | 0.00501 |
| -1.20 | 0.0144 | 0.00779 |
| -0.95 | 0.0167 | 0.0123 |
| -0.70 | 0.0194 | 0.0185 |
| -0.45 | 0.0224 | 0.0259 |
| -0.20 | 0.0258 | 0.0344 |
| +0.05 | 0.0304 | 0.0449 |
| +0.30 | 0.0368 | 0.0577 |
| +0.55 | 0.0452 | 0.071 |
| +0.80 | 0.0543 | 0.0815 |
| +1.05 | 0.0617 | 0.0847 |
| +1.30 | 0.0665 | 0.0798 |
| +1.55 | 0.0689 | 0.0725 |
| +1.80 | 0.0699 | 0.0682 |
| +2.05 | 0.0696 | 0.0668 |
| +2.30 | 0.0682 | 0.0646 |
| +2.55 | 0.0666 | 0.0608 |
| +2.80 | 0.0661 | 0.0588 |
| +3.05 | 0.0666 | 0.0618 |
| +3.30 | 0.0676 | 0.0691 |
| +3.55 | 0.0686 | 0.0753 |
| +3.80 | 0.0696 | 0.0751 |
| +4.05 | 0.0707 | 0.07 |
| +4.30 | 0.0711 | 0.0656 |
| +4.55 | 0.0704 | 0.064 |
| +4.80 | 0.0685 | 0.064 |
| +5.05 | 0.0659 | 0.0635 |
| +5.30 | 0.0629 | 0.0604 |
| +5.55 | 0.0602 | 0.0547 |
| +5.80 | 0.058 | 0.0485 |
| +6.05 | 0.056 | 0.0447 |
| +6.30 | 0.0542 | 0.0462 |
| +6.55 | 0.053 | 0.053 |
| +6.80 | 0.0528 | 0.06 |
| +7.05 | 0.0535 | 0.0627 |
| +7.30 | 0.0539 | 0.0616 |
| +7.55 | 0.0532 | 0.0606 |
| +7.80 | 0.0519 | 0.061 |
| +8.05 | 0.0509 | 0.0612 |
| +8.30 | 0.0501 | 0.0596 |
| +8.55 | 0.0495 | 0.0568 |
| +8.80 | 0.0487 | 0.0552 |
| +9.05 | 0.0483 | 0.0571 |
| +9.30 | 0.0488 | 0.0621 |
| +9.55 | 0.0498 | 0.0673 |
| +9.80 | 0.0512 | 0.0692 |
| +10.05 | 0.0528 | 0.0668 |
| +10.30 | 0.0543 | 0.0612 |
| +10.55 | 0.055 | 0.0548 |
| +10.80 | 0.0549 | 0.0489 |
| +11.05 | 0.0543 | 0.0447 |
| +11.30 | 0.0533 | 0.0437 |
| +11.55 | 0.0522 | 0.0458 |
| +11.80 | 0.0517 | 0.0483 |
| +12.05 | 0.0516 | 0.0488 |
| +12.30 | 0.0515 | 0.0474 |
| +12.55 | 0.051 | 0.0455 |
| +12.80 | 0.0505 | 0.0442 |
| +13.05 | 0.0503 | 0.0431 |
| +13.30 | 0.0503 | 0.0411 |
| +13.55 | 0.0505 | 0.0382 |
| +13.80 | 0.0513 | 0.0358 |
| +14.05 | 0.0532 | 0.0349 |
| +14.30 | 0.0561 | 0.036 |
| +14.55 | 0.0587 | 0.0385 |
| +14.80 |  | 0.04 |
| +15.05 |  | 0.039 |
| +15.30 |  | 0.0372 |
| +15.55 |  | 0.0381 |
| +15.80 |  | 0.0437 |

| Element | Phase | Fitted shift (eV) | The fit's uncertainty (eV) | Difference of image energies (eV) |
| --- | --- | --- | --- | --- |
| Ca | CaSm5Po4P3 (S192) | +0.47 | 0.27 | 0.17 |

| Element | Phase | Reference | Up to five most prominent maxima, in eV (height in Mb) | Misfit to the reference (%) | Shift that aligns them (eV) |
| --- | --- | --- | --- | --- | --- |
| Ca | CaSm5Po4P3 (S192) | CaPo | +1.8 (0.0699), +4.3 (0.0711), +10.6 (0.0551) | 13.5 | +0.47 ± 0.27 |
| Ca | CaPo | CaPo | +1.0 (0.0847), +3.6 (0.0761), +7.0 (0.0627), +9.8 (0.0692), +12.0 (0.0489) | the reference |  |

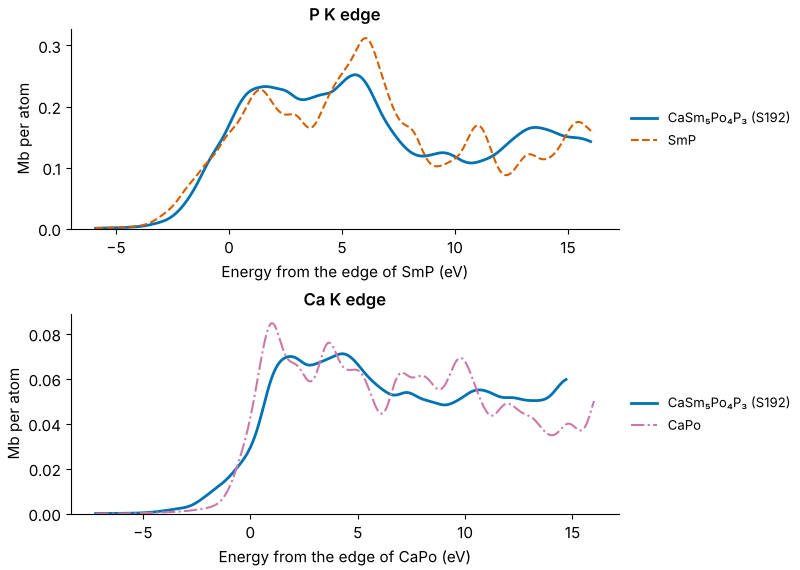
The K edges of a powder of CaSm5Po4P3 (S192) and of its competing phases, with a whole core hole, in r²SCAN. Lines are broadened by a Gaussian of 0.7 eV and a Lorentzian of 0.4 eV. The hole's lifetime isn't included, and would blur a heavy element's edge much more.

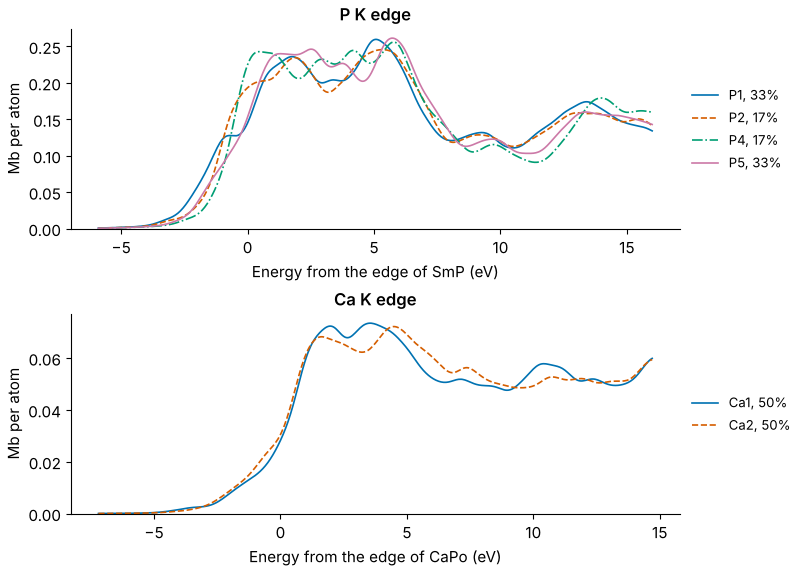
The K edges of single sites of CaSm5Po4P3 (S192), each with the share of the element's atoms that it stands for.

Each is the whole time from the start to the converged result. Like runs can differ several times over from one machine to another.

```
```

## Dopants and hydrogen in polymorph S192 of CaSm₅Po₄P₃

### The set-up

A dopant is useful if it takes a site as an ion of another charge, and leaves its spare electron or hole in a band. For each of the crystal's ions, the ion of one charge more or less that is nearest to it in tabulated radius, from a list of common dopants, was tried where one was near enough. Hydrogen, which gets into most crystals, was put between the sites.

The supercell of 78 atoms, the settings of VASP's r²SCAN+rVV10, the formation energy and the crystal's chemical potentials are those of the native point defects. There the perfect cell's energy was −2618.1644 eV, and HSE06's band edges gave E_v = 3.664 eV and a gap of 0.37 eV.

### The dopants' chemical potentials

Each dopant is as rich as it can be without forming its pure element, or one of a few of its binaries with the crystal's elements. Unlike the crystal's own competing phases, these keep their calculated energies. Its other compounds weren't calculated, and any that form first would raise its formation energy, so these values favour dissolving it. The transition levels don't depend on that. A substitute was tried ionised and neutral, and with one more carrier if the neutral one kept its first, since two carriers together can be cheaper than one.

VASP's last line for each pure dopant is this, with the cell that it's for.

```
Cd2     1 F= -.39443639E+02 E0= -.39441394E+02  d E =-.448998E-02
Na1     1 F= -.32809312E+01 E0= -.32800876E+01  d E =-.168714E-02
La2     1 F= -.59029349E+02 E0= -.59020514E+02  d E =-.176698E-01
Te3     1 F= -.75736764E+02 E0= -.75736744E+02  d E =-.405979E-04
Zr2     1 F= -.45072217E+02 E0= -.45066985E+02  d E =-.104633E-01
H2      1 F= -.67942095E+01 E0= -.67942095E+01  d E =-.125739E-33
```

So for each atom they have −19.7207 eV for Cd, −3.2801 eV for Na, −29.5103 eV for La, −25.2456 eV for Te, −22.5335 eV for Zr and −3.3971 eV for H.

For the binaries it printed these.

```
Cd1Po1      1 F= -.79345578E+02 E0= -.79345418E+02  d E =-.319647E-03
Cd4P8       1 F= -.15213040E+03 E0= -.15213040E+03  d E =-.181328E-15
Cd2P8       1 F= -.11194845E+03 E0= -.11194845E+03  d E =-.454792E-19
Na2Po1      1 F= -.68432653E+02 E0= -.68432653E+02  d E =-.223886E-18
Na6P2       1 F= -.41247325E+02 E0= -.41247325E+02  d E =-.677046E-38
Na8P8       1 F= -.10557475E+03 E0= -.10557475E+03  d E =-.758944E-17
La8Po12     1 F= -.97576583E+03 E0= -.97576583E+03  d E =-.154422E-16
La1P1       1 F= -.42089869E+02 E0= -.42089678E+02  d E =-.381697E-03
La2P10      1 F= -.15642493E+03 E0= -.15642493E+03  d E =-.611470E-11
Ca1Te1      1 F= -.35836600E+02 E0= -.35836600E+02  d E =-.241043E-12
Sm8Te12     1 F= -.57302196E+03 E0= -.57302196E+03  d E =-.119471E-09
Sm2Te4      1 F= -.16868040E+03 E0= -.16867722E+03  d E =-.635240E-02
Sm1Te1      1 F= -.57886564E+02 E0= -.57878675E+02  d E =-.157764E-01
Zr1Po2      1 F= -.14282446E+03 E0= -.14282154E+03  d E =-.584131E-02
Zr4P4       1 F= -.13835169E+03 E0= -.13834722E+03  d E =-.892930E-02
Zr4P8       1 F= -.17466461E+03 E0= -.17466118E+03  d E =-.686116E-02
H8Ca4       1 F= -.62520038E+02 E0= -.62520038E+02  d E =-.840011E-13
Sm6H18      1 F= -.25523020E+03 E0= -.25523020E+03  d E =-.438996E-06
Sm1H2       1 F= -.38652594E+02 E0= -.38650496E+02  d E =-.419494E-02
H6P2        1 F= -.38400037E+02 E0= -.38400037E+02  d E =-.117494E-58
```

A binary D_m X_n with a formation energy ΔH from the pure elements allows at most Δμ(D) = (ΔH − n Δμ(X))/m.

| Binary | ΔH (eV for its formula) | Most Δμ of the dopant, P-rich (eV) | Most Δμ of the dopant, P-poor (eV) |
|---|---|---|---|
| CdPo | −0.60 | −0.73 | 1.10 |
| CdP₂ | −0.52 | −0.29 | 5.18 |
| CdP₄ | −0.66 | −0.21 | 10.73 |
| Na₂Po | −2.84 | −1.49 | −0.58 |
| Na₃P | −1.89 | −0.59 | 0.32 |
| NaP | −1.02 | −0.91 | 1.83 |
| La₂Po₃ | −7.84 | −4.12 | −1.38 |
| LaP | −3.68 | −3.57 | −0.83 |
| LaP₅ | −4.21 | −3.65 | 10.03 |
| CaTe | −3.84 | −0.73 | −2.55 |
| Sm₂Te₃ | −8.58 | −0.66 | −2.48 |
| SmTe₂ | −4.38 | −0.54 | −1.90 |
| SmTe | −3.16 | 0.14 | −2.59 |
| ZrPo₂ | −2.23 | −2.50 | 1.15 |
| ZrP | −3.16 | −3.04 | −0.31 |
| ZrP₂ | −3.34 | −3.11 | 2.36 |
| CaH₂ | −2.08 | 0.51 | −0.40 |
| SmH₃ | −2.88 | 0.14 | −0.77 |
| SmH₂ | −2.39 | 0.46 | −0.91 |
| PH₃ | −0.11 | 0.00 | 0.91 |

The lowest limit counts, and the pure element's is 0.

| Dopant | Δμ, P-rich (eV) | Δμ, P-poor (eV) |
|---|---|---|
| Cd | −0.73, by CdPo | 0.00, by Cd |
| Na | −1.49, by Na₂Po | −0.58, by Na₂Po |
| La | −4.12, by La₂Po₃ | −1.38, by La₂Po₃ |
| Te | −0.73, by CaTe | −2.59, by SmTe |
| Zr | −3.11, by ZrP₂ | −0.31, by ZrP |
| H | 0.00, by H | −0.91, by SmH₂ |

### Choosing each dopant's site

Each was first relaxed on every distinct site, neutral, in the potential PET-MAD, which returned these energies in eV. A star marks a relaxation that hadn't ended. An element's distinct sites are numbered, and so are the voids between the atoms, the widest first.

| Dopant | Sites |
|---|---|
| Cd-on-Sm substitute | Sm1 −425.213; Sm2 −425.213; Sm3 −425.841; Sm4 −425.614; Sm5 −425.863; Sm6 −425.671; Sm7 −424.832; Sm8 −425.483; Sm9 −425.453; Sm10 −425.509 |
| Na-on-Ca substitute | Ca1 −429.154; Ca2 −429.283 |
| La-on-Ca substitute | Ca1 −434.872; Ca2 −434.785 |
| Te-on-P substitute | P1 −429.229; P2 −429.339; P3 −429.230; P4 −428.476; P5 −429.124; P6 −429.317 |
| Zr-on-Sm substitute | Sm1 −433.650; Sm2 −433.685; Sm3 −433.689; Sm4 −433.827; Sm5 −434.278; Sm6 −434.443; Sm7 −433.323; Sm8 −433.858; Sm9 −434.026; Sm10 −434.055 |
| H interstitial | void 1 −432.647*; void 2 −433.697*; void 3 −434.779; void 4 −434.768; void 5 −434.715; void 6 −434.808; void 7 −434.537; void 8 −435.258 |

Together these 38 relaxations took 2 min of wall time on 60 CPU cores.

### The dopants, one by one

Each cell's orbitals, correction and error bar are found as for the native defects.

#### The Cd-on-Sm substitute, on site Sm5

##### Charge 0

VASP printed this energy after each step of the relaxation, in eV, and then these last iterations.

```
   1 F= -.26039270E+04 E0= -.26039268E+04  d E =-.253721E-03  mag=     0.9941
   1 F= -.26043310E+04 E0= -.26043307E+04  d E =-.260433E+04  mag=     0.9846
   2 F= -.26044442E+04 E0= -.26044440E+04  d E =-.260444E+04  mag=     0.9916
   3 F= -.26044721E+04 E0= -.26044720E+04  d E =-.260447E+04  mag=     0.9919
   4 F= -.26044799E+04 E0= -.26044797E+04  d E =-.260448E+04  mag=     0.9913
   5 F= -.26044816E+04 E0= -.26044814E+04  d E =-.260448E+04  mag=     0.9915
   6 F= -.26044824E+04 E0= -.26044822E+04  d E =-.260448E+04  mag=     0.9917
   1 F= -.26044826E+04 E0= -.26044824E+04  d E =-.351795E-03  mag=     0.9915

       N       E                     dE             d eps       ncg     rms          rms(c)
...
DAV:   2    -0.260449522526E+04    0.43181E-01   -0.19071E-01  2048   0.928E-01    0.149E+00
DAV:   3    -0.260448083092E+04    0.14394E-01   -0.75985E-02  2096   0.627E-01    0.862E-01
DAV:   4    -0.260448311287E+04   -0.22819E-02   -0.37755E-02  2280   0.318E-01    0.271E-01
DAV:   5    -0.260448265834E+04    0.45453E-03   -0.53536E-03  1784   0.145E-01    0.226E-01
DAV:   6    -0.260448265748E+04    0.85663E-06   -0.21213E-03  1544   0.703E-02    0.144E-01
DAV:   7    -0.260448261423E+04    0.43251E-04   -0.19304E-04   968   0.347E-02
   1 F= -.26044826E+04 E0= -.26044824E+04  d E =-.351795E-03  mag=     0.9915

  free  energy   TOTEN  =     -2604.48261423 eV
  energy  without entropy=    -2604.48226244  energy(sigma->0) =    -2604.48243833
```

It started from PET-MAD's structure, with the bonds round one or two ions bent to hold the extra charge, slightly shaken. In 8 steps F fell by 0.56 eV, E0 ended at −2604.4824 eV, and the largest force ended at 0.011 eV/Å. The cell's moment is 0.99 μB.

Its atoms are P 1 to 18, Ca 19 to 24, Cd 25, Sm 26 to 54 and Po 55 to 78. These are the relaxed atoms nearest to the defect, and any others that moved far or hold much spin, with the moments that VASP found in their spheres.

| Atom | From the defect (Å) | Offset x, y, z (Å) | Moved (Å) | Moment (μB) |
|---|---|---|---|---|
| Cd25 (the defect's) | 0.00 | 0.00 0.00 0.00 | 0.47 | 0.00 |
| P14 | 2.67 | 2.16 −1.04 −1.17 | 0.02 | 0.01 |
| P18 | 2.71 | 0.92 2.19 1.30 | 0.08 | 0.00 |
| P17 | 2.79 | −1.65 0.85 −2.08 | 0.09 | 0.00 |
| Po75 | 3.34 | −2.70 −0.10 1.96 | 0.14 | 0.02 |
| Sm50 | 3.45 | 0.83 0.18 −3.35 | 0.08 | 0.00 |
| Ca24 | 3.50 | −0.34 3.30 −1.13 | 0.01 | 0.00 |
| Po73 | 3.54 | 0.68 −1.93 2.89 | 0.08 | 0.02 |
| Po61 | 3.63 | −1.44 −3.31 −0.40 | 0.06 | 0.03 |
| Ca23 | 3.76 | 3.35 1.63 −0.49 | 0.02 | 0.00 |
| Sm53 | 4.19 | −1.58 2.80 2.68 | 0.04 | 0.00 |
| Sm28 | 4.21 | 3.04 −2.76 0.93 | 0.10 | 0.00 |
| Sm46 | 4.22 | 2.11 0.91 3.54 | 0.05 | 0.00 |
| Sm52 | 4.23 | −2.93 −1.64 −2.58 | 0.07 | 0.00 |

VASP's levels round the last filled one were these, in eV.

```
 spin component 1
 k-point     1 :       0.2300    0.2700    0.2920
  band No.  band energies     occupation
    428       3.1799      1.00000
    429       3.2717      1.00000
    430       3.3538      1.00000
    431       3.3783      1.00000
    432       3.3949      1.00000
    433       3.4961      0.99579
    434       4.1881      0.00000
    435       4.3223      0.00000
    436       4.3839      0.00000
    437       4.6912      0.00000
    438       4.7909      0.00000
    439       4.8347      0.00000
 spin component 2
 k-point     1 :       0.2300    0.2700    0.2920
  band No.  band energies     occupation
    427       3.1628      1.00000
    428       3.2113      1.00000
    429       3.2992      1.00000
    430       3.3919      1.00000
    431       3.4322      1.00000
    432       3.4722      0.99999
    433       3.5706      0.00422
    434       4.1905      0.00000
    435       4.3258      0.00000
    436       4.3873      0.00000
    437       4.6957      0.00000
    438       4.7945      0.00000
```

The mean potential at the atoms differs from the perfect cell's so that +0.049 eV is added to each, and the perfect cell's highest filled level, 3.552 eV, is taken away. The shares are from VASP's projections on the atoms.

| Spin | Band | Level (eV) | Filling | Atoms spanned | Largest shares |
|---|---|---|---|---|---|
| up | 433 | −0.01 | 1.00 | 38.8 | Po66 6%, Po58 6%, Po74 5% |
| up | 434 | 0.68 | 0.00 | 35.2 | Sm30 5%, Sm43 5%, Sm40 5% |
| down | 432 | −0.03 | 1.00 | 12.9 | Po74 23%, Po58 13%, P14 4% |
| down | 433 | 0.07 | 0.00 | 29.8 | Po58 9%, Po74 9%, Po66 6% |

The orbital that holds the hole, or part of it, spans 29.8 atoms and lies near the valence band's edge, so the hole has gone to the band. From this start the defect doesn't localise that carrier, so this isn't counted as a charge state of its own. The carrier is taken as free, which leaves out any weaker binding.

##### Charge −1

VASP printed this energy after each step of the relaxation, in eV, and then these last iterations.

```
   1 F= -.26006056E+04 E0= -.26006056E+04  d E =-.299930E-15
   1 F= -.26007877E+04 E0= -.26007877E+04  d E =-.260079E+04
   2 F= -.26008689E+04 E0= -.26008689E+04  d E =-.260087E+04
   3 F= -.26008913E+04 E0= -.26008913E+04  d E =-.260089E+04
   4 F= -.26009168E+04 E0= -.26009168E+04  d E =-.260092E+04
   5 F= -.26009240E+04 E0= -.26009240E+04  d E =-.260092E+04
   6 F= -.26009292E+04 E0= -.26009292E+04  d E =-.260093E+04
   1 F= -.26009297E+04 E0= -.26009297E+04  d E =-.374847E-33

       N       E                     dE             d eps       ncg     rms          rms(c)
...
DAV:   3    -0.260091856778E+04    0.57831E-01   -0.37370E-01  1072   0.137E+00    0.200E+00
DAV:   4    -0.260093350487E+04   -0.14937E-01   -0.18419E-01  1168   0.693E-01    0.572E-01
DAV:   5    -0.260093005468E+04    0.34502E-02   -0.22055E-02  1072   0.327E-01    0.553E-01
DAV:   6    -0.260092998916E+04    0.65525E-04   -0.13327E-02   920   0.185E-01    0.267E-01
DAV:   7    -0.260092969204E+04    0.29711E-03   -0.18986E-03   824   0.923E-02    0.896E-02
DAV:   8    -0.260092971018E+04   -0.18135E-04   -0.44567E-04   624   0.454E-02
   1 F= -.26009297E+04 E0= -.26009297E+04  d E =-.374847E-33

  free  energy   TOTEN  =     -2600.92971018 eV
  energy  without entropy=    -2600.92971018  energy(sigma->0) =    -2600.92971018
```

At this charge every ion could keep its nominal one. It started from the perfect crystal's positions, slightly shaken. In 8 steps F fell by 0.32 eV, E0 ended at −2600.9297 eV, and the largest force ended at 0.022 eV/Å. Its electrons are even in number, and this run had no unpaired spins.

Its atoms are P 1 to 18, Ca 19 to 24, Cd 25, Sm 26 to 54 and Po 55 to 78. These are the relaxed atoms nearest to the defect, and any others that moved far.

| Atom | From the defect (Å) | Offset x, y, z (Å) | Moved (Å) |
|---|---|---|---|
| Cd25 (the defect's) | 0.00 | 0.00 0.00 0.00 | 0.44 |
| P14 | 2.66 | 2.17 −1.01 −1.17 | 0.02 |
| P18 | 2.72 | 0.92 2.21 1.30 | 0.07 |
| P17 | 2.80 | −1.66 0.87 −2.09 | 0.08 |
| Po75 | 3.35 | −2.72 −0.06 1.97 | 0.12 |
| Sm50 | 3.46 | 0.82 0.20 −3.35 | 0.07 |
| Po73 | 3.50 | 0.68 −1.89 2.87 | 0.06 |
| Ca24 | 3.53 | −0.35 3.32 −1.13 | 0.01 |
| Po61 | 3.63 | −1.46 −3.30 −0.40 | 0.06 |
| Ca23 | 3.77 | 3.35 1.65 −0.49 | 0.01 |
| Sm28 | 4.20 | 3.04 −2.75 0.93 | 0.09 |
| Sm53 | 4.20 | −1.59 2.83 2.67 | 0.04 |
| Sm46 | 4.22 | 2.10 0.94 3.54 | 0.05 |
| Sm52 | 4.23 | −2.93 −1.62 −2.59 | 0.07 |

VASP's levels round the last filled one were these, in eV.

```
 k-point     1 :       0.2300    0.2700    0.2920
  band No.  band energies     occupation
    428       3.1972      2.00000
    429       3.2857      2.00000
    430       3.3815      2.00000
    431       3.4087      2.00000
    432       3.4483      2.00000
    433       3.5364      2.00000
    434       4.1813      0.00000
    435       4.3096      0.00000
    436       4.3771      0.00000
    437       4.6798      0.00000
    438       4.7810      0.00000
    439       4.8267      0.00000
```

The mean potential at the atoms differs from the perfect cell's so that +0.044 eV is added to each, and the perfect cell's highest filled level, 3.552 eV, is taken away. The shares are from VASP's projections on the atoms.

| Band | Level (eV) | Filling | Atoms spanned | Largest shares |
|---|---|---|---|---|
| 433 | 0.03 | 1.00 | 32.5 | Po58 8%, Po74 7%, Po66 7% |
| 434 | 0.67 | 0.00 | 35.7 | Sm30 5%, Sm43 5%, Sm40 5% |

VASP's potentials at the atoms were these, in eV.

```
       1 -85.9641       2 -86.0837       3 -85.9654       4 -86.6685       5 -86.3569
       6 -86.4119       7 -85.9509       8 -86.0516       9 -85.9941      10 -86.6880
      11 -86.3753      12 -86.4320      13 -85.9523      14 -86.2348      15 -85.9443
      16 -86.6693      17 -86.4084      18 -86.4720      19 -49.2930      20 -49.5333
      21 -49.2240      22 -49.6329      23 -49.2591      24 -49.5849      25 -43.4795
      26 -39.2014      27 -38.9939      28 -39.0180      29 -39.1117      30 -39.0307
      31 -38.6879      32 -39.3062      33 -39.0231      34 -38.8368      35 -38.9560
      36 -39.2157      37 -38.9799      38 -39.0450      39 -39.0695      40 -39.0291
      41 -38.6705      42 -39.2902      43 -39.0446      44 -38.8598      45 -39.0426
      46 -39.2295      47 -38.9955      48 -38.9421      49 -39.1272      50 -38.6463
      51 -39.2411      52 -39.0247      53 -38.8482      54 -38.9608      55-102.4642
      56-102.5099      57-102.6830      58-102.1685      59-102.3984      60-102.5494
      61-102.2062      62-102.6520      63-102.4710      64-102.5292      65-102.6529
      66-102.1643      67-102.3901      68-102.5386      69-102.4745      70-102.6026
      71-102.4702      72-102.5118      73-102.4131      74-102.1605      75-102.1796
      76-102.4899      77-102.4787      78-102.6227
```

The point-charge model gives +0.010 eV for the images. Beyond 6.84 Å the 34 far atoms' potentials differ from the model's by +0.053 V, with a scatter of 0.020 V. So E_corr = 0.010 − (−1)(0.053) = +0.063 eV.

E_defect − E_perfect = −2600.9297 − (−2618.1644) = 17.235 eV.

With the second sampling of k the same atoms gave this.

```
   1 F= -.26014400E+04 E0= -.26014400E+04  d E =-.128990E-39
```

There the difference is −2601.4400 − (−2618.6893) = 17.249 eV. The error bar is √(0.015² + 0.020² + 0.001²), which is rounded to 0.03 eV.

Against the pure elements, with E_F = 0, E_f = 17.235 + (0.063) + (−29.469) − (−19.721) + (−1)(3.664) = 3.89 ± 0.03 eV. It becomes 3.89 + (−3.31) − (−0.73) = 1.31 eV when P-rich and 3.89 + (−0.57) − (0.00) = 3.31 eV when P-poor.

##### Its transition levels

Only charge −1 counts as a state of its own, so no level is found.

#### The Na-on-Ca substitute, on site Ca2

##### Charge 0

VASP printed this energy after each step of the relaxation, in eV, and then these last iterations.

```
   1 F= -.26119603E+04 E0= -.26119599E+04  d E =-.760190E-03  mag=     0.9797
   1 F= -.26120941E+04 E0= -.26120940E+04  d E =-.261209E+04  mag=     0.9931
   2 F= -.26122317E+04 E0= -.26122315E+04  d E =-.261223E+04  mag=     0.9899
   3 F= -.26122429E+04 E0= -.26122427E+04  d E =-.261224E+04  mag=     0.9876
   4 F= -.26122519E+04 E0= -.26122517E+04  d E =-.261225E+04  mag=     0.9897
   5 F= -.26122526E+04 E0= -.26122524E+04  d E =-.261225E+04  mag=     0.9899
   1 F= -.26122524E+04 E0= -.26122522E+04  d E =-.395298E-03  mag=     0.9904
   1 F= -.26113253E+04 E0= -.26113251E+04  d E =-.502238E-03  mag=     0.9864
   1 F= -.26122520E+04 E0= -.26122517E+04  d E =-.417269E-03  mag=     0.9863

       N       E                     dE             d eps       ncg     rms          rms(c)
...
DAV:   7    -0.261225050316E+04   -0.32705E-01   -0.51964E-01  2064   0.114E+00    0.206E+00
DAV:   8    -0.261225140476E+04   -0.90160E-03   -0.82996E-02  2704   0.536E-01    0.147E+00
DAV:   9    -0.261225202359E+04   -0.61883E-03   -0.11149E-02  2240   0.244E-01    0.920E-01
DAV:  10    -0.261225209314E+04   -0.69550E-04   -0.50459E-03  2136   0.172E-01    0.272E-01
DAV:  11    -0.261225196434E+04    0.12880E-03   -0.17938E-03  1664   0.772E-02    0.222E-01
DAV:  12    -0.261225195657E+04    0.77696E-05   -0.25745E-04  1024   0.313E-02
   1 F= -.26122520E+04 E0= -.26122517E+04  d E =-.417269E-03  mag=     0.9863

  free  energy   TOTEN  =     -2612.25195657 eV
  energy  without entropy=    -2612.25153930  energy(sigma->0) =    -2612.25174793
```

It started from PET-MAD's structure, with the bonds round one or two ions bent to hold the extra charge, slightly shaken. In 9 steps F fell by 0.29 eV, E0 ended at −2612.2517 eV, and the largest force ended at 0.050 eV/Å. The cell's moment is 0.99 μB.

Its atoms are Na 1, P 2 to 19, Ca 20 to 24, Sm 25 to 54 and Po 55 to 78. These are the relaxed atoms nearest to the defect, and any others that moved far or hold much spin, with the moments that VASP found in their spheres.

| Atom | From the defect (Å) | Offset x, y, z (Å) | Moved (Å) | Moment (μB) |
|---|---|---|---|---|
| Na1 (the defect's) | 0.00 | 0.00 0.00 0.00 | 0.05 | 0.00 |
| P19 | 2.98 | 1.26 −1.16 2.44 | 0.05 | 0.01 |
| P18 | 3.01 | −1.30 −2.53 −0.98 | 0.05 | 0.00 |
| P10 | 3.13 | −2.51 0.81 1.69 | 0.08 | 0.01 |
| P14 | 3.15 | 2.44 −0.61 −1.89 | 0.08 | 0.01 |
| Po68 | 3.20 | −1.34 1.64 −2.40 | 0.02 | 0.01 |
| Po77 | 3.30 | 1.43 2.91 0.59 | 0.02 | 0.02 |
| Sm49 | 3.79 | 0.14 −3.56 1.30 | 0.07 | 0.00 |
| Sm53 | 4.00 | −1.24 −0.43 3.78 | 0.03 | 0.00 |
| Sm50 | 4.02 | 1.21 −3.06 −2.31 | 0.04 | 0.00 |
| Ca24 | 4.07 | 3.68 −1.64 0.59 | 0.03 | 0.00 |
| Ca22 | 4.14 | −3.75 −1.67 0.59 | 0.03 | 0.00 |
| Sm37 | 4.16 | −1.47 3.37 1.94 | 0.03 | 0.00 |
| Sm54 | 4.23 | 2.66 1.26 3.05 | 0.02 | 0.00 |

VASP's levels round the last filled one were these, in eV.

```
 spin component 1
 k-point     1 :       0.2300    0.2700    0.2920
  band No.  band energies     occupation
    426       3.1458      1.00000
    427       3.2641      1.00000
    428       3.3250      1.00000
    429       3.3513      1.00000
    430       3.3576      1.00000
    431       3.4665      0.99489
    432       4.1581      0.00000
    433       4.3216      0.00000
    434       4.3741      0.00000
    435       4.6894      0.00000
    436       4.7614      0.00000
    437       4.8247      0.00000
 spin component 2
 k-point     1 :       0.2300    0.2700    0.2920
  band No.  band energies     occupation
    425       3.1030      1.00000
    426       3.1810      1.00000
    427       3.2879      1.00000
    428       3.3709      1.00000
    429       3.4154      1.00000
    430       3.4225      1.00000
    431       3.5391      0.00511
    432       4.1607      0.00000
    433       4.3250      0.00000
    434       4.3779      0.00000
    435       4.6937      0.00000
    436       4.7662      0.00000
```

The mean potential at the atoms differs from the perfect cell's so that +0.042 eV is added to each, and the perfect cell's highest filled level, 3.552 eV, is taken away. The shares are from VASP's projections on the atoms.

| Spin | Band | Level (eV) | Filling | Atoms spanned | Largest shares |
|---|---|---|---|---|---|
| up | 431 | −0.04 | 0.99 | 39.6 | Po58 6%, Po74 6%, Po66 6% |
| up | 432 | 0.65 | 0.00 | 36.3 | Sm39 5%, Sm29 4%, Sm40 4% |
| down | 430 | −0.09 | 1.00 | 14.4 | Po58 23%, Po74 7%, Po66 6% |
| down | 431 | 0.03 | 0.01 | 30.5 | Po66 9%, Po74 9%, Po58 8% |

The orbital that holds the hole, or part of it, spans 30.5 atoms and lies near the valence band's edge, so the hole has gone to the band. From this start the defect doesn't localise that carrier, so this isn't counted as a charge state of its own. The carrier is taken as free, which leaves out any weaker binding.

##### Charge −1

VASP printed this energy after each step of the relaxation, in eV, and then these last iterations.

```
   1 F= -.26086051E+04 E0= -.26086051E+04  d E =-.456148E-31
   1 F= -.26086877E+04 E0= -.26086877E+04  d E =-.260869E+04
   2 F= -.26087211E+04 E0= -.26087211E+04  d E =-.260872E+04
   3 F= -.26087242E+04 E0= -.26087242E+04  d E =-.260872E+04
   4 F= -.26087276E+04 E0= -.26087276E+04  d E =-.260873E+04
   1 F= -.26087280E+04 E0= -.26087280E+04  d E =-.236372E-22

       N       E                     dE             d eps       ncg     rms          rms(c)
...
DAV:   2    -0.260875394081E+04    0.80854E-01   -0.34160E-01  1004   0.126E+00    0.159E+00
DAV:   3    -0.260872601059E+04    0.27930E-01   -0.11813E-01  1096   0.851E-01    0.104E+00
DAV:   4    -0.260872820369E+04   -0.21931E-02   -0.72255E-02  1136   0.440E-01    0.311E-01
DAV:   5    -0.260872804480E+04    0.15889E-03   -0.10774E-02  1016   0.195E-01    0.353E-01
DAV:   6    -0.260872811182E+04   -0.67016E-04   -0.31777E-03   936   0.107E-01    0.200E-01
DAV:   7    -0.260872797989E+04    0.13193E-03   -0.69433E-04   696   0.641E-02
   1 F= -.26087280E+04 E0= -.26087280E+04  d E =-.236372E-22

  free  energy   TOTEN  =     -2608.72797989 eV
  energy  without entropy=    -2608.72797989  energy(sigma->0) =    -2608.72797989
```

At this charge every ion could keep its nominal one. It started from the perfect crystal's positions, slightly shaken. In 6 steps F fell by 0.12 eV, E0 ended at −2608.7280 eV, and the largest force ended at 0.036 eV/Å. Its electrons are even in number, and this run had no unpaired spins.

Its atoms are Na 1, P 2 to 19, Ca 20 to 24, Sm 25 to 54 and Po 55 to 78. These are the relaxed atoms nearest to the defect, and any others that moved far.

| Atom | From the defect (Å) | Offset x, y, z (Å) | Moved (Å) |
|---|---|---|---|
| Na1 (the defect's) | 0.00 | 0.00 0.00 0.00 | 0.05 |
| P19 | 2.99 | 1.27 −1.17 2.44 | 0.05 |
| P18 | 3.01 | −1.29 −2.54 −0.98 | 0.05 |
| P10 | 3.12 | −2.50 0.81 1.68 | 0.08 |
| P14 | 3.16 | 2.46 −0.62 −1.89 | 0.08 |
| Po68 | 3.20 | −1.32 1.64 −2.41 | 0.03 |
| Po77 | 3.29 | 1.44 2.90 0.58 | 0.02 |
| Sm49 | 3.80 | 0.16 −3.57 1.30 | 0.06 |
| Sm53 | 3.99 | −1.23 −0.44 3.77 | 0.03 |
| Sm50 | 4.04 | 1.22 −3.07 −2.32 | 0.03 |
| Ca24 | 4.08 | 3.69 −1.64 0.59 | 0.03 |
| Sm37 | 4.14 | −1.45 3.36 1.93 | 0.04 |
| Ca22 | 4.14 | −3.74 −1.68 0.59 | 0.02 |
| Sm54 | 4.23 | 2.66 1.25 3.04 | 0.02 |

VASP's levels round the last filled one were these, in eV.

```
 k-point     1 :       0.2300    0.2700    0.2920
  band No.  band energies     occupation
    426       3.1689      2.00000
    427       3.2776      2.00000
    428       3.3633      2.00000
    429       3.3954      2.00000
    430       3.4014      2.00000
    431       3.5102      2.00000
    432       4.1515      0.00000
    433       4.3071      0.00000
    434       4.3678      0.00000
    435       4.6757      0.00000
    436       4.7571      0.00000
    437       4.8084      0.00000
```

The mean potential at the atoms differs from the perfect cell's so that +0.037 eV is added to each, and the perfect cell's highest filled level, 3.552 eV, is taken away. The shares are from VASP's projections on the atoms.

| Band | Level (eV) | Filling | Atoms spanned | Largest shares |
|---|---|---|---|---|
| 431 | −0.01 | 1.00 | 32.5 | Po66 8%, Po74 8%, Po58 7% |
| 432 | 0.64 | 0.00 | 36.4 | Sm39 5%, Sm29 4%, Sm52 4% |

VASP's potentials at the atoms were these, in eV.

```
       1 -50.1131       2 -85.9765       3 -86.0620       4 -85.9968       5 -86.6748
       6 -86.3626       7 -86.4413       8 -85.9634       9 -86.0457      10 -85.8767
      11 -86.6749      12 -86.3543      13 -86.4091      14 -85.8469      15 -86.0638
      16 -85.9883      17 -86.6582      18 -86.2233      19 -86.2943      20 -49.2907
      21 -49.6305      22 -49.2656      23 -49.6264      24 -49.2740      25 -39.2131
      26 -38.9931      27 -39.0423      28 -39.1158      29 -39.0265      30 -38.6815
      31 -39.2941      32 -39.0397      33 -38.8583      34 -39.0319      35 -39.1996
      36 -38.9994      37 -38.9869      38 -39.0732      39 -38.9797      40 -38.6817
      41 -39.2539      42 -39.0004      43 -38.8486      44 -38.9134      45 -39.1181
      46 -38.9334      47 -39.0274      48 -38.9843      49 -38.9833      50 -38.6324
      51 -39.2885      52 -38.9276      53 -38.8034      54 -38.9984      55-102.4722
      56-102.5392      57-102.6519      58-102.1607      59-102.3820      60-102.5598
      61-102.4643      62-102.6414      63-102.4833      64-102.5274      65-102.6353
      66-102.1780      67-102.3712      68-102.3825      69-102.4893      70-102.6191
      71-102.4813      72-102.5357      73-102.6458      74-102.1756      75-102.3926
      76-102.5342      77-102.3313      78-102.6384
```

The point-charge model gives +0.010 eV for the images. Beyond 6.84 Å the 35 far atoms' potentials differ from the model's by +0.057 V, with a scatter of 0.010 V. So E_corr = 0.010 − (−1)(0.057) = +0.067 eV.

E_defect − E_perfect = −2608.7280 − (−2618.1644) = 9.436 eV.

With the second sampling of k the same atoms gave this.

```
   1 F= -.26092236E+04 E0= -.26092236E+04  d E =-.947239E-25
```

There the difference is −2609.2236 − (−2618.6893) = 9.466 eV. The error bar is √(0.029² + 0.010² + 0.001²), which is rounded to 0.03 eV.

Against the pure elements, with E_F = 0, E_f = 9.436 + (0.067) + (−6.751) − (−3.280) + (−1)(3.664) = 2.37 ± 0.03 eV. It becomes 2.37 + (−3.11) − (−1.49) = 0.75 eV when P-rich and 2.37 + (−1.29) − (−0.58) = 1.66 eV when P-poor.

##### Its transition levels

Only charge −1 counts as a state of its own, so no level is found.

#### The La-on-Ca substitute, on site Ca1

##### Charge +1

VASP printed this energy after each step of the relaxation, in eV, and then these last iterations.

```
   1 F= -.26460168E+04 E0= -.26460168E+04  d E =-.114580E-35
   1 F= -.26460828E+04 E0= -.26460828E+04  d E =-.264608E+04
   2 F= -.26461595E+04 E0= -.26461595E+04  d E =-.264616E+04
   3 F= -.26461626E+04 E0= -.26461626E+04  d E =-.264616E+04
   4 F= -.26461696E+04 E0= -.26461696E+04  d E =-.264617E+04
   5 F= -.26461696E+04 E0= -.26461696E+04  d E =-.264617E+04
   6 F= -.26461705E+04 E0= -.26461705E+04  d E =-.264617E+04
   1 F= -.26461707E+04 E0= -.26461707E+04  d E =-.229197E-11
   1 F= -.26456889E+04 E0= -.26456889E+04  d E =-.182701E-39
   1 F= -.26461699E+04 E0= -.26461699E+04  d E =-.279506E-11

       N       E                     dE             d eps       ncg     rms          rms(c)
...
DAV:  11    -0.264617357301E+04    0.20301E-02   -0.41581E-02  1152   0.475E-01    0.112E+00
DAV:  12    -0.264617098347E+04    0.25895E-02   -0.84933E-03   952   0.228E-01    0.842E-01
DAV:  13    -0.264617086956E+04    0.11392E-03   -0.26285E-03   824   0.881E-02    0.509E-01
DAV:  14    -0.264616984953E+04    0.10200E-02   -0.28863E-03   848   0.168E-01    0.196E-01
DAV:  15    -0.264616993445E+04   -0.84918E-04   -0.47480E-03   896   0.151E-01    0.140E-01
DAV:  16    -0.264616993641E+04   -0.19653E-05   -0.77312E-04   672   0.767E-02
   1 F= -.26461699E+04 E0= -.26461699E+04  d E =-.279506E-11

  free  energy   TOTEN  =     -2646.16993641 eV
  energy  without entropy=    -2646.16993641  energy(sigma->0) =    -2646.16993641
```

At this charge every ion could keep its nominal one. It started from the perfect crystal's positions, slightly shaken. In 10 steps F fell by 0.15 eV, E0 ended at −2646.1699 eV, and the largest force ended at 0.044 eV/Å. Its electrons are even in number, and this run had no unpaired spins.

Its atoms are P 1 to 18, Ca 19 to 23, La 24, Sm 25 to 54 and Po 55 to 78. These are the relaxed atoms nearest to the defect, and any others that moved far.

| Atom | From the defect (Å) | Offset x, y, z (Å) | Moved (Å) |
|---|---|---|---|
| La24 (the defect's) | 0.00 | 0.00 0.00 0.00 | 0.08 |
| P13 | 2.94 | −1.33 0.97 −2.44 | 0.04 |
| P15 | 2.97 | 1.30 2.43 1.10 | 0.03 |
| P14 | 3.01 | −1.19 −2.69 −0.63 | 0.04 |
| P5 | 3.02 | 2.47 −0.87 −1.52 | 0.01 |
| P18 | 3.09 | −2.46 0.45 1.82 | 0.03 |
| Po59 | 3.38 | 1.31 −1.71 2.61 | 0.02 |
| Sm54 | 4.00 | −1.06 2.90 2.55 | 0.07 |
| Sm48 | 4.02 | 1.04 0.52 −3.85 | 0.10 |
| Sm32 | 4.12 | 1.15 −3.33 −2.15 | 0.04 |
| Ca23 | 4.12 | −3.74 1.62 −0.61 | 0.04 |
| Sm50 | 4.16 | −2.53 −1.53 −2.92 | 0.05 |
| Ca20 | 4.19 | 3.80 1.66 −0.62 | 0.04 |
| Sm49 | 4.19 | −3.59 −2.04 0.74 | 0.02 |

VASP's levels round the last filled one were these, in eV.

```
 k-point     1 :       0.2300    0.2700    0.2920
  band No.  band energies     occupation
    427       3.3079      2.00000
    428       3.3887      2.00000
    429       3.4999      2.00000
    430       3.5281      2.00000
    431       3.5438      2.00000
    432       3.6420      2.00000
    433       4.2089      0.00000
    434       4.3935      0.00000
    435       4.4364      0.00000
    436       4.7829      0.00000
    437       4.8367      0.00000
    438       4.8755      0.00000
```

The mean potential at the atoms differs from the perfect cell's so that −0.092 eV is added to each, and the perfect cell's highest filled level, 3.552 eV, is taken away. The shares are from VASP's projections on the atoms.

| Band | Level (eV) | Filling | Atoms spanned | Largest shares |
|---|---|---|---|---|
| 432 | 0.00 | 1.00 | 27.7 | Po74 12%, Po66 8%, Po58 6% |
| 433 | 0.56 | 0.00 | 39.1 | Sm29 4%, Sm32 4%, Sm49 4% |

VASP's potentials at the atoms were these, in eV.

```
       1 -85.7905       2 -85.8914       3 -85.8212       4 -86.5350       5 -86.3121
       6 -86.2542       7 -85.7795       8 -85.8878       9 -85.8131      10 -86.5053
      11 -86.1753      12 -86.2444      13 -85.9399      14 -86.0402      15 -85.9628
      16 -86.5279      17 -86.1997      18 -86.3719      19 -49.0954      20 -49.4881
      21 -49.0966      22 -49.4241      23 -49.4795      24-105.5374      25 -39.0376
      26 -38.8237      27 -38.9097      28 -38.9362      29 -38.8762      30 -38.5259
      31 -39.1251      32 -38.9301      33 -38.7262      34 -38.8522      35 -39.0287
      36 -38.8284      37 -38.8626      38 -38.9309      39 -38.8506      40 -38.4967
      41 -39.1322      42 -38.8508      43 -38.6727      44 -38.8566      45 -39.0831
      46 -38.9025      47 -38.9125      48 -39.0125      49 -38.9165      50 -38.5727
      51 -39.1334      52 -38.8545      53 -38.7051      54 -38.9254      55-102.3258
      56-102.3840      57-102.4786      58-102.0108      59-102.3092      60-102.3764
      61-102.3305      62-102.4609      63-102.2928      64-102.3592      65-102.5032
      66-102.0152      67-102.1876      68-102.3747      69-102.3014      70-102.4726
      71-102.3234      72-102.3824      73-102.4820      74-101.9934      75-102.2380
      76-102.3668      77-102.2965      78-102.4836
```

The point-charge model gives +0.010 eV for the images. Beyond 6.84 Å the 38 far atoms' potentials differ from the model's by −0.112 V, with a scatter of 0.011 V. So E_corr = 0.010 − (+1)(−0.112) = +0.122 eV.

E_defect − E_perfect = −2646.1699 − (−2618.1644) = −28.006 eV.

With the second sampling of k the same atoms gave this.

```
   1 F= -.26467082E+04 E0= -.26467082E+04  d E =-.109811E-16
```

There the difference is −2646.7082 − (−2618.6893) = −28.019 eV. The error bar is √(0.013² + 0.011² + 0.001²), which is rounded to 0.02 eV.

Against the pure elements, with E_F = 0, E_f = −28.006 + (0.122) + (−6.751) − (−29.510) + (+1)(3.664) = −1.46 ± 0.02 eV. It becomes −1.46 + (−3.11) − (−4.12) = −0.46 eV when P-rich and −1.46 + (−1.29) − (−1.38) = −1.37 eV when P-poor.

##### Charge 0

VASP printed this energy after each step of the relaxation, in eV, and then these last iterations.

```
   1 F= -.26415007E+04 E0= -.26415004E+04  d E =-.507023E-03  mag=     0.9875
   1 F= -.26417457E+04 E0= -.26417453E+04  d E =-.264175E+04  mag=    -0.9769
   2 F= -.26419573E+04 E0= -.26419568E+04  d E =-.264196E+04  mag=    -0.9772
   3 F= -.26419738E+04 E0= -.26419734E+04  d E =-.264197E+04  mag=    -0.9779
   4 F= -.26419848E+04 E0= -.26419844E+04  d E =-.264198E+04  mag=    -0.9774
   5 F= -.26419850E+04 E0= -.26419846E+04  d E =-.264198E+04  mag=    -0.9767
   6 F= -.26419863E+04 E0= -.26419858E+04  d E =-.264199E+04  mag=    -0.9772
   7 F= -.26419861E+04 E0= -.26419857E+04  d E =-.264199E+04  mag=    -0.9768
   8 F= -.26419866E+04 E0= -.26419862E+04  d E =-.264199E+04  mag=    -0.9769
   1 F= -.26419866E+04 E0= -.26419861E+04  d E =-.853001E-03  mag=    -0.9770

       N       E                     dE             d eps       ncg     rms          rms(c)
DAV:   1    -0.264202858341E+04   -0.26420E+04   -0.10105E+00  2136   0.165E+00    0.141E+00
DAV:   2    -0.264199772015E+04    0.30863E-01   -0.14195E-01  2448   0.882E-01    0.756E-01
DAV:   3    -0.264198595188E+04    0.11768E-01   -0.43773E-02  2216   0.456E-01    0.518E-01
DAV:   4    -0.264198625452E+04   -0.30265E-03   -0.29466E-02  2336   0.295E-01    0.189E-01
DAV:   5    -0.264198657940E+04   -0.32487E-03   -0.51125E-03  1920   0.127E-01    0.189E-01
DAV:   6    -0.264198656145E+04    0.17944E-04   -0.84637E-04  1480   0.625E-02
   1 F= -.26419866E+04 E0= -.26419861E+04  d E =-.853001E-03  mag=    -0.9770

  free  energy   TOTEN  =     -2641.98656145 eV
  energy  without entropy=    -2641.98570845  energy(sigma->0) =    -2641.98613495
```

It started from PET-MAD's structure, with the bonds round one or two ions bent to hold the extra charge, slightly shaken. In 10 steps F fell by 0.49 eV, E0 ended at −2641.9861 eV, and the largest force ended at 0.022 eV/Å. The cell's moment is −0.98 μB.

Its atoms are P 1 to 18, Ca 19 to 23, La 24, Sm 25 to 54 and Po 55 to 78. These are the relaxed atoms nearest to the defect, and any others that moved far or hold much spin, with the moments that VASP found in their spheres.

| Atom | From the defect (Å) | Offset x, y, z (Å) | Moved (Å) | Moment (μB) |
|---|---|---|---|---|
| La24 (the defect's) | 0.00 | 0.00 0.00 0.00 | 0.06 | −0.01 |
| P13 | 2.95 | −1.33 0.99 −2.44 | 0.02 | 0.00 |
| P15 | 2.98 | 1.31 2.45 1.08 | 0.02 | 0.00 |
| P14 | 3.00 | −1.18 −2.68 −0.64 | 0.03 | 0.01 |
| P5 | 3.02 | 2.46 −0.85 −1.53 | 0.02 | 0.00 |
| P18 | 3.09 | −2.46 0.47 1.80 | 0.02 | 0.00 |
| Po59 | 3.38 | 1.31 −1.70 2.61 | 0.03 | 0.00 |
| Sm54 | 4.01 | −1.06 2.91 2.54 | 0.07 | −0.01 |
| Sm48 | 4.02 | 1.04 0.53 −3.84 | 0.08 | −0.02 |
| Sm32 | 4.11 | 1.15 −3.31 −2.15 | 0.04 | −0.02 |
| Ca23 | 4.13 | −3.74 1.64 −0.61 | 0.04 | −0.01 |
| Sm50 | 4.14 | −2.52 −1.50 −2.92 | 0.04 | −0.02 |
| Sm49 | 4.18 | −3.58 −2.03 0.74 | 0.02 | −0.02 |
| Ca20 | 4.19 | 3.80 1.67 −0.62 | 0.04 | 0.00 |

VASP's levels round the last filled one were these, in eV.

```
 spin component 1
 k-point     1 :       0.2300    0.2700    0.2920
  band No.  band energies     occupation
    427       3.2983      1.00000
    428       3.3833      1.00000
    429       3.4881      1.00000
    430       3.5175      1.00000
    431       3.5347      1.00000
    432       3.6339      1.00000
    433       4.2253      0.01153
    434       4.3906      0.00000
    435       4.4315      0.00000
    436       4.7801      0.00000
    437       4.8473      0.00000
    438       4.8758      0.00000
 spin component 2
 k-point     1 :       0.2300    0.2700    0.2920
  band No.  band energies     occupation
    428       3.3790      1.00000
    429       3.4875      1.00000
    430       3.5161      1.00000
    431       3.5327      1.00000
    432       3.6317      1.00000
    433       4.1611      0.98847
    434       4.3801      0.00000
    435       4.4201      0.00000
    436       4.7680      0.00000
    437       4.8047      0.00000
    438       4.8620      0.00000
    439       4.9733      0.00000
```

The mean potential at the atoms differs from the perfect cell's so that −0.094 eV is added to each, and the perfect cell's highest filled level, 3.552 eV, is taken away. The shares are from VASP's projections on the atoms.

| Spin | Band | Level (eV) | Filling | Atoms spanned | Largest shares |
|---|---|---|---|---|---|
| up | 432 | −0.01 | 1.00 | 27.9 | Po74 11%, Po66 8%, Po58 6% |
| up | 433 | 0.58 | 0.01 | 39 | Sm29 4%, Sm30 4%, Sm32 4% |
| down | 433 | 0.52 | 0.99 | 38.7 | Sm29 4%, Sm32 4%, Sm49 4% |
| down | 434 | 0.73 | 0.00 | 33.2 | Sm54 5%, Sm25 5%, Sm48 5% |

The orbital that holds the electron, or part of it, spans 38.7 atoms and lies near the conduction band's edge, so the electron has gone to the band. From this start the defect doesn't localise that carrier, so this isn't counted as a charge state of its own. The carrier is taken as free, which leaves out any weaker binding.

##### Its transition levels

Only charge +1 counts as a state of its own, so no level is found.

#### The Te-on-P substitute, on site P2

##### Charge +1

VASP printed this energy after each step of the relaxation, in eV, and then these last iterations.

```
   1 F= -.26382129E+04 E0= -.26382129E+04  d E =-.937571E-13
   1 F= -.26393417E+04 E0= -.26393417E+04  d E =-.263934E+04
   2 F= -.26393943E+04 E0= -.26393943E+04  d E =-.263939E+04
   3 F= -.26394312E+04 E0= -.26394312E+04  d E =-.263943E+04
   4 F= -.26394336E+04 E0= -.26394336E+04  d E =-.263943E+04
   5 F= -.26394358E+04 E0= -.26394358E+04  d E =-.263944E+04
   1 F= -.26394360E+04 E0= -.26394360E+04  d E =-.617901E-14

       N       E                     dE             d eps       ncg     rms          rms(c)
...
DAV:   3    -0.263943414882E+04    0.31487E-01   -0.11936E-01  1072   0.879E-01    0.118E+00
DAV:   4    -0.263943619609E+04   -0.20473E-02   -0.93968E-02  1168   0.639E-01    0.331E-01
DAV:   5    -0.263943617328E+04    0.22814E-04   -0.17096E-02  1016   0.253E-01    0.437E-01
DAV:   6    -0.263943612405E+04    0.49230E-04   -0.40617E-03   976   0.130E-01    0.259E-01
DAV:   7    -0.263943594774E+04    0.17630E-03   -0.93282E-04   696   0.811E-02    0.125E-01
DAV:   8    -0.263943598113E+04   -0.33391E-04   -0.44440E-04   576   0.414E-02
   1 F= -.26394360E+04 E0= -.26394360E+04  d E =-.617901E-14

  free  energy   TOTEN  =     -2639.43598113 eV
  energy  without entropy=    -2639.43598113  energy(sigma->0) =    -2639.43598113
```

At this charge every ion could keep its nominal one. It started from the perfect crystal's positions, slightly shaken. In 7 steps F fell by 1.22 eV, E0 ended at −2639.4360 eV, and the largest force ended at 0.016 eV/Å. Its electrons are even in number, and this run had no unpaired spins.

Its atoms are P 1 to 17, Ca 18 to 23, Te 24, Sm 25 to 54 and Po 55 to 78. These are the relaxed atoms nearest to the defect, and any others that moved far.

| Atom | From the defect (Å) | Offset x, y, z (Å) | Moved (Å) |
|---|---|---|---|
| Te24 (the defect's) | 0.00 | 0.00 0.00 0.00 | 0.18 |
| Sm49 | 3.06 | −2.51 0.93 1.49 | 0.21 |
| Sm32 | 3.07 | 2.60 −0.46 −1.56 | 0.25 |
| Sm50 | 3.10 | −1.38 1.48 −2.35 | 0.21 |
| Sm27 | 3.11 | 1.17 −1.72 2.32 | 0.29 |
| Ca22 | 3.24 | 1.25 2.91 0.69 | 0.08 |
| Po60 | 4.19 | 1.15 −3.32 −2.27 | 0.04 |
| Po61 | 4.21 | −3.58 −2.09 0.75 | 0.03 |
| P13 | 4.26 | −0.12 3.88 −1.75 | 0.03 |
| Po59 | 4.28 | 2.54 1.21 3.23 | 0.05 |
| P5 | 4.33 | 3.73 2.01 −0.86 | 0.02 |
| Po73 | 4.33 | −1.34 −0.72 4.05 | 0.04 |
| P17 | 4.35 | −1.26 3.34 2.48 | 0.03 |
| P16 | 4.36 | −3.77 2.01 −0.85 | 0.04 |

VASP's levels round the last filled one were these, in eV.

```
 k-point     1 :       0.2300    0.2700    0.2920
  band No.  band energies     occupation
    427       3.2656      2.00000
    428       3.3365      2.00000
    429       3.4533      2.00000
    430       3.4753      2.00000
    431       3.4794      2.00000
    432       3.5955      2.00000
    433       4.2189      0.00000
    434       4.3782      0.00000
    435       4.4309      0.00000
    436       4.7621      0.00000
    437       4.8566      0.00000
    438       4.8618      0.00000
```

The mean potential at the atoms differs from the perfect cell's so that −0.064 eV is added to each, and the perfect cell's highest filled level, 3.552 eV, is taken away. The shares are from VASP's projections on the atoms.

| Band | Level (eV) | Filling | Atoms spanned | Largest shares |
|---|---|---|---|---|
| 432 | −0.02 | 1.00 | 25.4 | Po74 14%, Po58 8%, Po77 4% |
| 433 | 0.60 | 0.00 | 39.5 | Sm29 4%, Sm39 4%, Sm52 4% |

VASP's potentials at the atoms were these, in eV.

```
       1 -85.8323       2 -85.9148       3 -85.9025       4 -86.5459       5 -86.2663
       6 -86.2874       7 -85.8222       8 -85.9157       9 -85.8415      10 -86.5361
      11 -86.2017      12 -86.2722      13 -85.8762      14 -85.8638      15 -86.5434
      16 -86.2901      17 -86.3227      18 -49.1179      19 -49.4902      20 -49.1443
      21 -49.4578      22 -49.3587      23 -49.4615      24 -94.7531      25 -39.0817
      26 -38.8382      27 -38.9845      28 -38.9694      29 -38.8888      30 -38.5291
      31 -39.1578      32 -39.0554      33 -38.7038      34 -38.9100      35 -39.0483
      36 -38.8640      37 -38.8818      38 -38.9584      39 -38.8660      40 -38.5209
      41 -39.1333      42 -38.8650      43 -38.7245      44 -38.8670      45 -39.0828
      46 -38.8927      47 -38.8751      48 -39.0026      49 -39.0787      50 -38.7007
      51 -39.1643      52 -38.9016      53 -38.7103      54 -38.9071      55-102.3533
      56-102.4026      57-102.5005      58-102.0416      59-102.2584      60-102.4014
      61-102.3459      62-102.4736      63-102.4350      64-102.3790      65-102.4943
      66-102.1199      67-102.2348      68-102.3865      69-102.3834      70-102.4884
      71-102.3299      72-102.4760      73-102.5206      74-102.0319      75-102.3220
      76-102.3953      77-102.3161      78-102.5198
```

The point-charge model gives +0.010 eV for the images. Beyond 6.84 Å the 38 far atoms' potentials differ from the model's by −0.086 V, with a scatter of 0.013 V. So E_corr = 0.010 − (+1)(−0.086) = +0.097 eV.

E_defect − E_perfect = −2639.4360 − (−2618.1644) = −21.272 eV.

With the second sampling of k the same atoms gave this.

```
   1 F= -.26399692E+04 E0= -.26399692E+04  d E =-.447114E-16
```

There the difference is −2639.9692 − (−2618.6893) = −21.280 eV. The error bar is √(0.008² + 0.013² + 0.000²), which is rounded to 0.02 eV.

Against the pure elements, with E_F = 0, E_f = −21.272 + (0.097) + (−8.898) − (−25.246) + (+1)(3.664) = −1.16 ± 0.02 eV. It becomes −1.16 + (−0.11) − (−0.73) = −0.55 eV when P-rich and −1.16 + (−2.85) − (−2.59) = −1.42 eV when P-poor.

##### Charge 0

VASP printed this energy after each step of the relaxation, in eV, and then these last iterations.

```
   1 F= -.26346615E+04 E0= -.26346610E+04  d E =-.962763E-03  mag=     0.9733
   1 F= -.26350165E+04 E0= -.26350160E+04  d E =-.263502E+04  mag=     0.9615
   2 F= -.26352168E+04 E0= -.26352163E+04  d E =-.263522E+04  mag=     0.9746
   3 F= -.26352287E+04 E0= -.26352282E+04  d E =-.263523E+04  mag=     0.9732
   4 F= -.26352395E+04 E0= -.26352390E+04  d E =-.263524E+04  mag=     0.9723
   5 F= -.26352397E+04 E0= -.26352392E+04  d E =-.263524E+04  mag=     0.9717
   1 F= -.26352409E+04 E0= -.26352404E+04  d E =-.100587E-02  mag=     0.9721

       N       E                     dE             d eps       ncg     rms          rms(c)
...
DAV:   2    -0.263526377667E+04    0.83169E-01   -0.33795E-01  2048   0.123E+00    0.176E+00
DAV:   3    -0.263523861871E+04    0.25158E-01   -0.12773E-01  2104   0.856E-01    0.998E-01
DAV:   4    -0.263524133993E+04   -0.27212E-02   -0.53110E-02  2368   0.397E-01    0.298E-01
DAV:   5    -0.263524102917E+04    0.31076E-03   -0.70911E-03  2072   0.184E-01    0.293E-01
DAV:   6    -0.263524104279E+04   -0.13620E-04   -0.20224E-03  1720   0.981E-02    0.171E-01
DAV:   7    -0.263524091680E+04    0.12598E-03   -0.52078E-04  1352   0.579E-02
   1 F= -.26352409E+04 E0= -.26352404E+04  d E =-.100587E-02  mag=     0.9721

  free  energy   TOTEN  =     -2635.24091680 eV
  energy  without entropy=    -2635.23991094  energy(sigma->0) =    -2635.24041387
```

It started from PET-MAD's structure, with the bonds round one or two ions bent to hold the extra charge, slightly shaken. In 7 steps F fell by 0.58 eV, E0 ended at −2635.2404 eV, and the largest force ended at 0.024 eV/Å. The cell's moment is 0.97 μB.

Its atoms are P 1 to 17, Ca 18 to 23, Te 24, Sm 25 to 54 and Po 55 to 78. These are the relaxed atoms nearest to the defect, and any others that moved far or hold much spin, with the moments that VASP found in their spheres.

| Atom | From the defect (Å) | Offset x, y, z (Å) | Moved (Å) | Moment (μB) |
|---|---|---|---|---|
| Te24 (the defect's) | 0.00 | 0.00 0.00 0.00 | 0.18 | 0.00 |
| Sm49 | 3.05 | −2.50 0.93 1.49 | 0.21 | 0.02 |
| Sm32 | 3.06 | 2.60 −0.46 −1.56 | 0.25 | 0.01 |
| Sm50 | 3.10 | −1.38 1.49 −2.35 | 0.20 | 0.01 |
| Sm27 | 3.11 | 1.16 −1.72 2.32 | 0.29 | 0.01 |
| Ca22 | 3.24 | 1.25 2.91 0.68 | 0.09 | 0.00 |
| Po60 | 4.19 | 1.15 −3.32 −2.27 | 0.04 | 0.00 |
| Po61 | 4.21 | −3.58 −2.10 0.75 | 0.03 | 0.00 |
| P13 | 4.27 | −0.12 3.89 −1.75 | 0.04 | 0.00 |
| Po59 | 4.27 | 2.53 1.21 3.22 | 0.05 | 0.00 |
| P5 | 4.32 | 3.73 2.02 −0.85 | 0.01 | 0.00 |
| Po73 | 4.34 | −1.35 −0.72 4.06 | 0.03 | 0.00 |
| P17 | 4.34 | −1.25 3.34 2.48 | 0.03 | 0.00 |
| P16 | 4.37 | −3.78 2.01 −0.85 | 0.04 | 0.00 |

VASP's levels round the last filled one were these, in eV.

```
 spin component 1
 k-point     1 :       0.2300    0.2700    0.2920
  band No.  band energies     occupation
    428       3.3267      1.00000
    429       3.4425      1.00000
    430       3.4638      1.00000
    431       3.4697      1.00000
    432       3.5859      1.00000
    433       4.1730      0.98606
    434       4.3657      0.00000
    435       4.4150      0.00000
    436       4.7477      0.00000
    437       4.8311      0.00000
    438       4.8489      0.00000
    439       4.9614      0.00000
 spin component 2
 k-point     1 :       0.2300    0.2700    0.2920
  band No.  band energies     occupation
    427       3.2557      1.00000
    428       3.3311      1.00000
    429       3.4434      1.00000
    430       3.4655      1.00000
    431       3.4713      1.00000
    432       3.5879      1.00000
    433       4.2352      0.01394
    434       4.3760      0.00000
    435       4.4265      0.00000
    436       4.7597      0.00000
    437       4.8584      0.00000
    438       4.8689      0.00000
```

The mean potential at the atoms differs from the perfect cell's so that −0.066 eV is added to each, and the perfect cell's highest filled level, 3.552 eV, is taken away. The shares are from VASP's projections on the atoms.

| Spin | Band | Level (eV) | Filling | Atoms spanned | Largest shares |
|---|---|---|---|---|---|
| up | 433 | 0.56 | 0.99 | 39.4 | Sm29 4%, Sm39 4%, Sm52 4% |
| up | 434 | 0.75 | 0.00 | 32.1 | Sm25 5%, Sm34 5%, Sm48 5% |
| down | 432 | −0.03 | 1.00 | 25.7 | Po74 14%, Po58 8%, Po77 4% |
| down | 433 | 0.62 | 0.01 | 39.4 | Sm29 4%, Sm39 4%, Sm42 4% |

The orbital that holds the electron, or part of it, spans 39.4 atoms and lies near the conduction band's edge, so the electron has gone to the band. From this start the defect doesn't localise that carrier, so this isn't counted as a charge state of its own. The carrier is taken as free, which leaves out any weaker binding.

##### Its transition levels

Only charge +1 counts as a state of its own, so no level is found.

#### The Zr-on-Sm substitute, on site Sm6

##### Charge +1

VASP printed this energy after each step of the relaxation, in eV, and then these last iterations.

```
   1 F= -.26136966E+04 E0= -.26136966E+04  d E =-.129041E-53
   1 F= -.26142855E+04 E0= -.26142855E+04  d E =-.261429E+04
   2 F= -.26143664E+04 E0= -.26143664E+04  d E =-.261437E+04
   3 F= -.26143911E+04 E0= -.26143911E+04  d E =-.261439E+04
   4 F= -.26143982E+04 E0= -.26143982E+04  d E =-.261440E+04
   5 F= -.26144002E+04 E0= -.26144002E+04  d E =-.261440E+04
   1 F= -.26144006E+04 E0= -.26144006E+04  d E =-.281308E-14

       N       E                     dE             d eps       ncg     rms          rms(c)
...
DAV:   2    -0.261442570198E+04    0.10324E+00   -0.41319E-01  1000   0.137E+00    0.168E+00
DAV:   3    -0.261439790286E+04    0.27799E-01   -0.14373E-01  1048   0.913E-01    0.105E+00
DAV:   4    -0.261440094250E+04   -0.30396E-02   -0.64075E-02  1128   0.449E-01    0.326E-01
DAV:   5    -0.261440075124E+04    0.19126E-03   -0.89094E-03  1048   0.198E-01    0.323E-01
DAV:   6    -0.261440074834E+04    0.29003E-05   -0.24674E-03   880   0.941E-02    0.217E-01
DAV:   7    -0.261440064088E+04    0.10746E-03   -0.55382E-04   680   0.566E-02
   1 F= -.26144006E+04 E0= -.26144006E+04  d E =-.281308E-14

  free  energy   TOTEN  =     -2614.40064088 eV
  energy  without entropy=    -2614.40064088  energy(sigma->0) =    -2614.40064088
```

At this charge every ion could keep its nominal one. It started from the perfect crystal's positions, slightly shaken. In 7 steps F fell by 0.70 eV, E0 ended at −2614.4006 eV, and the largest force ended at 0.029 eV/Å. Its electrons are even in number, and this run had no unpaired spins.

Its atoms are P 1 to 18, Ca 19 to 24, Zr 25, Sm 26 to 54 and Po 55 to 78. These are the relaxed atoms nearest to the defect, and any others that moved far.

| Atom | From the defect (Å) | Offset x, y, z (Å) | Moved (Å) |
|---|---|---|---|
| Zr25 (the defect's) | 0.00 | 0.00 0.00 0.00 | 0.16 |
| P13 | 2.55 | 1.06 2.29 0.31 | 0.16 |
| P14 | 2.60 | 1.17 −1.23 1.96 | 0.18 |
| P17 | 2.68 | −2.36 0.51 1.14 | 0.16 |
| Po78 | 3.16 | 2.28 −0.81 −2.03 | 0.21 |
| Po58 | 3.21 | −1.30 −2.70 −1.14 | 0.14 |
| Po72 | 3.25 | −1.35 1.05 −2.76 | 0.12 |
| Sm50 | 3.73 | −1.12 −0.58 3.51 | 0.04 |
| Ca24 | 3.94 | −1.24 3.07 2.14 | 0.02 |
| Ca23 | 3.96 | 2.46 1.38 2.78 | 0.01 |
| Sm33 | 4.11 | 3.62 −1.85 0.59 | 0.04 |
| Sm49 | 4.16 | 3.53 1.95 −1.02 | 0.02 |
| Sm47 | 4.24 | 0.09 3.79 −1.90 | 0.05 |
| Sm52 | 4.31 | −3.82 −1.90 0.61 | 0.03 |

VASP's levels round the last filled one were these, in eV.

```
 k-point     1 :       0.2300    0.2700    0.2920
  band No.  band energies     occupation
    427       3.2486      2.00000
    428       3.3440      2.00000
    429       3.4339      2.00000
    430       3.4768      2.00000
    431       3.5132      2.00000
    432       3.5985      2.00000
    433       4.1763      0.00000
    434       4.3511      0.00000
    435       4.4230      0.00000
    436       4.7251      0.00000
    437       4.7549      0.00000
    438       4.8189      0.00000
```

The mean potential at the atoms differs from the perfect cell's so that −0.024 eV is added to each, and the perfect cell's highest filled level, 3.552 eV, is taken away. The shares are from VASP's projections on the atoms.

| Band | Level (eV) | Filling | Atoms spanned | Largest shares |
|---|---|---|---|---|
| 432 | 0.02 | 1.00 | 25.3 | Po58 13%, Po74 8%, Po66 7% |
| 433 | 0.60 | 0.00 | 33.9 | Zr25 8%, Sm50 6%, Sm33 4% |

VASP's potentials at the atoms were these, in eV.

```
       1 -85.8357       2 -85.9405       3 -85.8970       4 -86.5873       5 -86.2783
       6 -86.3030       7 -85.8560       8 -85.9516       9 -85.8730      10 -86.5653
      11 -86.2254      12 -86.3016      13 -86.1772      14 -86.3127      15 -85.8724
      16 -86.5779      17 -86.4765      18 -86.3234      19 -49.1673      20 -49.4953
      21 -49.2762      22 -49.4999      23 -49.2525      24 -49.5289      25 -85.9685
      26 -39.0804      27 -38.9691      28 -39.1193      29 -38.9895      30 -38.9295
      31 -38.5747      32 -39.1864      33 -39.0017      34 -38.7852      35 -38.9341
      36 -39.1146      37 -38.9008      38 -38.9293      39 -39.0294      40 -38.9248
      41 -38.5707      42 -39.2032      43 -38.9109      44 -38.7445      45 -38.9218
      46 -39.1026      47 -39.0239      48 -38.9286      49 -39.1732      50 -38.9562
      51 -39.1865      52 -38.9780      53 -38.7473      54 -38.9255      55-102.3764
      56-102.4281      57-102.5295      58-102.0874      59-102.2724      60-102.4226
      61-102.3645      62-102.5115      63-102.3454      64-102.3946      65-102.5258
      66-102.0686      67-102.2453      68-102.4282      69-102.3785      70-102.5111
      71-102.3522      72-102.4311      73-102.5652      74-102.0547      75-102.2948
      76-102.4524      77-102.3581      78-102.6553
```

The point-charge model gives +0.010 eV for the images. Beyond 6.84 Å the 37 far atoms' potentials differ from the model's by −0.051 V, with a scatter of 0.012 V. So E_corr = 0.010 − (+1)(−0.051) = +0.061 eV.

E_defect − E_perfect = −2614.4006 − (−2618.1644) = 3.764 eV.

With the second sampling of k the same atoms gave this.

```
   1 F= -.26149396E+04 E0= -.26149396E+04  d E =-.678995E-15
```

There the difference is −2614.9396 − (−2618.6893) = 3.750 eV. The error bar is √(0.014² + 0.012² + 0.000²), which is rounded to 0.02 eV.

Against the pure elements, with E_F = 0, E_f = 3.764 + (0.061) + (−29.469) − (−22.533) + (+1)(3.664) = 0.55 ± 0.02 eV. It becomes 0.55 + (−3.31) − (−3.11) = 0.36 eV when P-rich and 0.55 + (−0.57) − (−0.31) = 0.29 eV when P-poor.

##### Charge 0

VASP printed this energy after each step of the relaxation, in eV, and then these last iterations.

```
   1 F= -.26095991E+04 E0= -.26095991E+04  d E =-.140426E-15  mag=     0.9999
   1 F= -.26101101E+04 E0= -.26101101E+04  d E =-.261011E+04  mag=     0.9984
   2 F= -.26102160E+04 E0= -.26102159E+04  d E =-.261022E+04  mag=     0.9942
   3 F= -.26102399E+04 E0= -.26102398E+04  d E =-.261024E+04  mag=     0.9958
   4 F= -.26102494E+04 E0= -.26102492E+04  d E =-.261025E+04  mag=     0.9952
   5 F= -.26102512E+04 E0= -.26102510E+04  d E =-.261025E+04  mag=     0.9944
   6 F= -.26102520E+04 E0= -.26102518E+04  d E =-.261025E+04  mag=     0.9942
   1 F= -.26102522E+04 E0= -.26102521E+04  d E =-.252148E-03  mag=     0.9941
   1 F= -.26100501E+04 E0= -.26100500E+04  d E =-.210191E-03  mag=     0.9950
   1 F= -.26102513E+04 E0= -.26102511E+04  d E =-.260719E-03  mag=     0.9939

       N       E                     dE             d eps       ncg     rms          rms(c)
...
DAV:   8    -0.261025166557E+04   -0.20136E-03   -0.35257E-02  2672   0.326E-01    0.841E-01
DAV:   9    -0.261025134303E+04    0.32254E-03   -0.74454E-03  2408   0.215E-01    0.483E-01
DAV:  10    -0.261025144854E+04   -0.10551E-03   -0.77457E-03  1920   0.195E-01    0.289E-01
DAV:  11    -0.261025149706E+04   -0.48515E-04   -0.16386E-03  1488   0.843E-02    0.331E-01
DAV:  12    -0.261025132273E+04    0.17433E-03   -0.46768E-04  1272   0.627E-02    0.178E-01
DAV:  13    -0.261025127710E+04    0.45628E-04   -0.61424E-04  1440   0.544E-02
   1 F= -.26102513E+04 E0= -.26102511E+04  d E =-.260719E-03  mag=     0.9939

  free  energy   TOTEN  =     -2610.25127710 eV
  energy  without entropy=    -2610.25101638  energy(sigma->0) =    -2610.25114674
```

It started from PET-MAD's structure, with the bonds round one or two ions bent to hold the extra charge, slightly shaken. In 10 steps F fell by 0.65 eV, E0 ended at −2610.2512 eV, and the largest force ended at 0.025 eV/Å. The cell's moment is 0.99 μB.

Its atoms are P 1 to 18, Ca 19 to 24, Zr 25, Sm 26 to 54 and Po 55 to 78. These are the relaxed atoms nearest to the defect, and any others that moved far or hold much spin, with the moments that VASP found in their spheres.

| Atom | From the defect (Å) | Offset x, y, z (Å) | Moved (Å) | Moment (μB) |
|---|---|---|---|---|
| Zr25 (the defect's) | 0.00 | 0.00 0.00 0.00 | 0.17 | 0.06 |
| P13 | 2.55 | 1.05 2.30 0.30 | 0.16 | 0.00 |
| P14 | 2.60 | 1.18 −1.23 1.97 | 0.16 | −0.01 |
| P17 | 2.69 | −2.38 0.52 1.14 | 0.15 | 0.00 |
| Po78 | 3.17 | 2.29 −0.80 −2.04 | 0.19 | 0.00 |
| Po58 | 3.21 | −1.30 −2.70 −1.15 | 0.14 | 0.00 |
| Po72 | 3.26 | −1.36 1.06 −2.77 | 0.12 | 0.00 |
| Sm50 | 3.71 | −1.11 −0.58 3.49 | 0.02 | 0.03 |
| Ca23 | 3.94 | 2.45 1.39 2.76 | 0.02 | 0.00 |
| Ca24 | 3.94 | −1.25 3.07 2.14 | 0.02 | 0.00 |
| Sm33 | 4.09 | 3.60 −1.84 0.59 | 0.03 | 0.02 |
| Sm49 | 4.15 | 3.52 1.95 −1.02 | 0.02 | 0.01 |
| Sm47 | 4.25 | 0.09 3.79 −1.91 | 0.05 | 0.01 |
| Sm52 | 4.31 | −3.83 −1.89 0.60 | 0.03 | 0.02 |

VASP's levels round the last filled one were these, in eV.

```
 spin component 1
 k-point     1 :       0.2300    0.2700    0.2920
  band No.  band energies     occupation
    428       3.3338      1.00000
    429       3.4198      1.00000
    430       3.4678      1.00000
    431       3.4982      1.00000
    432       3.5882      1.00000
    433       4.1203      0.99698
    434       4.3394      0.00000
    435       4.4090      0.00000
    436       4.6771      0.00000
    437       4.7320      0.00000
    438       4.8084      0.00000
    439       4.9053      0.00000
 spin component 2
 k-point     1 :       0.2300    0.2700    0.2920
  band No.  band energies     occupation
    427       3.2403      1.00000
    428       3.3380      1.00000
    429       3.4208      1.00000
    430       3.4699      1.00000
    431       3.4992      1.00000
    432       3.5909      1.00000
    433       4.1980      0.00302
    434       4.3499      0.00000
    435       4.4205      0.00000
    436       4.7341      0.00000
    437       4.7769      0.00000
    438       4.8214      0.00000
```

The mean potential at the atoms differs from the perfect cell's so that −0.026 eV is added to each, and the perfect cell's highest filled level, 3.552 eV, is taken away. The shares are from VASP's projections on the atoms.

| Spin | Band | Level (eV) | Filling | Atoms spanned | Largest shares |
|---|---|---|---|---|---|
| up | 433 | 0.54 | 1.00 | 31.1 | Zr25 9%, Sm50 6%, Sm33 5% |
| up | 434 | 0.76 | 0.00 | 31.9 | Sm46 5%, Sm49 5%, Sm39 5% |
| down | 432 | 0.01 | 1.00 | 27 | Po58 11%, Po74 8%, Po66 8% |
| down | 433 | 0.62 | 0.00 | 34.6 | Zr25 7%, Sm50 5%, Sm33 4% |

The orbital that holds the electron, or part of it, spans 31.1 atoms and lies near the conduction band's edge, so the electron has gone to the band. From this start the defect doesn't localise that carrier, so this isn't counted as a charge state of its own. The carrier is taken as free, which leaves out any weaker binding.

##### Its transition levels

Only charge +1 counts as a state of its own, so no level is found.

#### The H interstitial, from void 8

##### Charge +1, started as a proton on Po

VASP printed this energy after each step of the relaxation, in eV, and then these last iterations.

```
   1 F= -.26239307E+04 E0= -.26239307E+04  d E =-.108653E-14
   1 F= -.26238326E+04 E0= -.26238326E+04  d E =-.262383E+04
   2 F= -.26241719E+04 E0= -.26241719E+04  d E =-.262417E+04
   3 F= -.26240978E+04 E0= -.26240978E+04  d E =-.262410E+04
   4 F= -.26242209E+04 E0= -.26242209E+04  d E =-.262422E+04
   5 F= -.26242244E+04 E0= -.26242244E+04  d E =-.262422E+04
   6 F= -.26242281E+04 E0= -.26242281E+04  d E =-.262423E+04
   7 F= -.26242298E+04 E0= -.26242298E+04  d E =-.262423E+04
   8 F= -.26242324E+04 E0= -.26242324E+04  d E =-.262423E+04
   9 F= -.26242382E+04 E0= -.26242382E+04  d E =-.262424E+04
  10 F= -.26242460E+04 E0= -.26242460E+04  d E =-.262425E+04
  11 F= -.26242648E+04 E0= -.26242648E+04  d E =-.262426E+04
  12 F= -.26242736E+04 E0= -.26242736E+04  d E =-.262427E+04
  13 F= -.26242863E+04 E0= -.26242863E+04  d E =-.262429E+04
  14 F= -.26242961E+04 E0= -.26242961E+04  d E =-.262430E+04
  15 F= -.26243150E+04 E0= -.26243150E+04  d E =-.262432E+04
  16 F= -.26243441E+04 E0= -.26243441E+04  d E =-.262434E+04
  17 F= -.26243872E+04 E0= -.26243872E+04  d E =-.262439E+04
  18 F= -.26244455E+04 E0= -.26244455E+04  d E =-.262445E+04
  19 F= -.26244972E+04 E0= -.26244972E+04  d E =-.262450E+04
  20 F= -.26245614E+04 E0= -.26245614E+04  d E =-.262456E+04
  21 F= -.26246800E+04 E0= -.26246800E+04  d E =-.262468E+04
  22 F= -.26249149E+04 E0= -.26249149E+04  d E =-.262491E+04
  23 F= -.26251347E+04 E0= -.26251347E+04  d E =-.262513E+04
  24 F= -.26252407E+04 E0= -.26252407E+04  d E =-.262524E+04
  25 F= -.26253167E+04 E0= -.26253167E+04  d E =-.262532E+04
  26 F= -.26253630E+04 E0= -.26253630E+04  d E =-.262536E+04
  27 F= -.26254249E+04 E0= -.26254249E+04  d E =-.262542E+04
  28 F= -.26254877E+04 E0= -.26254877E+04  d E =-.262549E+04
  29 F= -.26255389E+04 E0= -.26255389E+04  d E =-.262554E+04
  30 F= -.26255751E+04 E0= -.26255751E+04  d E =-.262558E+04
  31 F= -.26255994E+04 E0= -.26255994E+04  d E =-.262560E+04
  32 F= -.26256092E+04 E0= -.26256092E+04  d E =-.262561E+04
  33 F= -.26256229E+04 E0= -.26256229E+04  d E =-.262562E+04
  34 F= -.26256332E+04 E0= -.26256332E+04  d E =-.262563E+04
  35 F= -.26256425E+04 E0= -.26256425E+04  d E =-.262564E+04
  36 F= -.26256504E+04 E0= -.26256504E+04  d E =-.262565E+04
  37 F= -.26256612E+04 E0= -.26256612E+04  d E =-.262566E+04
  38 F= -.26256585E+04 E0= -.26256585E+04  d E =-.262566E+04
  39 F= -.26256784E+04 E0= -.26256784E+04  d E =-.262568E+04
  40 F= -.26256914E+04 E0= -.26256914E+04  d E =-.262569E+04
  41 F= -.26256927E+04 E0= -.26256927E+04  d E =-.262569E+04
  42 F= -.26257034E+04 E0= -.26257034E+04  d E =-.262570E+04
  43 F= -.26257076E+04 E0= -.26257076E+04  d E =-.262571E+04
  44 F= -.26257113E+04 E0= -.26257113E+04  d E =-.262571E+04
   1 F= -.26257127E+04 E0= -.26257127E+04  d E =-.380971E-60

       N       E                     dE             d eps       ncg     rms          rms(c)
...
DAV:   2    -0.262574441391E+04    0.10560E+00   -0.44942E-01   984   0.139E+00    0.191E+00
DAV:   3    -0.262570944395E+04    0.34970E-01   -0.15591E-01  1048   0.912E-01    0.117E+00
DAV:   4    -0.262571349221E+04   -0.40483E-02   -0.90514E-02  1136   0.543E-01    0.328E-01
DAV:   5    -0.262571267342E+04    0.81879E-03   -0.14229E-02  1024   0.241E-01    0.360E-01
DAV:   6    -0.262571275836E+04   -0.84940E-04   -0.55131E-03   896   0.135E-01    0.210E-01
DAV:   7    -0.262571268878E+04    0.69574E-04   -0.58999E-04   696   0.537E-02
   1 F= -.26257127E+04 E0= -.26257127E+04  d E =-.380971E-60

  free  energy   TOTEN  =     -2625.71268878 eV
  energy  without entropy=    -2625.71268878  energy(sigma->0) =    -2625.71268878
```

At this charge every ion could keep its nominal one. It started from the perfect crystal's positions. In 46 steps F fell by 1.78 eV, E0 ended at −2625.7127 eV, and the largest force ended at 0.087 eV/Å. Its electrons are even in number, and this run had no unpaired spins.

Its atoms are H 1, P 2 to 19, Ca 20 to 25, Sm 26 to 55 and Po 56 to 79. These are the relaxed atoms nearest to the defect, and any others that moved far.

| Atom | From the defect (Å) | Offset x, y, z (Å) | Moved (Å) |
|---|---|---|---|
| H1 (the defect's) | 0.00 | 0.00 0.00 0.00 |  |
| P10 | 1.43 | 0.67 0.05 1.27 | 0.06 |
| Ca22 | 2.66 | −0.69 −2.56 0.26 | 0.09 |
| P8 | 3.26 | −1.98 −1.42 −2.17 | 0.03 |
| Ca25 | 3.30 | 3.18 −0.77 −0.42 | 0.09 |
| Sm45 | 3.36 | −1.80 0.47 2.79 | 0.13 |
| Po69 | 3.38 | 1.75 0.86 −2.76 | 0.01 |
| Po70 | 3.58 | −2.92 2.06 0.24 | 0.02 |
| Sm38 | 3.62 | 1.68 2.78 1.61 | 0.18 |
| P18 | 3.96 | 1.82 −3.28 −1.29 | 0.01 |
| Sm39 | 4.02 | 0.39 −1.90 −3.52 | 0.01 |
| Sm54 | 4.15 | 1.85 −1.30 3.48 | 0.08 |
| P13 | 4.22 | −3.13 −1.95 2.05 | 0.01 |
| P3 | 4.44 | 0.67 4.37 −0.47 | 0.01 |

VASP's levels round the last filled one were these, in eV.

```
 k-point     1 :       0.2300    0.2700    0.2920
  band No.  band energies     occupation
    427       3.2141      2.00000
    428       3.2883      2.00000
    429       3.4264      2.00000
    430       3.4485      2.00000
    431       3.4666      2.00000
    432       3.5554      2.00000
    433       4.1535      0.00000
    434       4.3170      0.00000
    435       4.3846      0.00000
    436       4.7082      0.00000
    437       4.7979      0.00000
    438       4.8115      0.00000
```

The mean potential at the atoms differs from the perfect cell's so that −0.001 eV is added to each, and the perfect cell's highest filled level, 3.552 eV, is taken away. The shares are from VASP's projections on the atoms.

| Band | Level (eV) | Filling | Atoms spanned | Largest shares |
|---|---|---|---|---|
| 432 | 0.00 | 1.00 | 21.9 | Po59 16%, Po75 7%, Po67 5% |
| 433 | 0.60 | 0.00 | 37.8 | Sm30 4%, Sm50 4%, Sm40 4% |

VASP's potentials at the atoms were these, in eV.

```
       1 -36.1821       2 -85.8772       3 -86.0301       4 -85.8807       5 -86.5804
       6 -86.2566       7 -86.3137       8 -85.9203       9 -85.9846      10 -86.9099
      11 -86.6545      12 -86.2807      13 -86.3837      14 -85.8635      15 -85.9658
      16 -85.8763      17 -86.5765      18 -86.2837      19 -86.3631      20 -49.1995
      21 -49.5092      22 -49.3503      23 -49.5057      24 -49.1695      25 -49.6011
      26 -39.1192      27 -38.9138      28 -38.9386      29 -39.0310      30 -38.9398
      31 -38.5937      32 -39.2083      33 -38.9454      34 -38.7409      35 -38.9146
      36 -39.1309      37 -38.9436      38 -39.0907      39 -39.0254      40 -38.9705
      41 -38.6169      42 -39.2047      43 -38.9455      44 -38.7726      45 -39.1747
      46 -39.1224      47 -38.9031      48 -38.9292      49 -39.0006      50 -38.9286
      51 -38.5857      52 -39.1930      53 -38.9439      54 -39.1500      55 -38.9393
      56-102.3573      57-102.4352      58-102.5832      59-102.0609      60-102.2745
      61-102.4329      62-102.3638      63-102.5416      64-102.4452      65-102.5047
      66-102.5518      67-102.0837      68-102.3646      69-102.4619      70-102.4152
      71-102.5380      72-102.4451      73-102.4224      74-102.5456      75-102.0767
      76-102.3412      77-102.4283      78-102.4029      79-102.5244
```

The point-charge model gives +0.010 eV for the images. Beyond 6.84 Å the 32 far atoms' potentials differ from the model's by −0.035 V, with a scatter of 0.023 V. So E_corr = 0.010 − (+1)(−0.035) = +0.045 eV.

E_defect − E_perfect = −2625.7127 − (−2618.1644) = −7.548 eV.

With the second sampling of k the same atoms gave this.

```
   1 F= -.26262424E+04 E0= -.26262424E+04  d E =-.746946E-16
```

There the difference is −2626.2424 − (−2618.6893) = −7.553 eV. The error bar is √(0.005² + 0.023² + 0.009²), which is rounded to 0.03 eV.

Against the pure elements, with E_F = 0, E_f = −7.548 + (0.045) − (−3.397) + (+1)(3.664) = −0.44 ± 0.03 eV. It becomes −0.44 − (0.00) = −0.44 eV when P-rich and −0.44 − (−0.91) = 0.47 eV when P-poor.

##### Charge +1, another start

VASP printed this energy after each step of the relaxation, in eV, and then these last iterations.

```
   1 F= -.26232278E+04 E0= -.26232264E+04  d E =-.265023E-02
   1 F= -.26238573E+04 E0= -.26238573E+04  d E =-.262386E+04
   2 F= -.26239734E+04 E0= -.26239734E+04  d E =-.262397E+04
   3 F= -.26240119E+04 E0= -.26240119E+04  d E =-.262401E+04
   4 F= -.26240248E+04 E0= -.26240248E+04  d E =-.262402E+04
   5 F= -.26240345E+04 E0= -.26240345E+04  d E =-.262403E+04
   6 F= -.26240491E+04 E0= -.26240491E+04  d E =-.262405E+04
   7 F= -.26240407E+04 E0= -.26240407E+04  d E =-.262404E+04
   8 F= -.26240621E+04 E0= -.26240621E+04  d E =-.262406E+04
   9 F= -.26240678E+04 E0= -.26240678E+04  d E =-.262407E+04
  10 F= -.26240720E+04 E0= -.26240720E+04  d E =-.262407E+04
  11 F= -.26240753E+04 E0= -.26240753E+04  d E =-.262408E+04
  12 F= -.26240790E+04 E0= -.26240790E+04  d E =-.262408E+04
  13 F= -.26240822E+04 E0= -.26240822E+04  d E =-.262408E+04
  14 F= -.26240852E+04 E0= -.26240852E+04  d E =-.262409E+04
   1 F= -.26240860E+04 E0= -.26240860E+04  d E =-.101596E-04
   1 F= -.26240267E+04 E0= -.26240267E+04  d E =-.721398E-05
   1 F= -.26240859E+04 E0= -.26240859E+04  d E =-.889853E-05

       N       E                     dE             d eps       ncg     rms          rms(c)
...
DAV:   6    -0.262408878633E+04    0.37933E-01   -0.30844E-01  1112   0.135E+00    0.146E+00
DAV:   7    -0.262408490986E+04    0.38765E-02   -0.11756E-01  1064   0.738E-01    0.669E-01
DAV:   8    -0.262408613058E+04   -0.12207E-02   -0.28463E-02  1104   0.314E-01    0.485E-01
DAV:   9    -0.262408611218E+04    0.18393E-04   -0.48701E-03   976   0.148E-01    0.368E-01
DAV:  10    -0.262408585419E+04    0.25799E-03   -0.22429E-03   848   0.131E-01    0.193E-01
DAV:  11    -0.262408589992E+04   -0.45724E-04   -0.14799E-03   736   0.840E-02
   1 F= -.26240859E+04 E0= -.26240859E+04  d E =-.889853E-05

  free  energy   TOTEN  =     -2624.08589992 eV
  energy  without entropy=    -2624.08589102  energy(sigma->0) =    -2624.08589547
```

It started from PET-MAD's structure, slightly shaken. In 18 steps F fell by 0.86 eV, E0 ended at −2624.0859 eV, and the largest force ended at 0.019 eV/Å. Its electrons are even in number, and this run had no unpaired spins.

Its atoms are H 1, P 2 to 19, Ca 20 to 25, Sm 26 to 55 and Po 56 to 79. These are the relaxed atoms nearest to the defect, and any others that moved far.

| Atom | From the defect (Å) | Offset x, y, z (Å) | Moved (Å) |
|---|---|---|---|
| H1 (the defect's) | 0.00 | 0.00 0.00 0.00 |  |
| Sm42 | 2.29 | −1.16 1.93 −0.41 | 0.29 |
| Sm39 | 2.40 | −1.28 −1.59 1.26 | 0.18 |
| Sm47 | 2.42 | 2.37 0.12 0.49 | 0.32 |
| Po69 | 2.82 | −0.25 1.18 2.55 | 0.51 |
| P17 | 2.89 | −2.53 −0.46 −1.31 | 0.09 |
| Po73 | 3.02 | 1.15 −2.74 −0.52 | 0.24 |
| Sm34 | 3.17 | 0.04 −0.97 −3.02 | 0.08 |
| Po56 | 3.21 | 1.43 1.85 −2.20 | 0.11 |
| P14 | 4.64 | 3.63 −1.17 2.65 | 0.09 |
| P18 | 4.72 | 0.06 −3.08 3.57 | 0.02 |
| P8 | 4.73 | −3.73 −1.22 2.64 | 0.05 |
| Ca25 | 4.78 | 1.38 −0.59 4.54 | 0.07 |
| Sm37 | 4.82 | −4.80 0.10 0.46 | 0.05 |

VASP's levels round the last filled one were these, in eV.

```
 k-point     1 :       0.2300    0.2700    0.2920
  band No.  band energies     occupation
    427       3.1940      2.00000
    428       3.2915      2.00000
    429       3.3495      2.00000
    430       3.4237      2.00000
    431       3.4426      2.00000
    432       3.4641      1.99992
    433       3.5761      0.00008
    434       4.2465      0.00000
    435       4.3693      0.00000
    436       4.5067      0.00000
    437       4.7469      0.00000
    438       4.8031      0.00000
```

The mean potential at the atoms differs from the perfect cell's so that +0.001 eV is added to each, and the perfect cell's highest filled level, 3.552 eV, is taken away. The shares are from VASP's projections on the atoms.

| Band | Level (eV) | Filling | Atoms spanned | Largest shares |
|---|---|---|---|---|
| 432 | −0.09 | 1.00 | 24.2 | Po67 15%, Po59 8%, P8 5% |
| 433 | 0.02 | 0.00 | 32 | Po67 9%, Po75 8%, Po59 6% |

The defect, or an ion beside it, has taken one or more electrons from the host, each of which leaves a hole. The orbital that holds the hole, or part of it, spans 32 atoms and lies near the valence band's edge, so the hole has gone to the band. Another start for this charge left no carrier in a band, and that one counts as the defect's own state. Its cell's energy is 1.63 eV lower than this.

##### Charge 0

VASP printed this energy after each step of the relaxation, in eV, and then these last iterations.

```
   1 F= -.26197015E+04 E0= -.26197011E+04  d E =-.721763E-03  mag=     0.9815
   1 F= -.26203396E+04 E0= -.26203395E+04  d E =-.262034E+04  mag=     0.9961
   2 F= -.26204163E+04 E0= -.26204163E+04  d E =-.262042E+04  mag=     0.9978
   3 F= -.26204522E+04 E0= -.26204521E+04  d E =-.262045E+04  mag=     0.9982
   4 F= -.26204669E+04 E0= -.26204669E+04  d E =-.262047E+04  mag=     0.9985
   5 F= -.26204799E+04 E0= -.26204799E+04  d E =-.262048E+04  mag=     0.9989
   6 F= -.26204995E+04 E0= -.26204994E+04  d E =-.262050E+04  mag=     0.9992
   7 F= -.26205080E+04 E0= -.26205079E+04  d E =-.262051E+04  mag=     0.9996
   8 F= -.26205085E+04 E0= -.26205085E+04  d E =-.262051E+04  mag=     0.9993
   9 F= -.26205166E+04 E0= -.26205166E+04  d E =-.262052E+04  mag=     0.9995
  10 F= -.26205198E+04 E0= -.26205198E+04  d E =-.262052E+04  mag=     0.9993
  11 F= -.26205251E+04 E0= -.26205251E+04  d E =-.262053E+04  mag=     0.9992
  12 F= -.26205219E+04 E0= -.26205219E+04  d E =-.262052E+04  mag=     0.9988
  13 F= -.26205308E+04 E0= -.26205308E+04  d E =-.262053E+04  mag=     0.9990
  14 F= -.26205322E+04 E0= -.26205322E+04  d E =-.262053E+04  mag=     0.9989
  15 F= -.26205326E+04 E0= -.26205325E+04  d E =-.262053E+04  mag=     0.9988
   1 F= -.26205332E+04 E0= -.26205331E+04  d E =-.540781E-04  mag=     0.9989
   1 F= -.26204976E+04 E0= -.26204976E+04  d E =-.518420E-04  mag=     0.9981
   1 F= -.26205313E+04 E0= -.26205313E+04  d E =-.509573E-04  mag=     0.9977

       N       E                     dE             d eps       ncg     rms          rms(c)
...
DAV:   6    -0.262052759919E+04    0.44254E-01   -0.36407E-01  2328   0.109E+00    0.125E+00
DAV:   7    -0.262052989753E+04   -0.22983E-02   -0.79010E-02  2168   0.521E-01    0.657E-01
DAV:   8    -0.262053126086E+04   -0.13633E-02   -0.15216E-02  2392   0.203E-01    0.532E-01
DAV:   9    -0.262053122267E+04    0.38186E-04   -0.20187E-03  1968   0.106E-01    0.331E-01
DAV:  10    -0.262053134080E+04   -0.11812E-03   -0.38568E-03  1848   0.166E-01    0.142E-01
DAV:  11    -0.262053132924E+04    0.11557E-04   -0.78307E-04  1376   0.596E-02
   1 F= -.26205313E+04 E0= -.26205313E+04  d E =-.509573E-04  mag=     0.9977

  free  energy   TOTEN  =     -2620.53132924 eV
  energy  without entropy=    -2620.53127828  energy(sigma->0) =    -2620.53130376
```

It started from PET-MAD's structure, with the bonds round one or two ions bent to hold the extra charge, slightly shaken. In 19 steps F fell by 0.83 eV, E0 ended at −2620.5313 eV, and the largest force ended at 0.040 eV/Å. The cell's moment is 1.00 μB.

Its atoms are H 1, P 2 to 19, Ca 20 to 25, Sm 26 to 55 and Po 56 to 79. These are the relaxed atoms nearest to the defect, and any others that moved far or hold much spin, with the moments that VASP found in their spheres.

| Atom | From the defect (Å) | Offset x, y, z (Å) | Moved (Å) | Moment (μB) |
|---|---|---|---|---|
| H1 (the defect's) | 0.00 | 0.00 0.00 0.00 |  | 0.00 |
| Sm42 | 2.27 | −1.16 1.92 −0.36 | 0.28 | 0.00 |
| Sm47 | 2.43 | 2.36 0.13 0.56 | 0.31 | 0.00 |
| Sm39 | 2.44 | −1.29 −1.59 1.32 | 0.19 | 0.00 |
| Po69 | 2.86 | −0.25 1.18 2.60 | 0.49 | 0.02 |
| P17 | 2.87 | −2.55 −0.47 −1.25 | 0.09 | 0.00 |
| Po73 | 3.00 | 1.15 −2.73 −0.45 | 0.23 | 0.01 |
| Sm34 | 3.09 | 0.02 −0.97 −2.94 | 0.09 | 0.00 |
| Po56 | 3.17 | 1.42 1.85 −2.14 | 0.12 | 0.01 |
| P14 | 4.68 | 3.62 −1.18 2.72 | 0.09 | 0.00 |
| P18 | 4.78 | 0.05 −3.09 3.64 | 0.02 | 0.00 |
| P8 | 4.78 | −3.74 −1.23 2.71 | 0.05 | 0.01 |
| Ca25 | 4.83 | 1.36 −0.60 4.59 | 0.06 | 0.00 |
| Sm37 | 4.84 | −4.81 0.09 0.54 | 0.05 | 0.00 |
| Po67 | 4.93 | −3.73 3.01 1.14 | 0.04 | 0.11 |

VASP's levels round the last filled one were these, in eV.

```
 spin component 1
 k-point     1 :       0.2300    0.2700    0.2920
  band No.  band energies     occupation
    428       3.2788      1.00000
    429       3.3346      1.00000
    430       3.3808      1.00000
    431       3.4299      1.00000
    432       3.4387      1.00000
    433       3.5408      0.99950
    434       4.2365      0.00000
    435       4.3543      0.00000
    436       4.4949      0.00000
    437       4.7323      0.00000
    438       4.7903      0.00000
    439       4.8288      0.00000
 spin component 2
 k-point     1 :       0.2300    0.2700    0.2920
  band No.  band energies     occupation
    427       3.2112      1.00000
    428       3.3052      1.00000
    429       3.3604      1.00000
    430       3.4462      1.00000
    431       3.4941      1.00000
    432       3.5239      1.00000
    433       3.6338      0.00051
    434       4.2402      0.00000
    435       4.3573      0.00000
    436       4.4998      0.00000
    437       4.7367      0.00000
    438       4.7945      0.00000
```

The mean potential at the atoms differs from the perfect cell's so that −0.005 eV is added to each, and the perfect cell's highest filled level, 3.552 eV, is taken away. The shares are from VASP's projections on the atoms.

| Spin | Band | Level (eV) | Filling | Atoms spanned | Largest shares |
|---|---|---|---|---|---|
| up | 433 | −0.02 | 1.00 | 33.5 | Po59 10%, Po75 8%, Po78 4% |
| up | 434 | 0.68 | 0.00 | 40.3 | Sm43 4%, Sm50 4%, Sm40 4% |
| down | 432 | −0.03 | 1.00 | 13.9 | Po67 22%, Po75 10%, Po59 7% |
| down | 433 | 0.08 | 0.00 | 20.1 | Po67 17%, Po75 9%, Po59 4% |

The defect, or an ion beside it, has taken one or more electrons from the host, each of which leaves a hole. The orbital that holds the hole, or part of it, spans 20.1 atoms and lies near the valence band's edge, so the hole has gone to the band. From this start the defect doesn't localise that carrier, so this isn't counted as a charge state of its own. The carrier is taken as free, which leaves out any weaker binding.

##### Charge −1

VASP printed this energy after each step of the relaxation, in eV, and then these last iterations.

```
   1 F= -.26160778E+04 E0= -.26160778E+04  d E =-.375605E-34  mag=     0.0001
   1 F= -.26167251E+04 E0= -.26167251E+04  d E =-.261673E+04  mag=     0.0000
   2 F= -.26168030E+04 E0= -.26168030E+04  d E =-.261680E+04  mag=     0.0000
   3 F= -.26168389E+04 E0= -.26168389E+04  d E =-.261684E+04  mag=    -0.0000
   4 F= -.26168516E+04 E0= -.26168516E+04  d E =-.261685E+04  mag=     0.0000
   5 F= -.26168610E+04 E0= -.26168610E+04  d E =-.261686E+04  mag=     0.0000
   6 F= -.26168774E+04 E0= -.26168774E+04  d E =-.261688E+04  mag=     0.0000
   7 F= -.26168670E+04 E0= -.26168670E+04  d E =-.261687E+04  mag=    -0.0000
   8 F= -.26168894E+04 E0= -.26168894E+04  d E =-.261689E+04  mag=     0.0000
   9 F= -.26168956E+04 E0= -.26168956E+04  d E =-.261690E+04  mag=    -0.0000
  10 F= -.26168961E+04 E0= -.26168961E+04  d E =-.261690E+04  mag=     0.0000
  11 F= -.26169069E+04 E0= -.26169069E+04  d E =-.261691E+04  mag=    -0.0000
  12 F= -.26169126E+04 E0= -.26169126E+04  d E =-.261691E+04  mag=     0.0000
  13 F= -.26169143E+04 E0= -.26169143E+04  d E =-.261691E+04  mag=    -0.0000
  14 F= -.26169213E+04 E0= -.26169213E+04  d E =-.261692E+04  mag=     0.0000
  15 F= -.26169228E+04 E0= -.26169228E+04  d E =-.261692E+04  mag=    -0.0000
   1 F= -.26169229E+04 E0= -.26169229E+04  d E =-.825588E-26  mag=     0.0000

       N       E                     dE             d eps       ncg     rms          rms(c)
...
DAV:   3    -0.261691806492E+04    0.60908E-01   -0.27239E-01  2176   0.117E+00    0.172E+00
DAV:   4    -0.261692381177E+04   -0.57469E-02   -0.14227E-01  2304   0.642E-01    0.450E-01
DAV:   5    -0.261692334842E+04    0.46335E-03   -0.22965E-02  2096   0.296E-01    0.532E-01
DAV:   6    -0.261692322909E+04    0.11933E-03   -0.67132E-03  1936   0.146E-01    0.329E-01
DAV:   7    -0.261692291038E+04    0.31871E-03   -0.13796E-03  1760   0.103E-01    0.150E-01
DAV:   8    -0.261692293802E+04   -0.27633E-04   -0.71271E-04  1536   0.547E-02
   1 F= -.26169229E+04 E0= -.26169229E+04  d E =-.825588E-26  mag=     0.0000

  free  energy   TOTEN  =     -2616.92293802 eV
  energy  without entropy=    -2616.92293802  energy(sigma->0) =    -2616.92293802
```

It has 2 electrons more than the nominal charges would give. It started from PET-MAD's structure, with the bonds round one or two ions bent to hold the extra charge, slightly shaken. In 17 steps F fell by 0.85 eV, E0 ended at −2616.9229 eV, and the largest force ended at 0.021 eV/Å. The cell's moment is 0.00 μB.

Its atoms are H 1, P 2 to 19, Ca 20 to 25, Sm 26 to 55 and Po 56 to 79. These are the relaxed atoms nearest to the defect, and any others that moved far or hold much spin, with the moments that VASP found in their spheres.

| Atom | From the defect (Å) | Offset x, y, z (Å) | Moved (Å) | Moment (μB) |
|---|---|---|---|---|
| H1 (the defect's) | 0.00 | 0.00 0.00 0.00 |  | 0.00 |
| Sm42 | 2.28 | −1.17 1.91 −0.44 | 0.28 | 0.00 |
| Sm39 | 2.39 | −1.28 −1.60 1.23 | 0.20 | 0.00 |
| Sm47 | 2.41 | 2.36 0.13 0.48 | 0.32 | 0.00 |
| Po69 | 2.80 | −0.24 1.16 2.54 | 0.53 | 0.00 |
| P17 | 2.90 | −2.52 −0.49 −1.35 | 0.08 | 0.00 |
| Po73 | 3.01 | 1.16 −2.73 −0.55 | 0.19 | 0.00 |
| Po56 | 3.19 | 1.40 1.79 −2.25 | 0.09 | 0.00 |
| Sm34 | 3.24 | 0.02 −1.01 −3.08 | 0.05 | 0.00 |
| P14 | 4.64 | 3.63 −1.22 2.63 | 0.08 | 0.00 |
| P18 | 4.72 | 0.07 −3.12 3.54 | 0.02 | 0.00 |
| P8 | 4.72 | −3.73 −1.26 2.61 | 0.05 | 0.00 |
| Ca25 | 4.74 | 1.37 −0.63 4.50 | 0.06 | 0.00 |
| Sm37 | 4.80 | −4.78 0.10 0.45 | 0.01 | 0.00 |

VASP's levels round the last filled one were these, in eV. The second spin's were the same.

```
 spin component 1
 k-point     1 :       0.2300    0.2700    0.2920
  band No.  band energies     occupation
    428       3.2950      1.00000
    429       3.3547      1.00000
    430       3.4353      1.00000
    431       3.4687      1.00000
    432       3.4936      1.00000
    433       3.5907      1.00000
    434       4.2303      0.00000
    435       4.3475      0.00000
    436       4.4869      0.00000
    437       4.7223      0.00000
    438       4.7815      0.00000
    439       4.8226      0.00000
```

The mean potential at the atoms differs from the perfect cell's so that −0.009 eV is added to each, and the perfect cell's highest filled level, 3.552 eV, is taken away. The shares are from VASP's projections on the atoms.

| Band | Level (eV) | Filling | Atoms spanned | Largest shares |
|---|---|---|---|---|
| 433 | 0.03 | 1.00 | 25.3 | Po67 13%, Po75 9%, Po59 5% |
| 434 | 0.67 | 0.00 | 40 | Sm43 4%, Sm40 4%, Sm39 4% |

VASP's potentials at the atoms were these, in eV.

```
       1 -33.8273       2 -85.9123       3 -86.0040       4 -85.9389       5 -86.6117
       6 -86.2821       7 -86.3689       8 -85.8556       9 -86.0100      10 -85.9610
      11 -86.6365      12 -86.2904      13 -86.3703      14 -85.8987      15 -86.0067
      16 -85.9182      17 -86.5962      18 -86.2751      19 -86.3463      20 -49.2125
      21 -49.5590      22 -49.2106      23 -49.5707      24 -49.2642      25 -49.4045
      26 -39.1092      27 -38.9348      28 -38.9759      29 -39.0596      30 -38.9391
      31 -38.5960      32 -39.2527      33 -38.9700      34 -38.8794      35 -38.9571
      36 -39.1584      37 -38.8630      38 -39.0220      39 -39.0723      40 -38.9713
      41 -38.6206      42 -39.1121      43 -38.8981      44 -38.8267      45 -38.9490
      46 -39.0889      47 -39.1027      48 -38.9581      49 -39.0712      50 -38.9713
      51 -38.5608      52 -39.2405      53 -38.9406      54 -38.7833      55 -38.9278
      56-102.4458      57-102.4744      58-102.5819      59-102.1225      60-102.3210
      61-102.4773      62-102.4152      63-102.5399      64-102.4124      65-102.4778
      66-102.4949      67-102.0537      68-102.3090      69-102.4682      70-102.4333
      71-102.5229      72-102.4122      73-102.4953      74-102.6070      75-102.0994
      76-102.3216      77-102.4812      78-102.3856      79-102.5900
```

The point-charge model gives +0.010 eV for the images. Beyond 6.84 Å the 36 far atoms' potentials differ from the model's by −0.002 V, with a scatter of 0.017 V. So E_corr = 0.010 − (−1)(−0.002) = +0.008 eV.

E_defect − E_perfect = −2616.9229 − (−2618.1644) = 1.241 eV.

With the second sampling of k the same atoms gave this.

```
   1 F= -.26173368E+04 E0= -.26173368E+04  d E =-.448204E-34  mag=     0.0000
```

There the difference is −2617.3368 − (−2618.6893) = 1.352 eV. The error bar is √(0.111² + 0.017² + 0.000²), which is rounded to 0.11 eV.

Against the pure elements, with E_F = 0, E_f = 1.241 + (0.008) − (−3.397) + (−1)(3.664) = 0.98 ± 0.11 eV. It becomes 0.98 − (0.00) = 0.98 eV when P-rich and 0.98 − (−0.91) = 1.89 eV when P-poor.

##### Its transition levels

Of these states, that at +1 is lowest for every Fermi level in the gap.

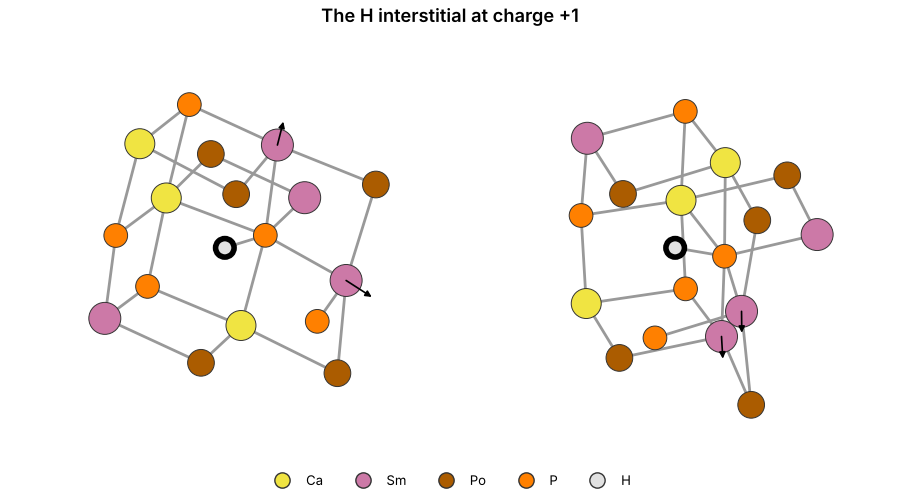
The relaxed atoms within 5.1 Å of the H interstitial at charge +1, in two views. The defect's own atom has a thick black ring. An arrow starts at an atom's new place and shows the move that brought it there, 6 times enlarged, where that is over 0.1 Å.

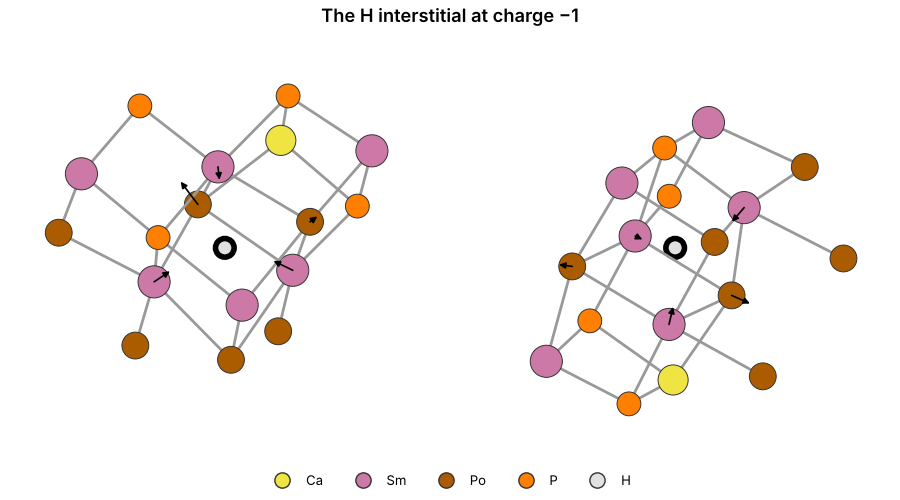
The relaxed atoms within 5.1 Å of the H interstitial at charge −1, in two views. The defect's own atom has a thick black ring. An arrow starts at an atom's new place and shows the move that brought it there, 2 times enlarged, where that is over 0.1 Å.

### All the dopants' energies

| Dopant | Charge | P-rich (eV) | P-poor (eV) | Error bar (eV) |
|---|---|---|---|---|
| Cd-on-Sm substitute | −1 | 1.31 | 3.31 | 0.03 |
| Na-on-Ca substitute | −1 | 0.75 | 1.66 | 0.03 |
| La-on-Ca substitute | +1 | −0.46 | −1.37 | 0.02 |
| Te-on-P substitute | +1 | −0.55 | −1.42 | 0.02 |
| Zr-on-Sm substitute | +1 | 0.36 | 0.29 | 0.02 |
| H interstitial | +1 | −0.44 | 0.47 | 0.03 |
| H interstitial | −1 | 0.98 | 1.89 | 0.11 |

These are for a Fermi level at the valence band's top. A value that stays negative at the crystal's own Fermi level means that the dopant would alloy with it, or form a compound that wasn't counted.

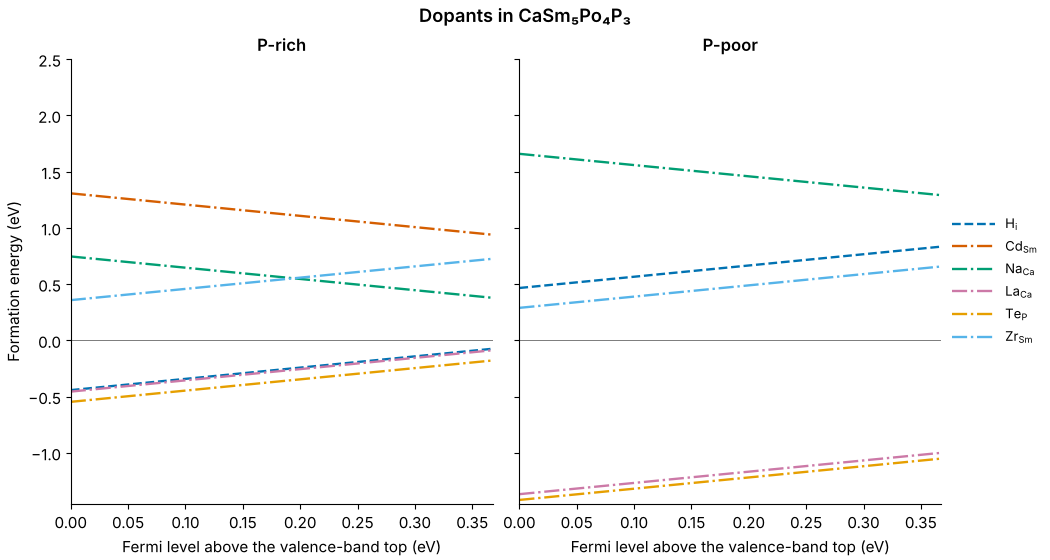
Each dopant's formation energy against the Fermi level, in the lowest of the charge states that gave an energy, under P-rich and P-poor conditions. A line's slope is the charge, and a dot is a transition level. Each dopant is as rich as its element and the binaries that were calculated allow, and its subscript is the site that it takes, or i between the sites. The Fermi level at which the undoped crystal is neutral at 600 K lies outside the gap, off the axis. Lines above 2.5 eV or below −1.5 eV are cut off.

| Dopant | Transition levels (eV above the valence band's top) |
|---|---|
| Cd-on-Sm substitute | −1 throughout, of the charges tried |
| Na-on-Ca substitute | −1 throughout, of the charges tried |
| La-on-Ca substitute | +1 throughout, of the charges tried |
| Te-on-P substitute | +1 throughout, of the charges tried |
| Zr-on-Sm substitute | +1 throughout, of the charges tried |
| H interstitial | +1 throughout, of the charges tried |

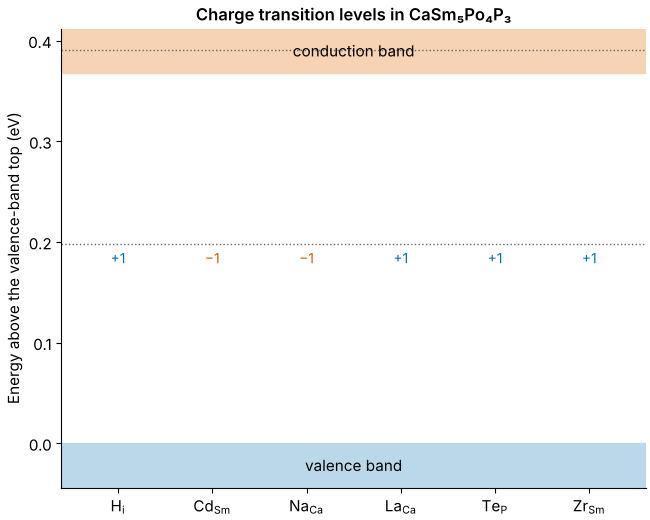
Each dopant's transition levels in the gap, as black bars, with the charge that it takes for a Fermi level between them. Only some charges were tried, so a level can be missing, most of all for a dear defect. One without a bar keeps one of those charges across the gap, and a range too narrow for a label has none. The band edges are HSE06's, and the dotted lines are those of r²SCAN+rVV10.

### What doping would give

For each dopant the neutrality of the crystal was solved again, with 1.0×10¹⁸ of its atoms per cm³ put in whether or not they would dissolve. The native defects reach equilibrium with them at 600 K, and all are then frozen and cooled to 300 K. Where native defects are cheap they take up a dopant's charge, and the carriers stay near the undoped crystal's, which has 3.2×10⁹ holes and 4.2×10²¹ electrons per cm³ when P-rich and 1.5×10⁹ holes and 8.7×10²¹ electrons per cm³ when P-poor.

| Dopant | Condition | Fermi level at 600 K (eV) | Commonest native defect (cm⁻³) | Fermi level at 300 K (eV) | Free holes (cm⁻³) | Free electrons (cm⁻³) | Self-trapped carriers (cm⁻³) | The sought free carrier, middle 68% of 150 draws from the error bars |
|---|---|---|---|---|---|---|---|---|
| Cd-on-Sm substitute | P-rich | 0.66 | Sm-on-Ca antisite, 1.2×10²¹ | 0.54 | 3.2×10⁹ | 4.2×10²¹ | not calculated | holes, 3.0×10⁹ to 3.5×10⁹ |
| Cd-on-Sm substitute | P-poor | 0.70 | Ca interstitial, 1.2×10²¹ | 0.56 | 1.5×10⁹ | 8.7×10²¹ | not calculated | holes, 1.5×10⁹ |
| Na-on-Ca substitute | P-rich | 0.66 | Sm-on-Ca antisite, 1.2×10²¹ | 0.54 | 3.2×10⁹ | 4.2×10²¹ | not calculated | holes, 3.0×10⁹ to 3.5×10⁹ |
| Na-on-Ca substitute | P-poor | 0.70 | Ca interstitial, 1.2×10²¹ | 0.56 | 1.5×10⁹ | 8.7×10²¹ | not calculated | holes, 1.5×10⁹ |
| La-on-Ca substitute | P-rich | 0.66 | Sm-on-Ca antisite, 1.2×10²¹ | 0.54 | 3.2×10⁹ | 4.2×10²¹ | not calculated | electrons, 3.8×10²¹ to 4.4×10²¹ |
| La-on-Ca substitute | P-poor | 0.70 | Ca interstitial, 1.2×10²¹ | 0.56 | 1.5×10⁹ | 8.7×10²¹ | not calculated | electrons, 8.7×10²¹ |
| Te-on-P substitute | P-rich | 0.66 | Sm-on-Ca antisite, 1.2×10²¹ | 0.54 | 3.2×10⁹ | 4.2×10²¹ | not calculated | electrons, 3.8×10²¹ to 4.4×10²¹ |
| Te-on-P substitute | P-poor | 0.70 | Ca interstitial, 1.2×10²¹ | 0.56 | 1.5×10⁹ | 8.7×10²¹ | not calculated | electrons, 8.7×10²¹ |
| Zr-on-Sm substitute | P-rich | 0.66 | Sm-on-Ca antisite, 1.2×10²¹ | 0.54 | 3.2×10⁹ | 4.2×10²¹ | not calculated | electrons, 3.8×10²¹ to 4.4×10²¹ |
| Zr-on-Sm substitute | P-poor | 0.70 | Ca interstitial, 1.2×10²¹ | 0.56 | 1.5×10⁹ | 8.7×10²¹ | not calculated | electrons, 8.7×10²¹ |
| H interstitial | P-rich | 0.66 | Sm-on-Ca antisite, 1.2×10²¹ | 0.54 | 3.2×10⁹ | 4.2×10²¹ | not calculated | electrons, 3.9×10²¹ to 4.4×10²¹ |
| H interstitial | P-poor | 0.70 | Ca interstitial, 1.2×10²¹ | 0.56 | 1.5×10⁹ | 8.7×10²¹ | not calculated | electrons, 8.7×10²¹ |

### Limits

Each dopant was tried on one site, from one start for each charge, and all of hydrogen's charges started from its neutral structure, with +1 also started as a proton on the one anion nearest to that. One that would rather sit elsewhere, or pair with a native defect, could compensate itself, and that wasn't tested. The error bars leave out the cell's size and the functional.

Further known sources of error: the electrons' incomplete convergence.
